# Simulated properties of KRbV3AgO9, polymorph F1 (part 3 of 4)

The nominal charges in KRbV3AgO9 are K +1, Rb +1, V +5, Ag +1 and O -2. A structure search gave the polymorphs and their orderings their names. “The learned potential” is the interatomic potential of that search. PET-MAD and PET-OMat are open learned potentials, and are named wherever they're used. Our DFT code, like VASP, is a plane-wave DFT code. These logs supplement a report on the compound, whose other calculations supply the inputs that aren't derived here.

F1-1, one ordering of polymorph F1, as relaxed in r²SCAN+rVV10 with no U, in fractional coordinates:
C2/c; a 17.125, b 10.344, c 11.157, α 90.0, β 108.3, γ 90.0
K 4e 0.500 0.556 0.750
K 4e 0.500 0.162 0.750
Rb 8f 0.660 0.055 0.415
V 8f 0.391 0.652 0.433
V 8f 0.769 0.163 0.732
V 8f 0.437 0.819 0.903
Ag 8f 0.824 0.853 0.584
O 8f 0.885 0.009 0.496
O 8f 0.763 0.015 0.679
O 8f 0.441 0.967 0.853
O 8f 0.294 0.735 0.392
O 8f 0.373 0.725 0.773
O 8f 0.462 0.748 0.552
O 8f 0.420 0.640 0.306
O 8f 0.734 0.171 0.855
O 8f 0.602 0.818 0.480
K has 6 or 8 O at 2.62–2.94 Å; Rb has 8 O at 2.83–3.03 Å; V has 4 O at 1.64–1.80 Å; Ag has 6 O at 2.31–2.54 Å.
By those neighbours, the K polyhedra share edges with one another and form isolated groups; the Rb polyhedra share edges with one another and form isolated groups; the V polyhedra share corners with one another and form chains; the Ag polyhedra share edges with one another and form isolated groups. All the bonds between cations and anions together form a three-dimensional network.

F1-3, an ordering of polymorph F1, as relaxed in r²SCAN+rVV10 with no U, in fractional coordinates:
P1; a 10.022, b 10.035, c 11.124, α 74.3, β 74.2, γ 62.1
K 0.056 0.943 0.747
K 0.611 0.726 0.583
K 0.326 0.007 0.087
K 0.008 0.326 0.583
Rb 0.952 0.064 0.250
Rb 0.717 0.610 0.082
Rb 0.268 0.378 0.915
Rb 0.387 0.278 0.420
V 0.060 0.735 0.060
V 0.928 0.622 0.760
V 0.273 0.600 0.602
V 0.051 0.412 0.238
V 0.408 0.051 0.736
V 0.281 0.924 0.436
V 0.619 0.933 0.269
V 0.399 0.715 0.895
V 0.710 0.405 0.407
V 0.600 0.273 0.100
V 0.929 0.276 0.926
V 0.736 0.058 0.569
Ag 0.640 0.342 0.753
Ag 0.341 0.642 0.249
Ag 0.694 0.988 0.917
Ag 0.991 0.698 0.412
O 0.917 0.887 0.004
O 0.787 0.769 0.822
O 0.415 0.443 0.654
O 0.194 0.259 0.188
O 0.021 0.568 0.106
O 0.107 0.638 0.725
O 0.952 0.451 0.876
O 0.223 0.694 0.934
O 0.100 0.766 0.182
O 0.892 0.607 0.630
O 0.894 0.228 0.812
O 0.429 0.738 0.025
O 0.259 0.202 0.688
O 0.134 0.072 0.488
O 0.768 0.792 0.329
O 0.544 0.568 0.837
O 0.372 0.883 0.776
O 0.451 0.958 0.389
O 0.314 0.764 0.565
O 0.569 0.021 0.608
O 0.452 0.080 0.856
O 0.246 0.882 0.318
O 0.231 0.578 0.476
O 0.765 0.096 0.693
O 0.561 0.540 0.345
O 0.451 0.420 0.154
O 0.082 0.140 0.980
O 0.889 0.916 0.512
O 0.699 0.224 0.446
O 0.770 0.305 0.056
O 0.636 0.111 0.228
O 0.879 0.381 0.288
O 0.725 0.446 0.535
O 0.568 0.234 0.978
O 0.600 0.897 0.140
O 0.092 0.452 0.353
K has 6 or 8 O at 2.61–3.02 Å; Rb has 8 O at 2.74–3.07 Å; V has 4 O at 1.63–1.80 Å; Ag has 6 O at 2.33–2.54 Å.
By those neighbours, the K polyhedra share edges with one another and form isolated groups and chains; the Rb polyhedra share edges with one another and form isolated groups; the V polyhedra share corners with one another and form chains; the Ag polyhedra share edges with one another and form isolated groups. All the bonds between cations and anions together form a three-dimensional network.

F1-11, an ordering of polymorph F1, as relaxed in r²SCAN+rVV10 with no U, in fractional coordinates:
C2; a 17.245, b 10.375, c 11.081, α 90.0, β 108.7, γ 90.0
K 4c 0.659 0.011 0.169
K 4c 0.175 0.111 0.164
Rb 4c 0.666 0.721 0.671
Rb 2b 0.500 0.119 0.500
Rb 2a 0.500 0.228 0.000
V 4c 0.558 0.821 0.348
V 4c 0.602 0.999 0.819
V 4c 0.395 0.346 0.680
V 4c 0.774 0.832 0.992
V 4c 0.937 0.006 0.151
V 4c 0.725 0.001 0.518
Ag 4c 0.664 0.319 0.663
Ag 2b 0.500 0.516 0.500
Ag 2a 0.500 0.804 0.000
O 4c 0.555 0.679 0.410
O 4c 0.603 0.146 0.766
O 4c 0.460 0.901 0.310
O 4c 0.372 0.921 0.532
O 4c 0.587 0.808 0.220
O 4c 0.236 0.004 0.599
O 4c 0.400 0.198 0.731
O 4c 0.274 0.188 0.934
O 4c 0.430 0.655 0.096
O 4c 0.719 0.147 0.573
O 4c 0.793 0.909 0.647
O 4c 0.873 0.907 0.025
O 4c 0.704 0.931 0.871
O 4c 0.461 0.444 0.806
O 4c 0.425 0.350 0.551
O 4c 0.748 0.825 0.123
O 4c 0.560 0.994 0.933
O 4c 0.096 0.996 0.725
K has 6 or 8 O at 2.60–3.00 Å; Rb has 8 O at 2.78–3.11 Å; V has 4 O at 1.63–1.80 Å; Ag has 6 O at 2.31–2.53 Å.
By those neighbours, the K polyhedra share edges with one another and form isolated groups; the Rb polyhedra share edges with one another and form isolated groups; the V polyhedra share corners with one another and form chains; the Ag polyhedra share edges with one another and form isolated groups. All the bonds between cations and anions together form a three-dimensional network.

A calculation below may use another cell or other axes, or relax the structure again.

## Thermal expansion and heat capacity of polymorph F1

The phonons here are calculated in the learned interatomic potential that was used for the structure search.

A harmonic crystal doesn't expand. A real one does because its frequencies change with strain, so that straining it can lower the phonons' free energy at the cost of some elastic energy. Two routes are taken. The first expands to first order about the static structure, which gives every direction. The second finds the least of the free energy over several volumes, which also gives the bulk modulus against temperature, but it keeps the static shape of the cell at each volume. Neither includes the change of frequency that the phonons' own amplitudes bring.

Polymorph F1 is an ensemble of orderings. The values are for ordering F1-1 (C2/c, 60 atoms), ordering F1-3 (P1, 60 atoms) and ordering F1-11 (C2, 60 atoms), which stand for 81%, 14% and 5% of its weight at 300 K, each for itself and for any uncalculated orderings that are assigned to it. Its values are their averages with those weights, scaled to add up to one, at every temperature, and a spread is their weighted standard deviation. Each is a periodic ordering, so disorder within a crystal isn't included.

### Ordering F1-1

The ordering (C2/c, 60 atoms) was taken from DFT and relaxed again in the learned potential, since phonons need a structure at rest in the forces that are used. Its volume went from 15.633 to 15.933 Å³ per atom, a change of 1.9%, and the furthest that an atom moved within the cell was 0.077 Å. The conventional cell is then a = 17.167, b = 10.440 and c = 11.238 Å, with α = 90.0°, β = 108.3° and γ = 90.0°.

The force constants come from moving each of the 60 atoms of the primitive cell by ±0.02 Å along three axes, in a supercell of 2700 atoms whose shortest repeat is 37.5 Å. On a mesh of 6×6×6 wave vectors, which avoids Γ, the frequencies reach 30.30 THz and average 10.40 THz. The lowest is 0.16 THz, so none is imaginary.

The mesh's modes are spread as follows, per atom of the crystal. Each mode is divided among the elements by their shares of its kinetic energy.

| Frequency (THz) | All | O | K | V | Rb | Ag |
| --- | --- | --- | --- | --- | --- | --- |
| 0.00 to 1.01 | 0.0497 | 0.0131 | 0.0029 | 0.0100 | 0.0126 | 0.0111 |
| 1.01 to 2.02 | 0.2608 | 0.0668 | 0.0140 | 0.0438 | 0.0466 | 0.0896 |
| 2.02 to 3.03 | 0.3468 | 0.1063 | 0.0329 | 0.0645 | 0.0792 | 0.0639 |
| 3.03 to 4.04 | 0.2590 | 0.1027 | 0.0523 | 0.0373 | 0.0481 | 0.0186 |
| 4.04 to 5.05 | 0.2094 | 0.1134 | 0.0438 | 0.0328 | 0.0095 | 0.0099 |
| 5.05 to 6.06 | 0.1691 | 0.1009 | 0.0397 | 0.0211 | 0.0025 | 0.0050 |
| 6.06 to 7.07 | 0.2755 | 0.2050 | 0.0079 | 0.0602 | 0.0010 | 0.0013 |
| 7.07 to 8.08 | 0.1216 | 0.0954 | 0.0046 | 0.0210 | 0.0003 | 0.0003 |
| 8.08 to 9.09 | 0.0404 | 0.0340 | 0.0005 | 0.0058 | 0.0000 | 0.0000 |
| 9.09 to 10.10 | 0.1324 | 0.1126 | 0.0003 | 0.0194 | 0.0000 | 0.0000 |
| 10.10 to 11.11 | 0.2593 | 0.2219 | 0.0006 | 0.0364 | 0.0001 | 0.0002 |
| 11.11 to 12.12 | 0.0761 | 0.0659 | 0.0002 | 0.0098 | 0.0000 | 0.0002 |
| 14.14 to 15.15 | 0.0525 | 0.0308 | 0.0000 | 0.0216 | 0.0000 | 0.0000 |
| 15.15 to 16.16 | 0.0809 | 0.0431 | 0.0000 | 0.0377 | 0.0000 | 0.0000 |
| 16.16 to 17.17 | 0.0667 | 0.0275 | 0.0000 | 0.0391 | 0.0000 | 0.0000 |
| 19.19 to 20.20 | 0.0267 | 0.0215 | 0.0000 | 0.0052 | 0.0000 | 0.0000 |
| 20.20 to 21.21 | 0.0162 | 0.0129 | 0.0000 | 0.0033 | 0.0000 | 0.0000 |
| 21.21 to 22.22 | 0.0173 | 0.0135 | 0.0000 | 0.0037 | 0.0000 | 0.0000 |
| 22.22 to 23.23 | 0.0196 | 0.0152 | 0.0000 | 0.0044 | 0.0000 | 0.0000 |
| 23.23 to 24.24 | 0.0336 | 0.0257 | 0.0000 | 0.0079 | 0.0000 | 0.0000 |
| 24.24 to 25.25 | 0.0526 | 0.0402 | 0.0000 | 0.0124 | 0.0000 | 0.0000 |
| 25.25 to 26.26 | 0.0338 | 0.0260 | 0.0000 | 0.0077 | 0.0000 | 0.0000 |
| 26.26 to 27.27 | 0.0319 | 0.0224 | 0.0000 | 0.0095 | 0.0000 | 0.0000 |
| 27.27 to 28.28 | 0.1762 | 0.1378 | 0.0000 | 0.0384 | 0.0000 | 0.0000 |
| 28.28 to 29.29 | 0.1625 | 0.1249 | 0.0000 | 0.0376 | 0.0000 | 0.0000 |
| 29.29 to 30.30 | 0.0295 | 0.0203 | 0.0000 | 0.0091 | 0.0000 | 0.0000 |

#### Heat capacity and entropy

With x = hν/kT, a mode adds k·x²eˣ/(eˣ − 1)² to the heat capacity, k[x/(eˣ − 1) − ln(1 − e⁻ˣ)] to the entropy, and hν/2 + kT ln(1 − e⁻ˣ) to the free energy. These are averaged over the mesh, and given per atom. The mean square frequency is 189.31 THz², which corresponds to a Debye temperature of (h/k)·√(5⟨ν²⟩/3) = 852 K.

| T (K) | Free energy (meV) | Energy (meV) | Entropy (k) | Cv (k) | Cv (J/(g K)) |
| --- | --- | --- | --- | --- | --- |
| 0 | 64.51 | 64.51 | 0.0000 | 0.0000 | 0.0000 |
| 30 | 64.38 | 64.82 | 0.1708 | 0.3519 | 0.0829 |
| 40 | 64.18 | 65.20 | 0.2969 | 0.5311 | 0.1252 |
| 50 | 63.86 | 65.73 | 0.4335 | 0.6966 | 0.1642 |
| 75 | 62.55 | 67.62 | 0.7851 | 1.0474 | 0.2468 |
| 100 | 60.49 | 70.19 | 1.1256 | 1.3219 | 0.3115 |
| 125 | 57.72 | 73.28 | 1.4447 | 1.5372 | 0.3622 |
| 150 | 54.28 | 76.78 | 1.7407 | 1.7088 | 0.4027 |
| 200 | 45.61 | 84.73 | 2.2699 | 1.9684 | 0.4638 |
| 250 | 34.82 | 93.65 | 2.7308 | 2.1610 | 0.5092 |
| 300 | 22.16 | 103.30 | 3.1386 | 2.3110 | 0.5446 |
| 350 | 7.83 | 113.52 | 3.5041 | 2.4295 | 0.5725 |
| 400 | −7.99 | 124.20 | 3.8349 | 2.5234 | 0.5946 |
| 450 | −25.17 | 135.24 | 4.1366 | 2.5981 | 0.6122 |
| 500 | −43.60 | 146.56 | 4.4135 | 2.6580 | 0.6264 |
| 600 | −83.81 | 169.87 | 4.9064 | 2.7458 | 0.6470 |
| 700 | −127.97 | 193.80 | 5.3344 | 2.8049 | 0.6610 |
| 800 | −175.60 | 218.16 | 5.7118 | 2.8462 | 0.6707 |
| 900 | −226.30 | 242.82 | 6.0489 | 2.8759 | 0.6777 |
| 1000 | −279.76 | 267.71 | 6.3531 | 2.8980 | 0.6829 |

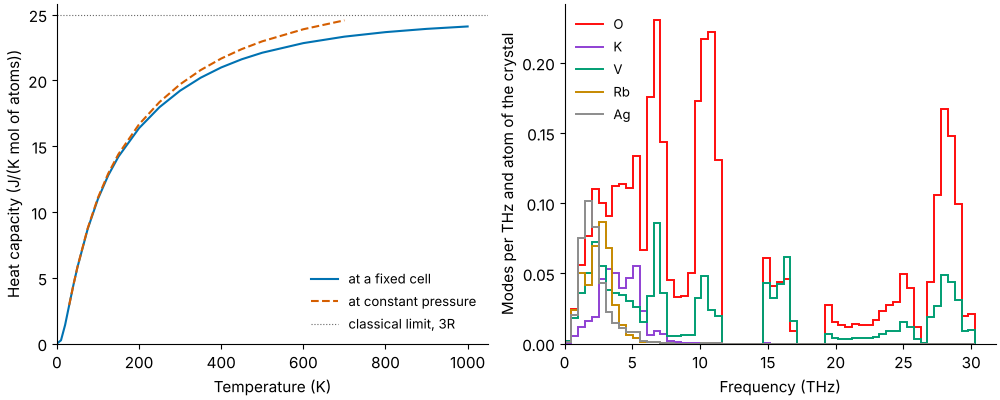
The lattice's heat capacity in ordering F1-1 (left), and the density of the phonons from which it comes, divided among the elements by their shares of each mode's kinetic energy (right). The curve at constant pressure ends before the strain from warming passes 1.7% in the mean or 3% in one direction.

#### Stiffness

The cell was strained by ±0.6% in each of the six Voigt directions, with shears as engineering strains, and its atoms were relaxed each time. x, y and z are the Cartesian axes in which the conventional cell's unit vectors are a = (1.000, 0.000, −0.001), b = (0.000, 1.000, 0.000), c = (−0.314, 0.000, 0.950). Stresses are in GPa, and positive in tension.

| Strain | xx | yy | zz | yz | xz | xy | Energy (meV/atom) | Largest shift (Å) |
| --- | --- | --- | --- | --- | --- | --- | --- | --- |
| +xx | 0.349 | 0.188 | 0.229 | 0.000 | 0.019 | 0.000 | 0.106 | 0.012 |
| −xx | −0.355 | −0.198 | −0.238 | 0.000 | −0.015 | 0.000 | 0.107 | 0.013 |
| +yy | 0.187 | 0.317 | 0.165 | 0.000 | −0.056 | 0.000 | 0.097 | 0.019 |
| −yy | −0.200 | −0.329 | −0.168 | 0.000 | 0.061 | 0.000 | 0.098 | 0.019 |
| +zz | 0.234 | 0.163 | 0.404 | 0.000 | 0.064 | 0.000 | 0.124 | 0.016 |
| −zz | −0.234 | −0.169 | −0.434 | 0.000 | −0.069 | 0.000 | 0.129 | 0.015 |
| +yz | −0.001 | −0.001 | 0.000 | 0.085 | 0.000 | −0.023 | 0.027 | 0.012 |
| −yz | −0.001 | −0.001 | 0.000 | −0.085 | 0.000 | 0.023 | 0.027 | 0.012 |
| +xz | 0.017 | −0.059 | 0.067 | 0.000 | 0.157 | 0.000 | 0.048 | 0.006 |
| −xz | −0.017 | 0.058 | −0.065 | 0.000 | −0.156 | 0.000 | 0.048 | 0.006 |
| +xy | −0.002 | −0.002 | −0.001 | −0.023 | 0.000 | 0.121 | 0.038 | 0.023 |
| −xy | −0.002 | −0.002 | −0.001 | 0.023 | 0.000 | −0.121 | 0.038 | 0.023 |

Each column of the stiffness is the difference between two such stresses over 0.012. So C₁₁ = (0.349 − (−0.355))/0.012 = 58.6 GPa. Making the matrix symmetric and giving it the relaxed structure's symmetry changes no entry by more than 0.1 GPa.

| C (GPa) | xx | yy | zz | yz | xz | xy |
| --- | --- | --- | --- | --- | --- | --- |
| xx | 58.6 | 32.3 | 39.0 | 0.0 | 2.9 | 0.0 |
| yy | 32.3 | 53.9 | 27.7 | 0.0 | −9.8 | 0.0 |
| zz | 39.0 | 27.7 | 69.8 | 0.0 | 11.1 | 0.0 |
| yz | 0.0 | 0.0 | 0.0 | 14.2 | 0.0 | −3.9 |
| xz | 2.9 | −9.8 | 11.1 | 0.0 | 26.0 | 0.0 |
| xy | 0.0 | 0.0 | 0.0 | −3.9 | 0.0 | 20.2 |

Its least eigenvalue is 12.3 GPa, so it resists every strain. Its inverse is the compliance S, and one over the sum of S's upper left nine entries is the static bulk modulus under even pressure, 41.3 GPa.

#### Grüneisen parameters

The force constants were calculated again in each of the twelve strained cells. A mode with eigenvector e and angular frequency ω then has γᵢ = −⟨e|∂D/∂εᵢ|e⟩/(2ω²) = −∂ln ω/∂εᵢ, where D is the dynamical matrix, and its volume parameter is the mean of γ along x, y and z. The optical modes at Γ are these. Each tensor is given the relaxed structure's symmetry, since a supercell can have less. Modes within 0.005 THz share their mean. No separate long-range electric term is added to the phonons, so the splitting of longitudinal from transverse optical modes is missing at Γ and rough near it.

| Mode | THz | Mostly | γ xx | γ yy | γ zz | γ volume |
| --- | --- | --- | --- | --- | --- | --- |
| 4 | 0.89 | Rb 32% | −5.57 | −4.19 | −5.50 | −5.09 |
| 5 | 0.99 | Rb 41% | −4.64 | −2.63 | −3.24 | −3.50 |
| 6 | 1.04 | Rb 36% | −4.17 | −1.48 | −0.49 | −2.05 |
| 7 | 1.28 | Rb 59% | 1.62 | 2.34 | 0.69 | 1.55 |
| 8 | 1.41 | O 36% | −4.49 | −0.83 | 0.82 | −1.50 |
| 9 | 1.43 | Ag 79% | −0.58 | 1.18 | 4.29 | 1.63 |
| 10 | 1.50 | Ag 54% | −1.40 | 0.22 | 1.21 | 0.01 |
| 11 | 1.64 | Ag 35% | −2.63 | −0.01 | 4.32 | 0.56 |
| 12 | 1.72 | O 31% | 2.05 | 3.32 | 2.44 | 2.60 |
| 13 | 1.79 | Ag 42% | −0.66 | 0.59 | 6.32 | 2.09 |
| 14 | 1.81 | O 32% | −0.41 | 2.12 | 3.47 | 1.73 |
| 15 | 1.85 | Ag 66% | 2.67 | 2.94 | 1.44 | 2.35 |
| 16 | 1.92 | Ag 49% | 0.38 | 0.66 | 3.82 | 1.62 |
| 17 | 1.92 | O 28% | 0.38 | 0.66 | 3.82 | 1.62 |
| 18 | 1.94 | Ag 53% | 1.21 | −0.15 | 1.01 | 0.69 |
| 19 | 1.99 | Ag 34% | 0.19 | 0.26 | 3.40 | 1.28 |
| 20 | 2.14 | Ag 36% | 1.53 | 2.60 | 2.21 | 2.11 |
| 21 | 2.15 | V 39% | 1.42 | 3.09 | 3.71 | 2.74 |
| 22 | 2.18 | Rb 44% | 1.22 | 1.15 | 2.36 | 1.57 |
| 23 | 2.26 | Ag 49% | 1.38 | 2.47 | 1.47 | 1.77 |
| 24 | 2.27 | O 37% | 0.66 | 2.02 | 2.33 | 1.67 |
| 25 | 2.27 | O 38% | 0.66 | 2.02 | 2.33 | 1.67 |
| 26 | 2.30 | O 38% | −0.34 | 0.87 | 2.04 | 0.86 |
| 27 | 2.38 | O 41% | 0.98 | 1.62 | 0.92 | 1.17 |
| 28 | 2.42 | O 38% | 1.53 | 1.32 | 0.55 | 1.13 |
| 29 | 2.45 | Rb 47% | 1.44 | 2.08 | 3.08 | 2.20 |
| 30 | 2.52 | O 49% | 0.41 | 1.68 | 1.26 | 1.12 |
| 31 | 2.56 | Ag 31% | 2.38 | 3.94 | 0.97 | 2.43 |
| 32 | 2.64 | Rb 41% | 1.60 | 3.53 | 3.19 | 2.77 |
| 33 | 2.72 | Rb 46% | 0.25 | 1.14 | 2.24 | 1.21 |
| 34 | 2.74 | Rb 55% | 0.97 | 1.40 | 3.38 | 1.92 |
| 35 | 2.74 | O 31% | 0.97 | 1.40 | 3.38 | 1.92 |
| 36 | 2.79 | O 41% | 0.38 | 1.72 | 4.58 | 2.23 |
| 37 | 2.84 | K 29% | 0.59 | 1.34 | 3.50 | 1.81 |
| 38 | 3.00 | K 30% | 2.00 | 2.18 | 1.93 | 2.04 |
| 39 | 3.00 | K 36% | 2.00 | 2.18 | 1.93 | 2.04 |
| 40 | 3.04 | K 31% | 0.27 | 3.02 | 2.94 | 2.08 |
| 41 | 3.08 | O 39% | 1.96 | 2.19 | 1.45 | 1.86 |
| 42 | 3.15 | Rb 35% | 1.12 | 2.45 | 2.78 | 2.12 |
| 43 | 3.18 | Rb 48% | 1.97 | 2.72 | 2.43 | 2.37 |
| 44 | 3.24 | O 34% | 0.11 | 1.57 | 6.08 | 2.59 |
| 45 | 3.25 | K 54% | 0.40 | 2.13 | 2.64 | 1.73 |
| 46 | 3.29 | Rb 41% | 1.01 | 2.10 | 5.30 | 2.80 |
| 47 | 3.45 | O 45% | 2.12 | 2.49 | 1.59 | 2.07 |
| 48 | 3.54 | O 50% | 0.30 | 2.62 | 2.07 | 1.66 |
| 49 | 3.58 | O 77% | 0.40 | 1.31 | 2.45 | 1.39 |
| 50 | 3.60 | O 39% | 1.46 | 2.49 | 1.39 | 1.78 |
| 51 | 3.70 | O 46% | 1.99 | 3.23 | 2.63 | 2.62 |
| 52 | 3.75 | O 31% | 2.65 | 3.32 | 2.52 | 2.83 |
| 53 | 3.81 | O 53% | 1.49 | 2.29 | 2.61 | 2.13 |
| 54 | 3.83 | O 43% | 0.61 | 2.09 | 2.39 | 1.70 |
| 55 | 4.10 | O 53% | 0.87 | 2.04 | 3.02 | 1.98 |
| 56 | 4.13 | O 36% | 1.95 | 3.48 | 1.32 | 2.25 |
| 57 | 4.14 | K 46% | 1.95 | 3.48 | 1.32 | 2.25 |
| 58 | 4.24 | O 72% | 0.01 | 1.68 | 2.75 | 1.48 |
| 59 | 4.38 | O 52% | 2.23 | 3.23 | 3.12 | 2.86 |
| 60 | 4.43 | O 63% | 1.09 | 2.32 | 2.81 | 2.07 |
| 61 | 4.49 | O 38% | 2.62 | 2.54 | 0.71 | 1.96 |
| 62 | 4.54 | O 42% | 2.36 | 2.92 | 1.25 | 2.18 |
| 63 | 4.63 | O 68% | 1.68 | 2.25 | 2.29 | 2.07 |
| 64 | 4.74 | O 59% | 1.16 | 2.05 | 2.88 | 2.03 |
| 65 | 4.94 | O 54% | 1.29 | 2.83 | 1.88 | 2.00 |
| 66 | 4.96 | O 75% | 0.17 | 0.84 | 1.19 | 0.73 |
| 67 | 5.02 | O 72% | 1.19 | 2.17 | 2.68 | 2.01 |
| 68 | 5.02 | O 50% | 1.40 | 2.68 | 1.46 | 1.84 |
| 69 | 5.08 | K 60% | 2.40 | 3.11 | 1.73 | 2.41 |
| 70 | 5.16 | O 74% | 0.75 | 1.74 | 0.92 | 1.14 |
| 71 | 5.21 | O 75% | 1.06 | 1.65 | 0.73 | 1.14 |
| 72 | 5.26 | O 66% | 1.27 | 2.28 | 0.80 | 1.45 |
| 73 | 5.31 | O 44% | 2.45 | 2.76 | 1.18 | 2.13 |
| 74 | 5.46 | K 43% | 2.59 | 2.89 | 1.49 | 2.32 |
| 75 | 5.49 | O 75% | 2.32 | 2.65 | 0.62 | 1.86 |
| 76 | 5.68 | O 61% | 0.65 | 1.43 | 2.03 | 1.37 |
| 77 | 5.75 | O 63% | 2.38 | 2.71 | 1.31 | 2.14 |
| 78 | 5.81 | O 53% | 0.15 | 0.68 | 2.50 | 1.11 |
| 79 | 6.14 | O 93% | −0.20 | 0.86 | 0.80 | 0.48 |
| 80 | 6.19 | O 83% | −0.20 | 0.04 | 0.50 | 0.11 |
| 81 | 6.20 | O 84% | 0.19 | 0.39 | 0.66 | 0.41 |
| 82 | 6.42 | O 87% | −0.25 | 0.28 | 0.95 | 0.33 |
| 83 | 6.45 | O 70% | −0.27 | 0.06 | 0.47 | 0.09 |
| 84 | 6.47 | O 71% | −0.05 | 0.27 | 0.58 | 0.27 |
| 85 | 6.51 | O 86% | −0.09 | 0.34 | 0.72 | 0.32 |
| 86 | 6.60 | O 77% | 0.33 | 0.69 | 1.14 | 0.72 |
| 87 | 6.68 | O 68% | 0.18 | 0.39 | 0.52 | 0.36 |
| 88 | 6.72 | O 62% | 0.53 | 0.55 | 0.45 | 0.51 |
| 89 | 6.75 | O 79% | 0.31 | 0.64 | 0.75 | 0.57 |
| 90 | 6.79 | O 74% | 0.20 | 0.66 | 0.81 | 0.56 |
| 91 | 6.87 | O 69% | 0.34 | 0.40 | 0.67 | 0.47 |
| 92 | 6.94 | O 65% | 0.70 | 0.91 | 0.30 | 0.64 |
| 93 | 7.00 | O 67% | 0.45 | 0.25 | 0.54 | 0.41 |
| 94 | 7.05 | O 74% | 0.53 | 0.53 | 0.89 | 0.65 |
| 95 | 7.08 | O 79% | 0.24 | 0.57 | 1.07 | 0.63 |
| 96 | 7.34 | O 66% | 0.03 | 0.11 | 0.74 | 0.29 |
| 97 | 7.36 | O 61% | 0.57 | 0.58 | 0.16 | 0.44 |
| 98 | 7.45 | O 87% | −0.27 | 0.38 | 1.39 | 0.50 |
| 99 | 7.47 | O 84% | −0.06 | 0.31 | 1.14 | 0.46 |
| 100 | 7.52 | O 77% | −0.47 | 0.06 | 2.44 | 0.68 |
| 101 | 7.71 | O 87% | −0.17 | 0.21 | 1.18 | 0.41 |
| 102 | 8.00 | O 82% | −0.32 | 0.26 | 2.03 | 0.66 |
| 103 | 9.00 | O 85% | 0.23 | 0.31 | 0.40 | 0.31 |
| 104 | 9.07 | O 84% | 0.24 | 0.27 | 0.43 | 0.31 |
| 105 | 9.26 | O 87% | 0.22 | 0.37 | 0.53 | 0.37 |
| 106 | 9.27 | O 88% | 0.24 | 0.31 | 0.54 | 0.36 |
| 107 | 9.64 | O 76% | −0.59 | 0.00 | −0.25 | −0.28 |
| 108 | 9.65 | O 95% | 0.21 | 0.13 | 0.21 | 0.18 |
| 109 | 9.83 | O 85% | −0.44 | 0.08 | 0.10 | −0.09 |
| 110 | 9.92 | O 80% | −0.18 | 0.03 | −0.03 | −0.06 |
| 111 | 10.03 | O 81% | −0.17 | 0.04 | −0.07 | −0.07 |
| 112 | 10.08 | O 75% | −0.37 | 0.03 | −0.14 | −0.16 |
| 113 | 10.16 | O 84% | −0.28 | 0.13 | 0.09 | −0.02 |
| 114 | 10.20 | O 87% | 0.02 | 0.27 | 0.23 | 0.17 |
| 115 | 10.30 | O 88% | 0.40 | 0.35 | 0.27 | 0.34 |
| 116 | 10.34 | O 79% | −0.31 | 0.27 | 0.10 | 0.02 |
| 117 | 10.48 | O 78% | −0.28 | 0.10 | −0.06 | −0.08 |
| 118 | 10.50 | O 78% | −0.28 | 0.12 | 0.00 | −0.05 |
| 119 | 10.54 | O 85% | −0.10 | 0.19 | 0.24 | 0.11 |
| 120 | 10.54 | O 83% | −0.10 | 0.19 | 0.24 | 0.11 |
| 121 | 10.61 | O 91% | 0.26 | 0.43 | 0.18 | 0.29 |
| 122 | 10.86 | O 92% | 0.43 | 0.52 | 0.46 | 0.47 |
| 123 | 10.92 | O 92% | 0.36 | 0.57 | 0.44 | 0.46 |
| 124 | 10.93 | O 88% | 0.44 | 0.55 | 0.43 | 0.48 |
| 125 | 11.01 | O 88% | 0.42 | 0.62 | 0.25 | 0.43 |
| 126 | 11.02 | O 92% | 0.51 | 0.67 | 0.25 | 0.48 |
| 127 | 11.03 | O 86% | 0.39 | 0.45 | 0.44 | 0.42 |
| 128 | 11.06 | O 88% | 0.48 | 0.66 | 0.26 | 0.47 |
| 129 | 11.07 | O 88% | 0.62 | 0.59 | 0.34 | 0.52 |
| 130 | 11.08 | O 87% | 0.56 | 0.66 | 0.28 | 0.50 |
| 131 | 11.21 | O 90% | 0.49 | 0.65 | 0.05 | 0.40 |
| 132 | 11.38 | O 83% | 0.52 | 0.51 | 0.14 | 0.39 |
| 133 | 14.72 | O 63% | 0.74 | 0.38 | 0.51 | 0.54 |
| 134 | 14.86 | O 56% | 0.81 | 0.40 | 0.51 | 0.57 |
| 135 | 14.96 | O 57% | 0.81 | 0.37 | 0.48 | 0.56 |
| 136 | 15.24 | O 58% | 0.78 | 0.42 | 0.46 | 0.55 |
| 137 | 15.56 | O 55% | 0.72 | 0.37 | 0.53 | 0.54 |
| 138 | 15.76 | V 60% | 0.65 | 0.32 | 0.39 | 0.45 |
| 139 | 15.81 | O 63% | 0.79 | 0.32 | 0.60 | 0.57 |
| 140 | 15.91 | V 51% | 0.63 | 0.27 | 0.56 | 0.49 |
| 141 | 16.43 | V 61% | 0.57 | 0.19 | 0.66 | 0.47 |
| 142 | 16.43 | V 53% | 0.57 | 0.19 | 0.66 | 0.47 |
| 143 | 16.45 | V 53% | 0.55 | 0.17 | 0.75 | 0.49 |
| 144 | 16.77 | V 66% | 0.52 | 0.23 | 0.59 | 0.45 |
| 145 | 19.28 | O 81% | 0.82 | 0.28 | 0.60 | 0.57 |
| 146 | 19.34 | O 81% | 0.86 | 0.31 | 0.64 | 0.60 |
| 147 | 21.92 | O 79% | 0.51 | −0.06 | 0.33 | 0.26 |
| 148 | 22.03 | O 79% | 0.65 | 0.00 | 0.37 | 0.34 |
| 149 | 22.63 | O 76% | 0.61 | 0.12 | 0.32 | 0.35 |
| 150 | 22.67 | O 77% | 0.51 | 0.09 | 0.18 | 0.26 |
| 151 | 24.30 | O 76% | 0.37 | 0.03 | 0.27 | 0.22 |
| 152 | 24.57 | O 78% | 0.54 | −0.01 | 0.19 | 0.24 |
| 153 | 24.91 | O 78% | 0.62 | 0.03 | 0.21 | 0.29 |
| 154 | 25.09 | O 76% | 0.46 | 0.09 | 0.44 | 0.33 |
| 155 | 25.12 | O 77% | 0.53 | −0.05 | 0.41 | 0.30 |
| 156 | 25.17 | O 74% | 0.49 | 0.01 | 0.37 | 0.29 |
| 157 | 27.03 | O 69% | 0.28 | 0.21 | 0.26 | 0.25 |
| 158 | 27.24 | O 70% | 0.26 | 0.14 | 0.25 | 0.22 |
| 159 | 27.39 | O 87% | 0.31 | 0.22 | 0.21 | 0.25 |
| 160 | 27.39 | O 75% | 0.31 | 0.22 | 0.21 | 0.25 |
| 161 | 27.60 | O 69% | 0.18 | 0.21 | 0.22 | 0.20 |
| 162 | 27.69 | O 90% | 0.22 | 0.17 | 0.12 | 0.17 |
| 163 | 27.74 | O 67% | 0.32 | 0.29 | 0.11 | 0.24 |
| 164 | 27.83 | O 71% | 0.29 | 0.24 | 0.11 | 0.21 |
| 165 | 27.92 | O 84% | 0.19 | 0.17 | 0.08 | 0.15 |
| 166 | 27.97 | O 75% | 0.30 | 0.23 | 0.21 | 0.24 |
| 167 | 28.09 | O 72% | 0.17 | 0.24 | 0.15 | 0.19 |
| 168 | 28.12 | O 82% | 0.27 | 0.17 | 0.22 | 0.22 |
| 169 | 28.15 | O 89% | 0.20 | 0.21 | 0.16 | 0.19 |
| 170 | 28.35 | O 83% | 0.20 | 0.21 | 0.13 | 0.18 |
| 171 | 28.45 | O 73% | 0.10 | 0.14 | 0.05 | 0.10 |
| 172 | 28.50 | O 69% | 0.22 | 0.13 | 0.17 | 0.17 |
| 173 | 28.61 | O 81% | 0.18 | 0.21 | 0.10 | 0.16 |
| 174 | 28.69 | O 82% | 0.22 | 0.20 | 0.19 | 0.20 |
| 175 | 28.71 | O 71% | 0.16 | 0.17 | 0.14 | 0.16 |
| 176 | 28.92 | O 78% | 0.12 | 0.20 | 0.13 | 0.15 |
| 177 | 28.95 | O 81% | 0.21 | 0.20 | 0.16 | 0.19 |
| 178 | 28.98 | O 79% | 0.23 | 0.18 | 0.17 | 0.19 |
| 179 | 29.52 | O 68% | 0.20 | 0.25 | 0.13 | 0.19 |
| 180 | 29.54 | O 69% | 0.20 | 0.20 | 0.11 | 0.17 |

Over the whole mesh, with the branches numbered by frequency at each wave vector:

| Branch | Range (THz) | Mean γ | Its standard deviation | Heat capacity at 300 K (k) | Mostly |
| --- | --- | --- | --- | --- | --- |
| 1 | 0.16 to 0.96 | −0.66 | 1.46 | 0.999 | O 27% |
| 2 | 0.26 to 1.01 | −0.31 | 1.31 | 0.998 | O 26% |
| 3 | 0.43 to 1.07 | −0.94 | 1.09 | 0.998 | Rb 28% |
| 4 | 0.87 to 1.15 | −0.44 | 1.36 | 0.998 | Rb 28% |
| 5 | 1.00 to 1.22 | 0.10 | 1.03 | 0.997 | Ag 26% |
| 6 | 1.06 to 1.29 | 0.06 | 0.81 | 0.997 | Rb 29% |
| 7 | 1.13 to 1.39 | 0.63 | 0.77 | 0.997 | Ag 32% |
| 8 | 1.21 to 1.47 | 0.82 | 0.70 | 0.996 | Ag 46% |
| 9 | 1.34 to 1.51 | 0.79 | 0.74 | 0.996 | Ag 39% |
| 10 | 1.41 to 1.63 | 0.81 | 0.60 | 0.995 | Ag 36% |
| 11 | 1.45 to 1.66 | 1.09 | 0.66 | 0.995 | Ag 33% |
| 12 | 1.52 to 1.72 | 1.16 | 0.57 | 0.994 | Ag 34% |
| 13 | 1.61 to 1.78 | 1.26 | 0.39 | 0.994 | Ag 37% |
| 14 | 1.66 to 1.82 | 1.32 | 0.43 | 0.994 | Ag 37% |
| 15 | 1.72 to 1.85 | 1.49 | 0.40 | 0.993 | Ag 40% |
| 16 | 1.77 to 1.94 | 1.43 | 0.36 | 0.993 | Ag 40% |
| 17 | 1.81 to 1.98 | 1.46 | 0.45 | 0.992 | Ag 38% |
| 18 | 1.86 to 2.08 | 1.39 | 0.41 | 0.992 | Ag 31% |
| 19 | 1.95 to 2.09 | 1.40 | 0.46 | 0.991 | O 29% |
| 20 | 1.97 to 2.13 | 1.60 | 0.37 | 0.991 | Ag 30% |
| 21 | 2.01 to 2.16 | 1.50 | 0.49 | 0.991 | Ag 31% |
| 22 | 2.07 to 2.23 | 1.45 | 0.50 | 0.990 | Ag 29% |
| 23 | 2.13 to 2.24 | 1.59 | 0.40 | 0.990 | O 29% |
| 24 | 2.17 to 2.29 | 1.74 | 0.38 | 0.989 | O 31% |
| 25 | 2.22 to 2.34 | 1.66 | 0.38 | 0.989 | O 32% |
| 26 | 2.27 to 2.39 | 1.77 | 0.43 | 0.989 | O 33% |
| 27 | 2.33 to 2.46 | 1.72 | 0.38 | 0.988 | O 33% |
| 28 | 2.37 to 2.51 | 1.77 | 0.31 | 0.987 | O 34% |
| 29 | 2.39 to 2.55 | 1.79 | 0.33 | 0.987 | O 34% |
| 30 | 2.42 to 2.59 | 1.91 | 0.32 | 0.986 | O 32% |
| 31 | 2.46 to 2.65 | 1.95 | 0.30 | 0.986 | O 31% |
| 32 | 2.52 to 2.70 | 1.98 | 0.31 | 0.985 | O 31% |
| 33 | 2.59 to 2.77 | 1.90 | 0.29 | 0.985 | O 31% |
| 34 | 2.69 to 2.80 | 1.84 | 0.24 | 0.984 | O 29% |
| 35 | 2.75 to 2.84 | 1.83 | 0.23 | 0.984 | O 29% |
| 36 | 2.77 to 2.93 | 1.83 | 0.27 | 0.983 | O 31% |
| 37 | 2.85 to 2.96 | 1.87 | 0.21 | 0.982 | O 30% |
| 38 | 2.89 to 3.00 | 1.94 | 0.15 | 0.982 | O 30% |
| 39 | 2.94 to 3.04 | 1.97 | 0.21 | 0.981 | O 29% |
| 40 | 2.97 to 3.12 | 1.99 | 0.23 | 0.981 | O 31% |
| 41 | 3.03 to 3.17 | 2.04 | 0.22 | 0.980 | O 32% |
| 42 | 3.08 to 3.21 | 2.11 | 0.26 | 0.979 | O 32% |
| 43 | 3.13 to 3.30 | 2.19 | 0.21 | 0.978 | O 31% |
| 44 | 3.19 to 3.35 | 2.10 | 0.21 | 0.978 | O 30% |
| 45 | 3.24 to 3.41 | 2.20 | 0.21 | 0.977 | O 32% |
| 46 | 3.28 to 3.46 | 2.20 | 0.21 | 0.976 | O 32% |
| 47 | 3.38 to 3.55 | 2.09 | 0.24 | 0.975 | O 40% |
| 48 | 3.46 to 3.61 | 2.13 | 0.25 | 0.974 | O 40% |
| 49 | 3.52 to 3.68 | 2.09 | 0.19 | 0.973 | O 38% |
| 50 | 3.57 to 3.72 | 2.14 | 0.20 | 0.972 | O 43% |
| 51 | 3.62 to 3.78 | 2.19 | 0.21 | 0.971 | O 45% |
| 52 | 3.67 to 3.84 | 2.13 | 0.23 | 0.970 | O 46% |
| 53 | 3.73 to 3.90 | 2.06 | 0.20 | 0.970 | O 53% |
| 54 | 3.81 to 4.01 | 1.97 | 0.13 | 0.968 | O 53% |
| 55 | 3.88 to 4.12 | 1.99 | 0.16 | 0.967 | O 51% |
| 56 | 3.98 to 4.18 | 1.99 | 0.16 | 0.965 | O 53% |
| 57 | 4.06 to 4.25 | 1.97 | 0.14 | 0.964 | O 52% |
| 58 | 4.10 to 4.40 | 1.92 | 0.15 | 0.963 | O 56% |
| 59 | 4.17 to 4.46 | 1.89 | 0.19 | 0.961 | O 53% |
| 60 | 4.26 to 4.51 | 1.92 | 0.18 | 0.960 | O 54% |
| 61 | 4.31 to 4.61 | 1.98 | 0.22 | 0.959 | O 55% |
| 62 | 4.38 to 4.75 | 1.99 | 0.25 | 0.957 | O 56% |
| 63 | 4.48 to 4.78 | 2.07 | 0.23 | 0.955 | O 57% |
| 64 | 4.59 to 4.85 | 2.06 | 0.22 | 0.954 | O 52% |
| 65 | 4.72 to 4.91 | 1.95 | 0.24 | 0.952 | O 52% |
| 66 | 4.77 to 5.00 | 1.90 | 0.24 | 0.951 | O 56% |
| 67 | 4.87 to 5.08 | 1.94 | 0.22 | 0.949 | O 53% |
| 68 | 4.95 to 5.15 | 1.89 | 0.20 | 0.948 | O 57% |
| 69 | 5.05 to 5.26 | 1.78 | 0.26 | 0.945 | O 61% |
| 70 | 5.12 to 5.35 | 1.78 | 0.23 | 0.943 | O 61% |
| 71 | 5.21 to 5.44 | 1.73 | 0.27 | 0.941 | O 59% |
| 72 | 5.27 to 5.50 | 1.76 | 0.25 | 0.940 | O 59% |
| 73 | 5.35 to 5.52 | 1.87 | 0.29 | 0.939 | O 55% |
| 74 | 5.40 to 5.56 | 1.81 | 0.21 | 0.938 | O 58% |
| 75 | 5.50 to 5.64 | 1.77 | 0.19 | 0.937 | O 60% |
| 76 | 5.55 to 5.73 | 1.77 | 0.24 | 0.935 | O 61% |
| 77 | 5.59 to 6.04 | 1.15 | 0.53 | 0.931 | O 66% |
| 78 | 5.74 to 6.14 | 0.91 | 0.28 | 0.928 | O 60% |
| 79 | 6.11 to 6.21 | 0.45 | 0.09 | 0.923 | O 84% |
| 80 | 6.14 to 6.25 | 0.39 | 0.08 | 0.922 | O 83% |
| 81 | 6.17 to 6.29 | 0.41 | 0.13 | 0.921 | O 81% |
| 82 | 6.26 to 6.45 | 0.38 | 0.10 | 0.918 | O 79% |
| 83 | 6.32 to 6.49 | 0.41 | 0.08 | 0.917 | O 79% |
| 84 | 6.40 to 6.53 | 0.46 | 0.07 | 0.915 | O 81% |
| 85 | 6.53 to 6.66 | 0.36 | 0.09 | 0.912 | O 75% |
| 86 | 6.56 to 6.70 | 0.40 | 0.10 | 0.911 | O 74% |
| 87 | 6.63 to 6.75 | 0.42 | 0.08 | 0.910 | O 74% |
| 88 | 6.66 to 6.81 | 0.44 | 0.08 | 0.908 | O 73% |
| 89 | 6.76 to 6.87 | 0.47 | 0.07 | 0.907 | O 71% |
| 90 | 6.80 to 6.90 | 0.49 | 0.08 | 0.906 | O 68% |
| 91 | 6.84 to 6.93 | 0.52 | 0.07 | 0.905 | O 68% |
| 92 | 6.91 to 6.99 | 0.47 | 0.07 | 0.903 | O 67% |
| 93 | 6.93 to 7.04 | 0.47 | 0.06 | 0.902 | O 67% |
| 94 | 6.98 to 7.10 | 0.53 | 0.08 | 0.901 | O 69% |
| 95 | 7.04 to 7.19 | 0.59 | 0.07 | 0.899 | O 69% |
| 96 | 7.08 to 7.34 | 0.55 | 0.12 | 0.896 | O 66% |
| 97 | 7.19 to 7.38 | 0.45 | 0.04 | 0.894 | O 79% |
| 98 | 7.28 to 7.44 | 0.46 | 0.05 | 0.891 | O 81% |
| 99 | 7.46 to 7.58 | 0.57 | 0.05 | 0.888 | O 81% |
| 100 | 7.50 to 7.60 | 0.61 | 0.04 | 0.887 | O 80% |
| 101 | 7.70 to 8.12 | 0.46 | 0.06 | 0.877 | O 87% |
| 102 | 7.93 to 8.34 | 0.56 | 0.08 | 0.871 | O 84% |
| 103 | 8.26 to 8.93 | 0.39 | 0.05 | 0.856 | O 84% |
| 104 | 8.45 to 9.13 | 0.40 | 0.05 | 0.850 | O 84% |
| 105 | 9.14 to 9.60 | 0.26 | 0.05 | 0.832 | O 90% |
| 106 | 9.29 to 9.68 | 0.23 | 0.08 | 0.827 | O 89% |
| 107 | 9.62 to 9.79 | 0.04 | 0.13 | 0.822 | O 87% |
| 108 | 9.66 to 9.86 | −0.04 | 0.10 | 0.819 | O 85% |
| 109 | 9.80 to 9.93 | −0.04 | 0.06 | 0.816 | O 84% |
| 110 | 9.87 to 9.99 | −0.02 | 0.06 | 0.814 | O 82% |
| 111 | 9.92 to 10.08 | −0.02 | 0.12 | 0.811 | O 82% |
| 112 | 9.98 to 10.13 | −0.04 | 0.10 | 0.809 | O 81% |
| 113 | 10.09 to 10.21 | −0.06 | 0.08 | 0.807 | O 80% |
| 114 | 10.13 to 10.27 | −0.03 | 0.07 | 0.805 | O 80% |
| 115 | 10.25 to 10.34 | 0.07 | 0.08 | 0.802 | O 83% |
| 116 | 10.30 to 10.36 | 0.05 | 0.06 | 0.800 | O 82% |
| 117 | 10.33 to 10.49 | 0.06 | 0.07 | 0.799 | O 82% |
| 118 | 10.36 to 10.52 | 0.09 | 0.04 | 0.797 | O 83% |
| 119 | 10.42 to 10.60 | 0.06 | 0.08 | 0.795 | O 82% |
| 120 | 10.47 to 10.62 | 0.07 | 0.08 | 0.793 | O 82% |
| 121 | 10.60 to 10.73 | 0.36 | 0.10 | 0.789 | O 90% |
| 122 | 10.66 to 10.87 | 0.41 | 0.07 | 0.786 | O 90% |
| 123 | 10.74 to 10.90 | 0.44 | 0.02 | 0.783 | O 91% |
| 124 | 10.83 to 10.92 | 0.44 | 0.02 | 0.782 | O 90% |
| 125 | 10.90 to 11.03 | 0.47 | 0.03 | 0.779 | O 89% |
| 126 | 10.92 to 11.07 | 0.46 | 0.02 | 0.777 | O 90% |
| 127 | 11.01 to 11.12 | 0.48 | 0.02 | 0.775 | O 90% |
| 128 | 11.06 to 11.18 | 0.49 | 0.02 | 0.773 | O 89% |
| 129 | 11.08 to 11.26 | 0.48 | 0.02 | 0.772 | O 87% |
| 130 | 11.11 to 11.30 | 0.44 | 0.02 | 0.770 | O 88% |
| 131 | 11.20 to 11.36 | 0.43 | 0.02 | 0.767 | O 87% |
| 132 | 11.32 to 11.48 | 0.45 | 0.03 | 0.764 | O 84% |
| 133 | 14.73 to 14.92 | 0.56 | 0.01 | 0.638 | O 61% |
| 134 | 14.83 to 15.01 | 0.57 | 0.01 | 0.636 | O 60% |
| 135 | 14.93 to 15.14 | 0.55 | 0.01 | 0.631 | O 55% |
| 136 | 15.11 to 15.24 | 0.56 | 0.01 | 0.626 | O 57% |
| 137 | 15.54 to 15.62 | 0.53 | 0.01 | 0.610 | O 56% |
| 138 | 15.57 to 15.75 | 0.49 | 0.02 | 0.607 | V 50% |
| 139 | 15.71 to 15.92 | 0.53 | 0.02 | 0.602 | O 56% |
| 140 | 15.88 to 15.95 | 0.49 | 0.01 | 0.598 | V 51% |
| 141 | 16.37 to 16.42 | 0.49 | 0.01 | 0.581 | V 54% |
| 142 | 16.41 to 16.51 | 0.46 | 0.01 | 0.579 | V 60% |
| 143 | 16.47 to 16.63 | 0.48 | 0.02 | 0.575 | V 57% |
| 144 | 16.63 to 16.77 | 0.45 | 0.01 | 0.570 | V 64% |
| 145 | 19.25 to 20.14 | 0.53 | 0.04 | 0.467 | O 81% |
| 146 | 19.28 to 21.06 | 0.50 | 0.06 | 0.456 | O 80% |
| 147 | 20.33 to 22.04 | 0.37 | 0.04 | 0.415 | O 79% |
| 148 | 20.83 to 23.40 | 0.32 | 0.04 | 0.387 | O 78% |
| 149 | 22.15 to 24.07 | 0.28 | 0.02 | 0.360 | O 77% |
| 150 | 22.76 to 24.13 | 0.26 | 0.02 | 0.344 | O 77% |
| 151 | 23.71 to 24.46 | 0.23 | 0.02 | 0.327 | O 76% |
| 152 | 24.02 to 24.78 | 0.24 | 0.02 | 0.320 | O 76% |
| 153 | 24.76 to 25.27 | 0.30 | 0.01 | 0.305 | O 76% |
| 154 | 24.90 to 25.45 | 0.30 | 0.02 | 0.300 | O 77% |
| 155 | 25.16 to 25.90 | 0.30 | 0.01 | 0.293 | O 77% |
| 156 | 25.23 to 26.39 | 0.29 | 0.01 | 0.287 | O 77% |
| 157 | 26.97 to 27.27 | 0.25 | 0.00 | 0.253 | O 70% |
| 158 | 27.03 to 27.35 | 0.24 | 0.01 | 0.251 | O 71% |
| 159 | 27.31 to 27.49 | 0.25 | 0.01 | 0.246 | O 79% |
| 160 | 27.39 to 27.57 | 0.25 | 0.01 | 0.245 | O 81% |
| 161 | 27.60 to 27.75 | 0.19 | 0.01 | 0.239 | O 80% |
| 162 | 27.69 to 27.83 | 0.20 | 0.02 | 0.238 | O 78% |
| 163 | 27.75 to 27.90 | 0.19 | 0.02 | 0.237 | O 77% |
| 164 | 27.81 to 27.93 | 0.18 | 0.02 | 0.236 | O 79% |
| 165 | 27.88 to 28.05 | 0.21 | 0.02 | 0.234 | O 73% |
| 166 | 27.93 to 28.09 | 0.20 | 0.02 | 0.232 | O 75% |
| 167 | 28.02 to 28.25 | 0.21 | 0.02 | 0.230 | O 77% |
| 168 | 28.08 to 28.29 | 0.21 | 0.02 | 0.229 | O 81% |
| 169 | 28.12 to 28.40 | 0.18 | 0.02 | 0.227 | O 80% |
| 170 | 28.30 to 28.47 | 0.18 | 0.02 | 0.225 | O 78% |
| 171 | 28.35 to 28.61 | 0.18 | 0.03 | 0.223 | O 78% |
| 172 | 28.50 to 28.69 | 0.17 | 0.02 | 0.220 | O 77% |
| 173 | 28.59 to 28.76 | 0.16 | 0.01 | 0.218 | O 76% |
| 174 | 28.65 to 28.79 | 0.16 | 0.01 | 0.217 | O 76% |
| 175 | 28.72 to 28.92 | 0.16 | 0.01 | 0.216 | O 77% |
| 176 | 28.79 to 29.00 | 0.17 | 0.02 | 0.214 | O 76% |
| 177 | 28.86 to 29.09 | 0.18 | 0.02 | 0.212 | O 77% |
| 178 | 28.94 to 29.36 | 0.18 | 0.02 | 0.210 | O 75% |
| 179 | 29.10 to 29.89 | 0.18 | 0.01 | 0.203 | O 71% |
| 180 | 29.47 to 30.30 | 0.18 | 0.01 | 0.193 | O 69% |

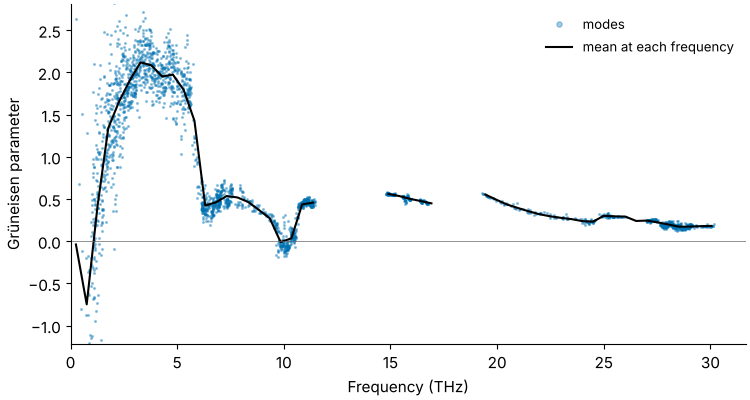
The volume Grüneisen parameters of 2,500 modes of ordering F1-1 picked at random from the mesh, of which 23 lie outside the plot. A positive one softens as the crystal swells. Modes with a negative one hold 6.9% of the heat capacity at 300 K.

#### Expansion to first order

Warming at a fixed cell builds up a thermal pressure, positive in compression, whose slope with temperature is Σ c·γᵢ/V over the modes, where c is a mode's heat capacity. Letting the cell yield turns that into α = S·Σ c·γ/V. At 300 K, Cv = 2.3110 k per atom and V = 15.933 Å³ per atom, so Cv/V = 2.0025 MPa/K.

| Direction | γ, weighted by heat capacity | Thermal pressure's slope (MPa/K) | α (10⁻⁶/K) |
| --- | --- | --- | --- |
| xx | 0.556 | 1.112 | −29.25 |
| yy | 1.139 | 2.281 | 38.00 |
| zz | 1.381 | 2.766 | 41.35 |
| yz | 0.000 | 0.000 | 0.00 |
| xz | −0.039 | −0.078 | −3.07 |
| xy | 0.000 | 0.000 | 0.00 |

The first three add up to a volume coefficient of 50.1×10⁻⁶/K, and the shears are engineering strains. The tensor's principal values are −29.3, 38.0, 41.4×10⁻⁶/K. Zero-point motion alone swells the static cell by 0.75% in volume. The heat capacity at constant pressure adds T·V·α·C·α, which is 0.0584 k per atom at 300 K.

| T (K) | γ = αBV/Cv | α along a (10⁻⁶/K) | along b | along c | α volume | Volume over the static one (%) | Cp (J/(K mol of atoms)) |
| --- | --- | --- | --- | --- | --- | --- | --- |
| 30 | 1.055 | −11.81 | 7.72 | 9.09 | 7.80 | 0.759 | 2.929 |
| 40 | 1.251 | −15.79 | 12.45 | 13.63 | 13.95 | 0.770 | 4.425 |
| 50 | 1.341 | −18.75 | 16.79 | 17.31 | 19.61 | 0.787 | 5.810 |
| 75 | 1.367 | −23.48 | 24.75 | 23.69 | 30.07 | 0.850 | 8.760 |
| 100 | 1.312 | −26.15 | 29.46 | 27.61 | 36.42 | 0.934 | 11.087 |
| 125 | 1.253 | −27.72 | 32.34 | 30.12 | 40.45 | 1.030 | 12.925 |
| 150 | 1.203 | −28.62 | 34.19 | 31.79 | 43.17 | 1.135 | 14.401 |
| 200 | 1.128 | −29.34 | 36.29 | 33.72 | 46.61 | 1.360 | 16.658 |
| 250 | 1.073 | −29.41 | 37.37 | 34.73 | 48.70 | 1.599 | 18.357 |
| 300 | 1.032 | −29.24 | 38.00 | 35.32 | 50.10 | 1.846 | 19.701 |
| 350 | 1.002 | −29.02 | 38.38 | 35.69 | 51.10 | 2.099 | 20.781 |
| 400 | 0.978 | −28.79 | 38.64 | 35.94 | 51.84 | 2.357 | 21.657 |
| 450 | 0.960 | −28.60 | 38.82 | 36.12 | 52.40 | 2.617 | 22.374 |
| 500 | 0.946 | −28.42 | 38.95 | 36.25 | 52.83 | 2.880 | 22.966 |
| 600 | 0.927 | −28.16 | 39.13 | 36.42 | 53.44 | 3.412 | 23.883 |
| 700 | 0.914 | −27.98 | 39.24 | 36.53 | 53.83 | 3.948 | 24.561 |

Under 30 K the mesh is too coarse for the few modes that count. By 800 K the strain from warming has passed 1.7% in the mean or 3% in one direction, and a theory of first order gives no value.

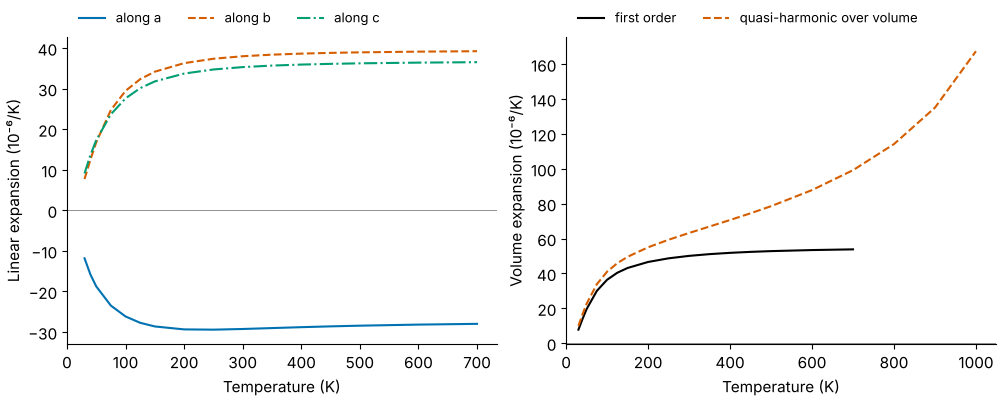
The coefficients of thermal expansion of ordering F1-1, along the conventional cell's axes to first order (left) and of its volume (right). The first-order curves end before the strain from warming passes 1.7% in the mean or 3% in one direction. The quasi-harmonic curve ends where its least free energy leaves the volumes in the fit, or at 1,000 K.

#### The quasi-harmonic approximation over volume

At each of these volumes the cell's shape and the atoms were relaxed in the static potential, and the phonons were calculated again. Energies are in meV per atom, the static one being measured from the static minimum.

| Change (%) | Volume (Å³/atom) | Static energy | Static pressure (GPa) | Lowest mode (THz) | Mean (THz) | Phonons' free energy at 0 K | 300 K | 600 K | 900 K | In the fit |
| --- | --- | --- | --- | --- | --- | --- | --- | --- | --- | --- |
| −3.5 | 15.376 | 2.69 | 1.597 | 0.18 | 10.582 | 65.65 | 24.86 | −78.84 | −218.97 | yes |
| −2.0 | 15.615 | 0.85 | 0.874 | 0.18 | 10.502 | 65.15 | 23.69 | −80.97 | −222.12 | yes |
| −1.0 | 15.774 | 0.21 | 0.424 | 0.17 | 10.449 | 64.82 | 22.89 | −82.45 | −224.30 | yes |
| 0.0 | 15.933 | 0.00 | 0.000 | 0.16 | 10.399 | 64.51 | 22.16 | −83.81 | −226.30 | yes |
| 1.0 | 16.093 | 0.20 | −0.400 | 0.16 | 10.352 | 64.22 | 21.46 | −85.10 | −228.20 | yes |
| 2.0 | 16.252 | 0.79 | −0.777 | 0.16 | 10.304 | 63.92 | 20.69 | −86.53 | −230.31 | yes |
| 3.5 | 16.491 | 2.34 | −1.295 | 0.16 | 10.234 | 63.49 | 19.49 | −88.77 | −233.63 | yes |
| 5.0 | 16.730 | 4.63 | −1.762 | 0.14 | 10.168 | 63.08 | 18.28 | −91.04 | −236.99 | yes |
| 7.0 | 17.049 | 8.68 | −2.298 | 0.10 | 10.082 | 62.54 | 16.49 | −94.44 | −242.03 | yes |
| 9.5 | 17.447 | 15.07 | −2.816 | 0.09 | 9.990 | 61.97 | 14.33 | −98.57 | −248.16 | yes |

The static energy is fitted by a third-order Birch–Murnaghan curve, which gives the calculated pressures within 0.05 GPa, and the phonons' free energy by a parabola, which misses it at 300 K by at most 0.073 meV per atom. Their sum F is least at the equilibrium volume. There B = V·∂²F/∂V², α = (∂s/∂V)/B with s the entropy, and Cp = Cv + T·V·B·α².

| T (K) | Volume (Å³/atom) | B (GPa) | α volume (10⁻⁶/K) | The same to first order | Cp (J/(K mol of atoms)) |
| --- | --- | --- | --- | --- | --- |
| 0 | 16.0500 | 40.4 | 0.0 | 0.0 | 0.000 |
| 50 | 16.0567 | 40.0 | 22.7 | 19.6 | 5.882 |
| 75 | 16.0681 | 39.6 | 33.9 | 30.1 | 8.821 |
| 100 | 16.0837 | 39.1 | 41.1 | 36.4 | 11.126 |
| 125 | 16.1013 | 38.6 | 45.9 | 40.4 | 12.945 |
| 150 | 16.1204 | 38.1 | 49.6 | 43.2 | 14.406 |
| 200 | 16.1624 | 37.2 | 55.0 | 46.6 | 16.642 |
| 250 | 16.2090 | 36.1 | 59.4 | 48.7 | 18.333 |
| 300 | 16.2587 | 35.1 | 63.2 | 50.1 | 19.681 |
| 350 | 16.3115 | 34.0 | 66.9 | 51.1 | 20.777 |
| 400 | 16.3680 | 32.9 | 70.7 | 51.8 | 21.681 |
| 450 | 16.4275 | 31.8 | 74.5 | 52.4 | 22.439 |
| 500 | 16.4902 | 30.7 | 78.6 | 52.8 | 23.089 |
| 600 | 16.6279 | 28.3 | 87.8 | 53.4 | 24.185 |
| 700 | 16.7838 | 25.7 | 99.2 | 53.8 | 25.156 |
| 800 | 16.9635 | 23.0 | 114.2 | none | 26.157 |
| 900 | 17.1747 | 20.1 | 135.1 | none | 27.358 |
| 1000 | 17.4342 | 16.8 | 167.4 | none | 29.068 |

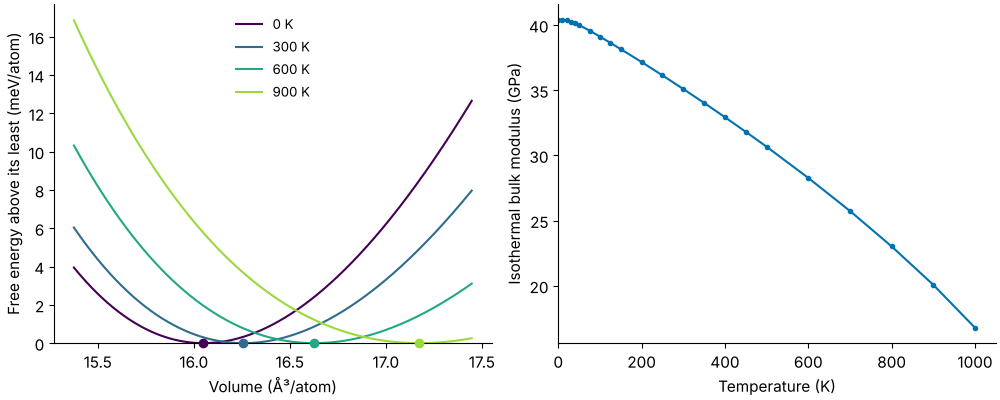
The fitted quasi-harmonic free energy of ordering F1-1 against volume, each curve measured from its own lowest value, with a dot on each minimum that lies inside the range (left). The bulk modulus is the curvature at the minimum (right).

#### Error bars

The first-order calculation was repeated with a supercell of 1200 atoms, a mesh of 6×6×4 and strains of ±1.0%. Its lowest mode is 0.23i THz. At 300 K the two runs give the following.

| Run | α along a (10⁻⁶/K) | along b | along c | α volume | γ = αBV/Cv | Static B (GPa) | Cp (J/(K mol of atoms)) | Entropy (J/(K mol of atoms)) |
| --- | --- | --- | --- | --- | --- | --- | --- | --- |
| Main | −29.24 | 38.00 | 35.32 | 50.10 | 1.03 | 41.27 | 19.70 | 26.10 |
| Repeated | −24.91 | 35.30 | 35.55 | 50.82 | 1.05 | 41.27 | 19.68 | 26.09 |

The fit over volume was repeated without an outer volume.

| Fit | B (GPa) | α volume (10⁻⁶/K) |
| --- | --- | --- |
| All volumes | 35.09 | 63.23 |
| Without the smallest | 35.05 | 62.35 |
| Without the largest | 35.34 | 62.70 |

The potential was tested against r²SCAN+rVV10 in a cell of 60 atoms of ordering F1-1, at rest and with every atom moved at random by about 0.06 Å along each axis, one way and then the opposite way. The part of the forces that changes sign is harmonic, and the part that keeps its sign is anharmonic.

| Part | DFT's rms force (eV/Å) | The potential's over DFT's, by least squares | Rms miss |
| --- | --- | --- | --- |
| Harmonic | 1.8835 | 1.01 | 3% |
| Anharmonic | 0.4910 | 1.00 | 2% |

Scaling each set of constants to match DFT gives a further row. The expansion goes as the cubic constants over the square of the harmonic ones, γ as their plain ratio, B as the harmonic ones, and the entropy as −1.5R times their logarithm.

| Value | Source | Arithmetic | Change |
| --- | --- | --- | --- |
| Volume expansion, first order (10⁻⁶/K) | supercell, mesh and strain | 50.82 − 50.10 | 0.72 |
| Volume expansion, first order (10⁻⁶/K) | the two theories | 63.23 − 50.10 | 13.13 |
| Volume expansion, first order (10⁻⁶/K) | the potential against DFT | 50.10 × (1.01²/1.00 − 1) | 1.01 |
| Volume expansion, quasi-harmonic over volume (10⁻⁶/K) | the two theories | 50.10 − 63.23 | −13.13 |
| Volume expansion, quasi-harmonic over volume (10⁻⁶/K) | the fit's range | 62.35 − 63.23 | −0.88 |
| Volume expansion, quasi-harmonic over volume (10⁻⁶/K) | the potential against DFT | 63.23 × (1.01²/1.00 − 1) | 1.27 |
| Grüneisen parameter, αBV/Cv | supercell, mesh and strain | 1.05 − 1.03 | 0.02 |
| Grüneisen parameter, αBV/Cv | the two theories | 13.13 × 0.0206, which is BV/Cv in 10⁶ K | 0.27 |
| Grüneisen parameter, αBV/Cv | the potential against DFT | 1.03 × (1.01/1.00 − 1) | 0.01 |
| Cp (J/(K mol of atoms)) | supercell, mesh and strain | 19.68 − 19.70 | −0.02 |
| Cp (J/(K mol of atoms)) | the expansion's bar | 2 × 13.19/108.66 × 0.49, which is Cp − Cv; 108.66 is the sum of the principal expansions without their signs | 0.12 |
| Vibrational entropy (J/(K mol of atoms)) | supercell, mesh and strain | 26.09 − 26.10 | −0.01 |
| Vibrational entropy (J/(K mol of atoms)) | the potential against DFT | 1.5R × ln 1.01 | 0.12 |
| Static bulk modulus (GPa) | supercell, mesh and strain | 41.27 − 41.27 | 0.00 |
| Static bulk modulus (GPa) | the potential against DFT | 41.27 × (1/1.01 − 1) | −0.41 |
| Bulk modulus, quasi-harmonic over volume (GPa) | the fit's range | 35.34 − 35.09 | 0.25 |
| Bulk modulus, quasi-harmonic over volume (GPa) | the potential against DFT | 35.09 × (1/1.01 − 1) | −0.35 |

A value's bar is the root of the sum of the squares of its changes, and at least one in the last place that is printed.

### Ordering F1-3

The ordering (P1, 60 atoms) was taken from DFT and relaxed again in the learned potential, since phonons need a structure at rest in the forces that are used. Its volume went from 15.623 to 15.937 Å³ per atom, a change of 2.0%, and the furthest that an atom moved within the cell was 0.078 Å. The conventional cell is then a = 10.064, b = 10.075 and c = 11.213 Å, with α = 74.3°, β = 74.3° and γ = 62.5°.

The force constants come from moving each of the 60 atoms of the primitive cell by ±0.02 Å along three axes, in a supercell of 2700 atoms whose shortest repeat is 36.7 Å. On a mesh of 6×6×6 wave vectors, which avoids Γ, the frequencies reach 30.23 THz and average 10.40 THz. As interpolated, the lowest is imaginary, at 0.36i THz, and the 0.02% of the modes that are imaginary or under 0.1 THz are left out of every sum.



The mesh's modes are spread as follows, per atom of the crystal. Each mode is divided among the elements by their shares of its kinetic energy.

| Frequency (THz) | All | O | K | V | Rb | Ag |
| --- | --- | --- | --- | --- | --- | --- |
| 0.00 to 1.01 | 0.0514 | 0.0138 | 0.0032 | 0.0106 | 0.0126 | 0.0112 |
| 1.01 to 2.02 | 0.2545 | 0.0662 | 0.0155 | 0.0433 | 0.0442 | 0.0853 |
| 2.02 to 3.02 | 0.3444 | 0.1024 | 0.0313 | 0.0623 | 0.0783 | 0.0701 |
| 3.02 to 4.03 | 0.2656 | 0.1038 | 0.0548 | 0.0399 | 0.0483 | 0.0188 |
| 4.03 to 5.04 | 0.2043 | 0.1115 | 0.0404 | 0.0318 | 0.0113 | 0.0093 |
| 5.04 to 6.05 | 0.1736 | 0.1048 | 0.0397 | 0.0221 | 0.0033 | 0.0037 |
| 6.05 to 7.05 | 0.2690 | 0.1998 | 0.0085 | 0.0586 | 0.0012 | 0.0008 |
| 7.05 to 8.06 | 0.1218 | 0.0950 | 0.0044 | 0.0218 | 0.0004 | 0.0002 |
| 8.06 to 9.07 | 0.0458 | 0.0389 | 0.0009 | 0.0060 | 0.0000 | 0.0000 |
| 9.07 to 10.08 | 0.1235 | 0.1053 | 0.0003 | 0.0178 | 0.0000 | 0.0000 |
| 10.08 to 11.08 | 0.2693 | 0.2302 | 0.0006 | 0.0382 | 0.0001 | 0.0002 |
| 11.08 to 12.09 | 0.0764 | 0.0663 | 0.0002 | 0.0097 | 0.0000 | 0.0001 |
| 14.11 to 15.11 | 0.0500 | 0.0287 | 0.0000 | 0.0213 | 0.0000 | 0.0000 |
| 15.11 to 16.12 | 0.0833 | 0.0454 | 0.0000 | 0.0379 | 0.0000 | 0.0000 |
| 16.12 to 17.13 | 0.0667 | 0.0273 | 0.0000 | 0.0393 | 0.0000 | 0.0000 |
| 18.14 to 19.15 | 0.0003 | 0.0003 | 0.0000 | 0.0001 | 0.0000 | 0.0000 |
| 19.15 to 20.15 | 0.0261 | 0.0210 | 0.0000 | 0.0050 | 0.0000 | 0.0000 |
| 20.15 to 21.16 | 0.0159 | 0.0126 | 0.0000 | 0.0033 | 0.0000 | 0.0000 |
| 21.16 to 22.17 | 0.0174 | 0.0137 | 0.0000 | 0.0038 | 0.0000 | 0.0000 |
| 22.17 to 23.18 | 0.0191 | 0.0148 | 0.0000 | 0.0043 | 0.0000 | 0.0000 |
| 23.18 to 24.18 | 0.0296 | 0.0227 | 0.0000 | 0.0069 | 0.0000 | 0.0000 |
| 24.18 to 25.19 | 0.0557 | 0.0425 | 0.0000 | 0.0132 | 0.0000 | 0.0000 |
| 25.19 to 26.20 | 0.0358 | 0.0275 | 0.0000 | 0.0083 | 0.0000 | 0.0000 |
| 26.20 to 27.21 | 0.0282 | 0.0199 | 0.0000 | 0.0084 | 0.0000 | 0.0000 |
| 27.21 to 28.21 | 0.1685 | 0.1314 | 0.0000 | 0.0371 | 0.0000 | 0.0000 |
| 28.21 to 29.22 | 0.1699 | 0.1310 | 0.0000 | 0.0389 | 0.0000 | 0.0000 |
| 29.22 to 30.23 | 0.0333 | 0.0232 | 0.0000 | 0.0101 | 0.0000 | 0.0000 |

#### Heat capacity and entropy

With x = hν/kT, a mode adds k·x²eˣ/(eˣ − 1)² to the heat capacity, k[x/(eˣ − 1) − ln(1 − e⁻ˣ)] to the entropy, and hν/2 + kT ln(1 − e⁻ˣ) to the free energy. These are averaged over the mesh, and given per atom. The mean square frequency is 189.22 THz², which corresponds to a Debye temperature of (h/k)·√(5⟨ν²⟩/3) = 852 K.

| T (K) | Free energy (meV) | Energy (meV) | Entropy (k) | Cv (k) | Cv (J/(g K)) |
| --- | --- | --- | --- | --- | --- |
| 0 | 64.52 | 64.52 | 0.0000 | 0.0000 | 0.0000 |
| 30 | 64.39 | 64.83 | 0.1698 | 0.3498 | 0.0824 |
| 40 | 64.19 | 65.21 | 0.2952 | 0.5291 | 0.1247 |
| 50 | 63.88 | 65.74 | 0.4314 | 0.6947 | 0.1637 |
| 75 | 62.57 | 67.63 | 0.7822 | 1.0455 | 0.2464 |
| 100 | 60.52 | 70.19 | 1.1222 | 1.3201 | 0.3111 |
| 125 | 57.75 | 73.27 | 1.4409 | 1.5357 | 0.3619 |
| 150 | 54.32 | 76.77 | 1.7366 | 1.7075 | 0.4024 |
| 200 | 45.67 | 84.72 | 2.2656 | 1.9675 | 0.4636 |
| 250 | 34.90 | 93.63 | 2.7263 | 2.1603 | 0.5091 |
| 300 | 22.26 | 103.28 | 3.1339 | 2.3105 | 0.5445 |
| 350 | 7.95 | 113.50 | 3.4994 | 2.4290 | 0.5724 |
| 400 | −7.85 | 124.17 | 3.8301 | 2.5230 | 0.5945 |
| 450 | −25.01 | 135.21 | 4.1317 | 2.5978 | 0.6122 |
| 500 | −43.42 | 146.54 | 4.4086 | 2.6577 | 0.6263 |
| 600 | −83.58 | 169.84 | 4.9015 | 2.7454 | 0.6469 |
| 700 | −127.71 | 193.77 | 5.3294 | 2.8045 | 0.6609 |
| 800 | −175.29 | 218.13 | 5.7068 | 2.8458 | 0.6706 |
| 900 | −225.95 | 242.78 | 6.0438 | 2.8755 | 0.6776 |
| 1000 | −279.36 | 267.66 | 6.3479 | 2.8976 | 0.6828 |

#### Stiffness

The cell was strained by ±0.6% in each of the six Voigt directions, with shears as engineering strains, and its atoms were relaxed each time. x, y and z are the Cartesian axes in which the conventional cell's unit vectors are a = (1.000, −0.003, 0.001), b = (0.465, 0.885, 0.000), c = (0.271, 0.162, 0.949). Stresses are in GPa, and positive in tension.

| Strain | xx | yy | zz | yz | xz | xy | Energy (meV/atom) | Largest shift (Å) |
| --- | --- | --- | --- | --- | --- | --- | --- | --- |
| +xx | 0.363 | 0.148 | 0.210 | −0.015 | 0.008 | −0.008 | 0.111 | 0.031 |
| −xx | −0.383 | −0.157 | −0.218 | 0.018 | −0.012 | 0.011 | 0.113 | 0.033 |
| +yy | 0.147 | 0.349 | 0.186 | 0.030 | 0.021 | 0.026 | 0.107 | 0.037 |
| −yy | −0.156 | −0.370 | −0.192 | −0.038 | −0.021 | −0.029 | 0.110 | 0.039 |
| +zz | 0.212 | 0.187 | 0.414 | −0.034 | −0.053 | 0.028 | 0.127 | 0.018 |
| −zz | −0.216 | −0.192 | −0.446 | 0.037 | 0.058 | −0.027 | 0.133 | 0.018 |
| +yz | −0.017 | 0.033 | −0.036 | 0.101 | 0.032 | −0.008 | 0.032 | 0.012 |
| −yz | 0.016 | −0.035 | 0.035 | −0.101 | −0.033 | 0.008 | 0.032 | 0.012 |
| +xz | 0.009 | 0.020 | −0.055 | 0.032 | 0.133 | −0.033 | 0.042 | 0.009 |
| −xz | −0.012 | −0.022 | 0.055 | −0.032 | −0.135 | 0.034 | 0.042 | 0.009 |
| +xy | −0.011 | 0.028 | 0.027 | −0.008 | −0.034 | 0.081 | 0.026 | 0.016 |
| −xy | 0.009 | −0.029 | −0.028 | 0.008 | 0.033 | −0.082 | 0.024 | 0.016 |

Each column of the stiffness is the difference between two such stresses over 0.012. So C₁₁ = (0.363 − (−0.383))/0.012 = 62.1 GPa. Making the matrix symmetric and giving it the relaxed structure's symmetry changes no entry by more than 0.1 GPa.

| C (GPa) | xx | yy | zz | yz | xz | xy |
| --- | --- | --- | --- | --- | --- | --- |
| xx | 62.1 | 25.4 | 35.7 | −2.8 | 1.7 | −1.7 |
| yy | 25.4 | 59.9 | 31.5 | 5.6 | 3.5 | 4.7 |
| zz | 35.7 | 31.5 | 71.7 | −5.9 | −9.2 | 4.6 |
| yz | −2.8 | 5.6 | −5.9 | 16.8 | 5.4 | −1.3 |
| xz | 1.7 | 3.5 | −9.2 | 5.4 | 22.3 | −5.6 |
| xy | −1.7 | 4.7 | 4.6 | −1.3 | −5.6 | 13.5 |

Its least eigenvalue is 9.7 GPa, so it resists every strain. Its inverse is the compliance S, and one over the sum of S's upper left nine entries is the static bulk modulus under even pressure, 40.7 GPa.

#### Grüneisen parameters

The force constants were calculated again in each of the twelve strained cells. A mode with eigenvector e and angular frequency ω then has γᵢ = −⟨e|∂D/∂εᵢ|e⟩/(2ω²) = −∂ln ω/∂εᵢ, where D is the dynamical matrix, and its volume parameter is the mean of γ along x, y and z. The optical modes at Γ are these. Modes within 0.005 THz share their mean. No separate long-range electric term is added to the phonons, so the splitting of longitudinal from transverse optical modes is missing at Γ and rough near it.

| Mode | THz | Mostly | γ xx | γ yy | γ zz | γ volume |
| --- | --- | --- | --- | --- | --- | --- |
| 4 | 0.84 | Rb 33% | −5.41 | −6.31 | −4.99 | −5.57 |
| 5 | 1.03 | Rb 38% | −2.63 | −3.67 | −2.17 | −2.82 |
| 6 | 1.13 | Rb 33% | −1.63 | −2.80 | −1.94 | −2.12 |
| 7 | 1.24 | Rb 35% | −4.01 | −3.07 | −2.91 | −3.33 |
| 8 | 1.34 | Rb 30% | 0.79 | 0.48 | 0.65 | 0.64 |
| 9 | 1.43 | Ag 80% | −0.12 | 0.83 | 3.13 | 1.28 |
| 10 | 1.52 | Ag 47% | −0.62 | −0.32 | 0.30 | −0.21 |
| 11 | 1.65 | O 33% | 1.99 | 1.12 | 1.28 | 1.46 |
| 12 | 1.74 | Ag 43% | 0.07 | 0.08 | 3.14 | 1.09 |
| 13 | 1.79 | O 35% | −0.03 | 1.45 | 1.20 | 0.87 |
| 14 | 1.83 | Ag 57% | 2.16 | 1.90 | 1.84 | 1.97 |
| 15 | 1.88 | O 32% | 1.24 | 1.55 | 1.42 | 1.40 |
| 16 | 1.92 | Ag 43% | 0.65 | 0.27 | 3.95 | 1.62 |
| 17 | 1.96 | Ag 37% | 0.80 | 0.01 | 0.76 | 0.52 |
| 18 | 2.01 | Ag 57% | 0.02 | −0.06 | 5.40 | 1.79 |
| 19 | 2.07 | Ag 31% | 0.80 | 1.08 | 2.51 | 1.46 |
| 20 | 2.13 | Ag 31% | 0.96 | 1.93 | 3.11 | 2.00 |
| 21 | 2.17 | Ag 39% | 1.34 | 1.42 | 1.94 | 1.57 |
| 22 | 2.21 | O 31% | 2.40 | 2.33 | 2.37 | 2.36 |
| 23 | 2.23 | Ag 31% | 1.00 | 1.74 | 2.23 | 1.66 |
| 24 | 2.27 | O 36% | 0.64 | 1.22 | 1.92 | 1.26 |
| 25 | 2.28 | O 40% | 1.51 | 1.44 | 1.17 | 1.37 |
| 26 | 2.33 | O 37% | 1.02 | 0.76 | 1.19 | 0.99 |
| 27 | 2.34 | O 42% | 1.13 | 1.71 | 0.83 | 1.23 |
| 28 | 2.37 | O 35% | 0.26 | 0.92 | 1.72 | 0.96 |
| 29 | 2.48 | O 37% | 1.10 | 2.14 | 1.61 | 1.62 |
| 30 | 2.51 | Rb 36% | 1.39 | 1.70 | 2.91 | 2.00 |
| 31 | 2.55 | Rb 47% | 0.95 | 1.86 | 2.57 | 1.79 |
| 32 | 2.59 | O 30% | 1.70 | 1.60 | 1.89 | 1.73 |
| 33 | 2.67 | O 31% | 0.53 | 1.67 | 1.74 | 1.31 |
| 34 | 2.74 | Rb 43% | 1.37 | 2.21 | 1.62 | 1.73 |
| 35 | 2.76 | Rb 49% | 1.60 | 1.24 | 3.16 | 2.00 |
| 36 | 2.82 | O 34% | 1.28 | 1.34 | 2.65 | 1.75 |
| 37 | 2.86 | O 29% | 1.30 | 1.60 | 3.22 | 2.04 |
| 38 | 2.93 | Rb 32% | 1.45 | 1.72 | 2.92 | 2.03 |
| 39 | 3.02 | O 36% | 1.59 | 2.21 | 1.30 | 1.70 |
| 40 | 3.04 | O 32% | 1.07 | 2.48 | 1.98 | 1.85 |
| 41 | 3.08 | O 30% | 1.35 | 1.32 | 2.89 | 1.85 |
| 42 | 3.16 | O 40% | 1.54 | 2.09 | 3.20 | 2.28 |
| 43 | 3.20 | O 34% | 0.96 | 1.30 | 3.06 | 1.77 |
| 44 | 3.26 | Rb 44% | 1.57 | 2.36 | 3.19 | 2.37 |
| 45 | 3.30 | O 35% | 1.37 | 2.40 | 2.86 | 2.21 |
| 46 | 3.36 | Rb 45% | 2.19 | 1.72 | 2.87 | 2.26 |
| 47 | 3.50 | O 35% | 1.39 | 1.49 | 4.09 | 2.32 |
| 48 | 3.57 | O 48% | 2.29 | 1.93 | 2.60 | 2.27 |
| 49 | 3.62 | O 53% | 1.95 | 1.82 | 2.65 | 2.14 |
| 50 | 3.65 | O 68% | 0.63 | 1.15 | 2.21 | 1.33 |
| 51 | 3.70 | K 43% | 1.84 | 2.12 | 2.79 | 2.25 |
| 52 | 3.76 | O 45% | 1.97 | 2.51 | 2.04 | 2.17 |
| 53 | 3.82 | O 47% | 1.08 | 2.47 | 2.54 | 2.03 |
| 54 | 3.86 | O 35% | 2.58 | 2.51 | 2.12 | 2.40 |
| 55 | 4.01 | K 37% | 1.26 | 2.17 | 2.88 | 2.10 |
| 56 | 4.10 | O 48% | 1.71 | 1.93 | 2.96 | 2.20 |
| 57 | 4.16 | O 37% | 2.11 | 2.92 | 1.41 | 2.14 |
| 58 | 4.24 | O 40% | 1.92 | 3.86 | 1.53 | 2.44 |
| 59 | 4.31 | O 64% | 0.65 | 1.58 | 2.52 | 1.58 |
| 60 | 4.37 | O 58% | 2.44 | 2.18 | 2.16 | 2.26 |
| 61 | 4.41 | O 40% | 2.52 | 2.45 | 1.78 | 2.25 |
| 62 | 4.52 | O 56% | 1.66 | 2.97 | 2.31 | 2.31 |
| 63 | 4.65 | O 61% | 1.52 | 2.29 | 1.85 | 1.89 |
| 64 | 4.79 | O 55% | 1.55 | 1.75 | 2.28 | 1.86 |
| 65 | 4.90 | O 76% | 0.78 | 1.03 | 1.74 | 1.19 |
| 66 | 4.95 | O 68% | 1.73 | 2.24 | 1.45 | 1.81 |
| 67 | 5.02 | O 57% | 1.28 | 2.55 | 1.70 | 1.84 |
| 68 | 5.07 | O 68% | 1.13 | 1.76 | 1.90 | 1.59 |
| 69 | 5.08 | O 59% | 1.70 | 2.09 | 1.23 | 1.67 |
| 70 | 5.16 | O 61% | 1.26 | 1.96 | 1.18 | 1.47 |
| 71 | 5.17 | O 69% | 0.96 | 1.29 | 1.16 | 1.14 |
| 72 | 5.21 | O 66% | 1.39 | 1.69 | 1.06 | 1.38 |
| 73 | 5.31 | O 55% | 2.35 | 2.08 | 1.52 | 1.98 |
| 74 | 5.42 | O 68% | 2.43 | 2.36 | 0.94 | 1.91 |
| 75 | 5.60 | O 43% | 2.17 | 2.41 | 1.48 | 2.02 |
| 76 | 5.70 | O 57% | 0.96 | 1.11 | 1.97 | 1.35 |
| 77 | 5.76 | O 58% | 2.00 | 2.38 | 1.52 | 1.97 |
| 78 | 5.83 | O 53% | 0.67 | 0.72 | 2.19 | 1.19 |
| 79 | 6.15 | O 95% | −0.16 | 0.45 | 0.83 | 0.37 |
| 80 | 6.20 | O 84% | −0.11 | 0.01 | 0.55 | 0.15 |
| 81 | 6.25 | O 82% | 0.27 | 0.27 | 0.65 | 0.40 |
| 82 | 6.43 | O 83% | −0.02 | 0.11 | 0.84 | 0.31 |
| 83 | 6.47 | O 68% | −0.02 | 0.07 | 0.51 | 0.19 |
| 84 | 6.49 | O 75% | −0.10 | 0.19 | 0.67 | 0.25 |
| 85 | 6.51 | O 88% | 0.08 | 0.11 | 0.88 | 0.36 |
| 86 | 6.63 | O 66% | 0.26 | 0.40 | 0.69 | 0.45 |
| 87 | 6.66 | O 78% | 0.10 | 0.25 | 0.55 | 0.30 |
| 88 | 6.74 | O 70% | 0.49 | 0.61 | 0.68 | 0.59 |
| 89 | 6.74 | O 65% | 0.49 | 0.61 | 0.68 | 0.59 |
| 90 | 6.83 | O 74% | 0.32 | 0.44 | 0.81 | 0.52 |
| 91 | 6.90 | O 69% | 0.42 | 0.42 | 0.76 | 0.53 |
| 92 | 6.94 | O 66% | 0.65 | 0.67 | 0.33 | 0.55 |
| 93 | 7.01 | O 68% | 0.33 | 0.34 | 0.57 | 0.41 |
| 94 | 7.07 | O 74% | 0.46 | 0.51 | 0.92 | 0.63 |
| 95 | 7.09 | O 77% | 0.34 | 0.46 | 1.09 | 0.63 |
| 96 | 7.32 | O 65% | 0.18 | 0.20 | 0.56 | 0.31 |
| 97 | 7.36 | O 62% | 0.50 | 0.50 | 0.22 | 0.41 |
| 98 | 7.47 | O 81% | −0.04 | 0.14 | 1.25 | 0.45 |
| 99 | 7.52 | O 88% | −0.20 | 0.13 | 1.63 | 0.52 |
| 100 | 7.62 | O 81% | −0.12 | 0.01 | 1.91 | 0.60 |
| 101 | 7.77 | O 89% | −0.05 | 0.18 | 1.20 | 0.44 |
| 102 | 8.08 | O 83% | −0.11 | 0.18 | 1.93 | 0.66 |
| 103 | 8.99 | O 86% | 0.23 | 0.23 | 0.42 | 0.29 |
| 104 | 9.11 | O 84% | 0.27 | 0.26 | 0.50 | 0.34 |
| 105 | 9.24 | O 88% | 0.22 | 0.33 | 0.48 | 0.34 |
| 106 | 9.31 | O 88% | 0.28 | 0.31 | 0.58 | 0.39 |
| 107 | 9.65 | O 76% | −0.12 | −0.01 | 0.00 | −0.04 |
| 108 | 9.66 | O 95% | −0.12 | −0.01 | 0.00 | −0.04 |
| 109 | 9.85 | O 84% | −0.27 | −0.08 | 0.05 | −0.10 |
| 110 | 9.92 | O 80% | −0.17 | −0.06 | −0.06 | −0.10 |
| 111 | 10.05 | O 81% | −0.13 | 0.00 | −0.03 | −0.06 |
| 112 | 10.08 | O 77% | −0.17 | −0.05 | −0.11 | −0.11 |
| 113 | 10.18 | O 86% | −0.16 | 0.00 | 0.10 | −0.02 |
| 114 | 10.22 | O 85% | 0.06 | 0.22 | 0.21 | 0.16 |
| 115 | 10.31 | O 85% | 0.29 | 0.29 | 0.23 | 0.27 |
| 116 | 10.37 | O 79% | −0.17 | 0.12 | 0.14 | 0.03 |
| 117 | 10.48 | O 79% | −0.17 | 0.03 | −0.02 | −0.05 |
| 118 | 10.52 | O 79% | −0.13 | 0.04 | 0.05 | −0.02 |
| 119 | 10.54 | O 83% | 0.02 | 0.11 | 0.26 | 0.13 |
| 120 | 10.58 | O 89% | 0.24 | 0.30 | 0.18 | 0.24 |
| 121 | 10.59 | O 86% | −0.02 | 0.16 | 0.25 | 0.13 |
| 122 | 10.83 | O 91% | 0.37 | 0.45 | 0.39 | 0.41 |
| 123 | 10.89 | O 89% | 0.48 | 0.52 | 0.36 | 0.46 |
| 124 | 10.93 | O 91% | 0.41 | 0.55 | 0.35 | 0.44 |
| 125 | 10.94 | O 90% | 0.46 | 0.67 | 0.30 | 0.48 |
| 126 | 10.96 | O 88% | 0.35 | 0.52 | 0.37 | 0.42 |
| 127 | 11.01 | O 87% | 0.48 | 0.44 | 0.32 | 0.41 |
| 128 | 11.05 | O 90% | 0.61 | 0.55 | 0.33 | 0.50 |
| 129 | 11.09 | O 86% | 0.45 | 0.53 | 0.38 | 0.46 |
| 130 | 11.15 | O 88% | 0.59 | 0.59 | 0.36 | 0.51 |
| 131 | 11.16 | O 90% | 0.61 | 0.58 | 0.19 | 0.46 |
| 132 | 11.35 | O 82% | 0.55 | 0.51 | 0.20 | 0.42 |
| 133 | 14.56 | O 58% | 0.64 | 0.44 | 0.43 | 0.50 |
| 134 | 14.85 | O 57% | 0.57 | 0.55 | 0.45 | 0.52 |
| 135 | 14.94 | O 57% | 0.72 | 0.47 | 0.47 | 0.55 |
| 136 | 15.24 | O 58% | 0.74 | 0.46 | 0.53 | 0.58 |
| 137 | 15.56 | O 56% | 0.59 | 0.51 | 0.53 | 0.54 |
| 138 | 15.79 | V 51% | 0.63 | 0.41 | 0.50 | 0.51 |
| 139 | 15.83 | O 52% | 0.58 | 0.46 | 0.55 | 0.53 |
| 140 | 15.99 | O 54% | 0.57 | 0.39 | 0.69 | 0.55 |
| 141 | 16.34 | V 58% | 0.51 | 0.16 | 0.63 | 0.43 |
| 142 | 16.42 | V 55% | 0.56 | 0.30 | 0.59 | 0.48 |
| 143 | 16.50 | V 58% | 0.38 | 0.33 | 0.67 | 0.46 |
| 144 | 16.83 | V 63% | 0.48 | 0.32 | 0.60 | 0.47 |
| 145 | 19.26 | O 81% | 0.65 | 0.43 | 0.61 | 0.56 |
| 146 | 19.32 | O 81% | 0.72 | 0.42 | 0.63 | 0.59 |
| 147 | 21.94 | O 79% | 0.38 | 0.07 | 0.33 | 0.26 |
| 148 | 22.01 | O 79% | 0.42 | 0.17 | 0.40 | 0.33 |
| 149 | 22.61 | O 76% | 0.45 | 0.23 | 0.32 | 0.33 |
| 150 | 22.65 | O 77% | 0.41 | 0.23 | 0.19 | 0.28 |
| 151 | 24.30 | O 76% | 0.30 | 0.12 | 0.28 | 0.24 |
| 152 | 24.61 | O 78% | 0.40 | 0.15 | 0.22 | 0.26 |
| 153 | 24.79 | O 77% | 0.37 | 0.18 | 0.22 | 0.26 |
| 154 | 25.03 | O 76% | 0.35 | 0.12 | 0.39 | 0.29 |
| 155 | 25.09 | O 77% | 0.41 | 0.11 | 0.39 | 0.30 |
| 156 | 25.20 | O 75% | 0.36 | 0.19 | 0.41 | 0.32 |
| 157 | 27.03 | O 69% | 0.25 | 0.20 | 0.28 | 0.24 |
| 158 | 27.21 | O 70% | 0.23 | 0.15 | 0.24 | 0.21 |
| 159 | 27.36 | O 76% | 0.31 | 0.24 | 0.21 | 0.25 |
| 160 | 27.37 | O 88% | 0.25 | 0.21 | 0.24 | 0.23 |
| 161 | 27.56 | O 67% | 0.20 | 0.21 | 0.23 | 0.21 |
| 162 | 27.66 | O 88% | 0.20 | 0.19 | 0.15 | 0.18 |
| 163 | 27.72 | O 68% | 0.25 | 0.26 | 0.13 | 0.21 |
| 164 | 27.82 | O 74% | 0.22 | 0.17 | 0.17 | 0.19 |
| 165 | 27.91 | O 74% | 0.27 | 0.27 | 0.22 | 0.25 |
| 166 | 27.93 | O 80% | 0.23 | 0.22 | 0.10 | 0.19 |
| 167 | 28.07 | O 82% | 0.24 | 0.22 | 0.24 | 0.23 |
| 168 | 28.11 | O 73% | 0.21 | 0.23 | 0.16 | 0.20 |
| 169 | 28.14 | O 88% | 0.21 | 0.23 | 0.14 | 0.19 |
| 170 | 28.32 | O 81% | 0.19 | 0.18 | 0.14 | 0.17 |
| 171 | 28.41 | O 73% | 0.13 | 0.13 | 0.10 | 0.12 |
| 172 | 28.48 | O 71% | 0.17 | 0.16 | 0.16 | 0.17 |
| 173 | 28.64 | O 81% | 0.22 | 0.22 | 0.10 | 0.18 |
| 174 | 28.67 | O 81% | 0.16 | 0.21 | 0.18 | 0.18 |
| 175 | 28.72 | O 73% | 0.20 | 0.17 | 0.15 | 0.17 |
| 176 | 28.95 | O 79% | 0.16 | 0.21 | 0.15 | 0.18 |
| 177 | 28.96 | O 79% | 0.21 | 0.22 | 0.15 | 0.19 |
| 178 | 29.01 | O 78% | 0.20 | 0.20 | 0.16 | 0.19 |
| 179 | 29.52 | O 69% | 0.20 | 0.23 | 0.13 | 0.19 |
| 180 | 29.56 | O 69% | 0.20 | 0.19 | 0.12 | 0.17 |

Over the whole mesh, with the branches numbered by frequency at each wave vector:

| Branch | Range (THz) | Mean γ | Its standard deviation | Heat capacity at 300 K (k) | Mostly |
| --- | --- | --- | --- | --- | --- |
| 1 | 0.36i to 0.95 | −1.07 | 2.52 | 0.980 | O 27% |
| 2 | 0.11i to 1.01 | −1.06 | 1.43 | 0.989 | O 27% |
| 3 | 0.28 to 1.11 | −1.04 | 1.47 | 0.998 | O 27% |
| 4 | 0.82 to 1.18 | −0.77 | 1.30 | 0.998 | O 27% |
| 5 | 1.01 to 1.22 | −0.40 | 0.93 | 0.997 | O 26% |
| 6 | 1.08 to 1.34 | −0.16 | 0.77 | 0.997 | Ag 28% |
| 7 | 1.18 to 1.41 | 0.04 | 0.87 | 0.997 | Ag 33% |
| 8 | 1.26 to 1.43 | 0.24 | 0.73 | 0.996 | Ag 40% |
| 9 | 1.34 to 1.52 | 0.35 | 0.53 | 0.996 | Ag 39% |
| 10 | 1.39 to 1.65 | 0.60 | 0.59 | 0.995 | Ag 36% |
| 11 | 1.48 to 1.66 | 0.78 | 0.70 | 0.995 | Ag 33% |
| 12 | 1.55 to 1.72 | 0.82 | 0.59 | 0.994 | Ag 32% |
| 13 | 1.63 to 1.78 | 0.88 | 0.39 | 0.994 | Ag 32% |
| 14 | 1.69 to 1.85 | 1.12 | 0.38 | 0.993 | Ag 36% |
| 15 | 1.74 to 1.92 | 1.12 | 0.35 | 0.993 | Ag 36% |
| 16 | 1.79 to 1.94 | 1.00 | 0.33 | 0.993 | Ag 36% |
| 17 | 1.86 to 1.98 | 1.14 | 0.37 | 0.992 | Ag 35% |
| 18 | 1.91 to 2.04 | 1.24 | 0.31 | 0.992 | Ag 35% |
| 19 | 1.97 to 2.10 | 1.28 | 0.33 | 0.991 | Ag 32% |
| 20 | 2.03 to 2.15 | 1.37 | 0.33 | 0.991 | Ag 34% |
| 21 | 2.07 to 2.18 | 1.44 | 0.36 | 0.990 | Ag 33% |
| 22 | 2.09 to 2.22 | 1.37 | 0.31 | 0.990 | Ag 31% |
| 23 | 2.16 to 2.26 | 1.41 | 0.29 | 0.990 | O 29% |
| 24 | 2.18 to 2.29 | 1.46 | 0.29 | 0.989 | O 29% |
| 25 | 2.25 to 2.35 | 1.50 | 0.29 | 0.989 | O 30% |
| 26 | 2.28 to 2.39 | 1.54 | 0.29 | 0.988 | O 31% |
| 27 | 2.35 to 2.44 | 1.53 | 0.25 | 0.988 | O 31% |
| 28 | 2.38 to 2.49 | 1.58 | 0.21 | 0.987 | O 31% |
| 29 | 2.43 to 2.54 | 1.66 | 0.24 | 0.987 | O 31% |
| 30 | 2.48 to 2.58 | 1.66 | 0.21 | 0.986 | O 29% |
| 31 | 2.51 to 2.63 | 1.73 | 0.23 | 0.986 | O 29% |
| 32 | 2.56 to 2.69 | 1.75 | 0.19 | 0.985 | O 29% |
| 33 | 2.60 to 2.73 | 1.76 | 0.20 | 0.985 | O 29% |
| 34 | 2.67 to 2.77 | 1.81 | 0.19 | 0.984 | O 30% |
| 35 | 2.71 to 2.83 | 1.75 | 0.20 | 0.984 | O 29% |
| 36 | 2.76 to 2.89 | 1.82 | 0.18 | 0.983 | O 30% |
| 37 | 2.81 to 2.95 | 1.84 | 0.20 | 0.982 | O 30% |
| 38 | 2.89 to 2.99 | 1.83 | 0.24 | 0.982 | O 32% |
| 39 | 2.94 to 3.06 | 1.88 | 0.21 | 0.981 | O 32% |
| 40 | 2.98 to 3.14 | 1.88 | 0.16 | 0.980 | O 33% |
| 41 | 3.05 to 3.17 | 1.93 | 0.15 | 0.980 | O 32% |
| 42 | 3.11 to 3.23 | 1.95 | 0.21 | 0.979 | O 33% |
| 43 | 3.16 to 3.29 | 2.03 | 0.16 | 0.978 | O 32% |
| 44 | 3.24 to 3.36 | 2.04 | 0.15 | 0.977 | O 31% |
| 45 | 3.30 to 3.42 | 2.07 | 0.14 | 0.976 | O 32% |
| 46 | 3.36 to 3.48 | 2.10 | 0.13 | 0.975 | O 35% |
| 47 | 3.43 to 3.53 | 2.17 | 0.12 | 0.975 | O 38% |
| 48 | 3.49 to 3.61 | 2.16 | 0.15 | 0.974 | O 40% |
| 49 | 3.53 to 3.66 | 2.17 | 0.17 | 0.973 | O 41% |
| 50 | 3.59 to 3.74 | 2.13 | 0.20 | 0.972 | O 47% |
| 51 | 3.65 to 3.80 | 2.14 | 0.17 | 0.971 | O 48% |
| 52 | 3.70 to 3.86 | 2.13 | 0.18 | 0.970 | O 46% |
| 53 | 3.77 to 3.92 | 2.06 | 0.18 | 0.969 | O 48% |
| 54 | 3.81 to 3.99 | 2.07 | 0.17 | 0.968 | O 45% |
| 55 | 3.91 to 4.08 | 2.08 | 0.15 | 0.967 | O 44% |
| 56 | 4.00 to 4.16 | 2.06 | 0.17 | 0.965 | O 48% |
| 57 | 4.06 to 4.22 | 2.03 | 0.14 | 0.964 | O 48% |
| 58 | 4.12 to 4.30 | 2.06 | 0.16 | 0.963 | O 50% |
| 59 | 4.18 to 4.43 | 2.00 | 0.18 | 0.962 | O 53% |
| 60 | 4.22 to 4.48 | 2.00 | 0.17 | 0.961 | O 53% |
| 61 | 4.31 to 4.56 | 1.93 | 0.16 | 0.959 | O 55% |
| 62 | 4.38 to 4.66 | 1.96 | 0.17 | 0.958 | O 55% |
| 63 | 4.46 to 4.76 | 1.89 | 0.25 | 0.956 | O 59% |
| 64 | 4.53 to 4.83 | 1.88 | 0.25 | 0.954 | O 60% |
| 65 | 4.70 to 4.91 | 1.88 | 0.24 | 0.952 | O 59% |
| 66 | 4.81 to 5.01 | 1.88 | 0.18 | 0.950 | O 59% |
| 67 | 4.87 to 5.06 | 1.85 | 0.21 | 0.949 | O 58% |
| 68 | 4.96 to 5.14 | 1.77 | 0.16 | 0.947 | O 61% |
| 69 | 5.08 to 5.19 | 1.75 | 0.15 | 0.946 | O 65% |
| 70 | 5.13 to 5.25 | 1.72 | 0.15 | 0.944 | O 67% |
| 71 | 5.18 to 5.38 | 1.64 | 0.22 | 0.942 | O 64% |
| 72 | 5.26 to 5.48 | 1.62 | 0.18 | 0.941 | O 63% |
| 73 | 5.36 to 5.53 | 1.63 | 0.17 | 0.939 | O 61% |
| 74 | 5.43 to 5.61 | 1.72 | 0.13 | 0.937 | O 56% |
| 75 | 5.49 to 5.67 | 1.66 | 0.17 | 0.935 | O 56% |
| 76 | 5.62 to 5.75 | 1.70 | 0.20 | 0.934 | O 53% |
| 77 | 5.68 to 6.05 | 1.21 | 0.49 | 0.931 | O 61% |
| 78 | 5.78 to 6.14 | 0.96 | 0.33 | 0.927 | O 61% |
| 79 | 6.12 to 6.23 | 0.42 | 0.10 | 0.923 | O 84% |
| 80 | 6.17 to 6.27 | 0.37 | 0.10 | 0.921 | O 82% |
| 81 | 6.20 to 6.30 | 0.44 | 0.11 | 0.921 | O 81% |
| 82 | 6.29 to 6.45 | 0.38 | 0.09 | 0.918 | O 79% |
| 83 | 6.33 to 6.50 | 0.37 | 0.06 | 0.916 | O 82% |
| 84 | 6.40 to 6.57 | 0.41 | 0.05 | 0.915 | O 82% |
| 85 | 6.53 to 6.67 | 0.36 | 0.10 | 0.912 | O 75% |
| 86 | 6.60 to 6.70 | 0.37 | 0.07 | 0.911 | O 72% |
| 87 | 6.66 to 6.78 | 0.41 | 0.06 | 0.909 | O 73% |
| 88 | 6.69 to 6.81 | 0.43 | 0.07 | 0.908 | O 71% |
| 89 | 6.75 to 6.86 | 0.44 | 0.07 | 0.906 | O 70% |
| 90 | 6.81 to 6.90 | 0.46 | 0.07 | 0.905 | O 67% |
| 91 | 6.87 to 6.93 | 0.49 | 0.07 | 0.904 | O 68% |
| 92 | 6.91 to 7.00 | 0.48 | 0.05 | 0.903 | O 67% |
| 93 | 6.94 to 7.05 | 0.47 | 0.06 | 0.902 | O 67% |
| 94 | 6.99 to 7.08 | 0.51 | 0.06 | 0.901 | O 68% |
| 95 | 7.04 to 7.17 | 0.54 | 0.05 | 0.899 | O 68% |
| 96 | 7.11 to 7.31 | 0.54 | 0.10 | 0.896 | O 66% |
| 97 | 7.20 to 7.37 | 0.44 | 0.03 | 0.894 | O 79% |
| 98 | 7.32 to 7.48 | 0.44 | 0.04 | 0.891 | O 82% |
| 99 | 7.50 to 7.61 | 0.57 | 0.04 | 0.887 | O 81% |
| 100 | 7.58 to 7.68 | 0.58 | 0.04 | 0.885 | O 83% |
| 101 | 7.76 to 8.16 | 0.48 | 0.06 | 0.876 | O 88% |
| 102 | 7.99 to 8.37 | 0.58 | 0.09 | 0.870 | O 85% |
| 103 | 8.33 to 8.94 | 0.39 | 0.06 | 0.855 | O 85% |
| 104 | 8.48 to 9.14 | 0.41 | 0.06 | 0.849 | O 85% |
| 105 | 9.16 to 9.60 | 0.27 | 0.05 | 0.832 | O 89% |
| 106 | 9.32 to 9.70 | 0.24 | 0.08 | 0.827 | O 89% |
| 107 | 9.63 to 9.82 | 0.06 | 0.13 | 0.821 | O 88% |
| 108 | 9.65 to 9.86 | −0.04 | 0.11 | 0.819 | O 84% |
| 109 | 9.82 to 9.92 | −0.05 | 0.06 | 0.816 | O 83% |
| 110 | 9.89 to 9.98 | −0.02 | 0.06 | 0.814 | O 82% |
| 111 | 9.93 to 10.08 | −0.02 | 0.11 | 0.811 | O 82% |
| 112 | 9.99 to 10.15 | −0.04 | 0.08 | 0.809 | O 82% |
| 113 | 10.10 to 10.21 | −0.05 | 0.06 | 0.806 | O 80% |
| 114 | 10.16 to 10.28 | −0.04 | 0.06 | 0.804 | O 80% |
| 115 | 10.27 to 10.35 | 0.05 | 0.06 | 0.801 | O 82% |
| 116 | 10.32 to 10.39 | 0.04 | 0.04 | 0.800 | O 81% |
| 117 | 10.36 to 10.49 | 0.07 | 0.05 | 0.798 | O 82% |
| 118 | 10.39 to 10.52 | 0.10 | 0.04 | 0.797 | O 83% |
| 119 | 10.46 to 10.57 | 0.10 | 0.09 | 0.794 | O 84% |
| 120 | 10.49 to 10.63 | 0.11 | 0.10 | 0.793 | O 84% |
| 121 | 10.59 to 10.70 | 0.27 | 0.12 | 0.790 | O 88% |
| 122 | 10.65 to 10.83 | 0.36 | 0.09 | 0.787 | O 89% |
| 123 | 10.72 to 10.88 | 0.41 | 0.02 | 0.784 | O 90% |
| 124 | 10.82 to 10.92 | 0.44 | 0.02 | 0.782 | O 90% |
| 125 | 10.89 to 11.00 | 0.44 | 0.02 | 0.780 | O 90% |
| 126 | 10.93 to 11.04 | 0.45 | 0.02 | 0.778 | O 90% |
| 127 | 10.99 to 11.08 | 0.46 | 0.02 | 0.776 | O 89% |
| 128 | 11.05 to 11.17 | 0.46 | 0.02 | 0.774 | O 89% |
| 129 | 11.08 to 11.23 | 0.46 | 0.02 | 0.772 | O 88% |
| 130 | 11.15 to 11.28 | 0.50 | 0.02 | 0.770 | O 88% |
| 131 | 11.17 to 11.32 | 0.46 | 0.02 | 0.768 | O 87% |
| 132 | 11.29 to 11.43 | 0.47 | 0.02 | 0.765 | O 84% |
| 133 | 14.56 to 14.74 | 0.50 | 0.01 | 0.645 | O 57% |
| 134 | 14.81 to 14.89 | 0.54 | 0.01 | 0.638 | O 57% |
| 135 | 14.95 to 15.10 | 0.54 | 0.01 | 0.632 | O 58% |
| 136 | 15.22 to 15.31 | 0.61 | 0.01 | 0.623 | O 58% |
| 137 | 15.54 to 15.61 | 0.52 | 0.01 | 0.611 | O 56% |
| 138 | 15.59 to 15.78 | 0.52 | 0.01 | 0.606 | O 54% |
| 139 | 15.78 to 15.93 | 0.54 | 0.01 | 0.601 | O 53% |
| 140 | 15.96 to 16.03 | 0.54 | 0.01 | 0.595 | O 52% |
| 141 | 16.31 to 16.40 | 0.45 | 0.01 | 0.583 | V 57% |
| 142 | 16.42 to 16.49 | 0.45 | 0.01 | 0.578 | V 58% |
| 143 | 16.50 to 16.57 | 0.46 | 0.01 | 0.575 | V 60% |
| 144 | 16.75 to 16.83 | 0.48 | 0.01 | 0.566 | V 61% |
| 145 | 19.09 to 20.15 | 0.52 | 0.04 | 0.468 | O 81% |
| 146 | 19.26 to 21.10 | 0.50 | 0.06 | 0.455 | O 80% |
| 147 | 20.35 to 22.09 | 0.38 | 0.04 | 0.415 | O 79% |
| 148 | 20.85 to 23.35 | 0.32 | 0.04 | 0.386 | O 78% |
| 149 | 22.13 to 24.03 | 0.29 | 0.02 | 0.360 | O 77% |
| 150 | 22.72 to 24.12 | 0.26 | 0.01 | 0.345 | O 77% |
| 151 | 23.72 to 24.38 | 0.24 | 0.02 | 0.327 | O 76% |
| 152 | 24.02 to 24.71 | 0.25 | 0.01 | 0.320 | O 76% |
| 153 | 24.68 to 25.18 | 0.27 | 0.01 | 0.307 | O 76% |
| 154 | 24.87 to 25.40 | 0.29 | 0.02 | 0.301 | O 77% |
| 155 | 25.15 to 25.78 | 0.29 | 0.01 | 0.294 | O 77% |
| 156 | 25.24 to 26.07 | 0.30 | 0.01 | 0.287 | O 77% |
| 157 | 26.96 to 27.24 | 0.24 | 0.01 | 0.253 | O 71% |
| 158 | 27.02 to 27.30 | 0.24 | 0.01 | 0.251 | O 71% |
| 159 | 27.29 to 27.44 | 0.25 | 0.01 | 0.247 | O 79% |
| 160 | 27.36 to 27.55 | 0.24 | 0.01 | 0.245 | O 81% |
| 161 | 27.56 to 27.72 | 0.19 | 0.01 | 0.240 | O 79% |
| 162 | 27.66 to 27.78 | 0.19 | 0.02 | 0.239 | O 78% |
| 163 | 27.73 to 27.86 | 0.19 | 0.02 | 0.237 | O 77% |
| 164 | 27.78 to 27.92 | 0.19 | 0.02 | 0.236 | O 79% |
| 165 | 27.85 to 28.01 | 0.21 | 0.02 | 0.235 | O 74% |
| 166 | 27.90 to 28.09 | 0.21 | 0.02 | 0.233 | O 76% |
| 167 | 28.00 to 28.23 | 0.21 | 0.02 | 0.231 | O 78% |
| 168 | 28.08 to 28.27 | 0.22 | 0.02 | 0.229 | O 80% |
| 169 | 28.13 to 28.36 | 0.19 | 0.02 | 0.227 | O 80% |
| 170 | 28.28 to 28.47 | 0.19 | 0.02 | 0.225 | O 78% |
| 171 | 28.34 to 28.57 | 0.18 | 0.02 | 0.224 | O 77% |
| 172 | 28.47 to 28.65 | 0.18 | 0.02 | 0.221 | O 77% |
| 173 | 28.57 to 28.75 | 0.17 | 0.02 | 0.219 | O 76% |
| 174 | 28.64 to 28.81 | 0.16 | 0.01 | 0.217 | O 76% |
| 175 | 28.73 to 28.92 | 0.17 | 0.01 | 0.215 | O 77% |
| 176 | 28.82 to 28.99 | 0.18 | 0.01 | 0.214 | O 77% |
| 177 | 28.89 to 29.10 | 0.18 | 0.02 | 0.212 | O 77% |
| 178 | 29.01 to 29.38 | 0.18 | 0.01 | 0.209 | O 75% |
| 179 | 29.12 to 29.81 | 0.18 | 0.01 | 0.203 | O 71% |
| 180 | 29.50 to 30.23 | 0.18 | 0.01 | 0.193 | O 69% |

#### Expansion to first order

Warming at a fixed cell builds up a thermal pressure, positive in compression, whose slope with temperature is Σ c·γᵢ/V over the modes, where c is a mode's heat capacity. Letting the cell yield turns that into α = S·Σ c·γ/V. At 300 K, Cv = 2.3105 k per atom and V = 15.937 Å³ per atom, so Cv/V = 2.0016 MPa/K.

| Direction | γ, weighted by heat capacity | Thermal pressure's slope (MPa/K) | α (10⁻⁶/K) |
| --- | --- | --- | --- |
| xx | 0.710 | 1.420 | −4.02 |
| yy | 0.890 | 1.781 | 20.41 |
| zz | 1.231 | 2.464 | 30.05 |
| yz | −0.003 | −0.006 | 0.88 |
| xz | −0.037 | −0.074 | −8.14 |
| xy | −0.242 | −0.484 | −56.66 |

The first three add up to a volume coefficient of 46.4×10⁻⁶/K, and the shears are engineering strains. The tensor's principal values are −22.8, 29.5, 39.8×10⁻⁶/K. Zero-point motion alone swells the static cell by 0.73% in volume. The heat capacity at constant pressure adds T·V·α·C·α, which is 0.0460 k per atom at 300 K.

| T (K) | γ = αBV/Cv | α along a (10⁻⁶/K) | along b | along c | α volume | Volume over the static one (%) | Cp (J/(K mol of atoms)) |
| --- | --- | --- | --- | --- | --- | --- | --- |
| 30 | 0.801 | −2.21 | −5.01 | 2.59 | 5.96 | 0.738 | 2.910 |
| 40 | 1.034 | −2.85 | −6.19 | 5.48 | 11.64 | 0.747 | 4.404 |
| 50 | 1.150 | −3.25 | −6.90 | 8.08 | 16.98 | 0.761 | 5.787 |
| 75 | 1.215 | −3.85 | −7.86 | 12.96 | 27.00 | 0.817 | 8.730 |
| 100 | 1.180 | −4.25 | −8.40 | 16.16 | 33.13 | 0.893 | 11.048 |
| 125 | 1.134 | −4.48 | −8.69 | 18.28 | 37.02 | 0.981 | 12.877 |
| 150 | 1.093 | −4.56 | −8.81 | 19.71 | 39.66 | 1.077 | 14.345 |
| 200 | 1.028 | −4.44 | −8.74 | 21.40 | 43.01 | 1.285 | 16.585 |
| 250 | 0.981 | −4.16 | −8.49 | 22.31 | 45.06 | 1.505 | 18.266 |
| 300 | 0.945 | −3.86 | −8.20 | 22.85 | 46.44 | 1.734 | 19.592 |
| 350 | 0.918 | −3.59 | −7.93 | 23.20 | 47.43 | 1.969 | 20.655 |
| 400 | 0.898 | −3.35 | −7.70 | 23.44 | 48.16 | 2.208 | 21.513 |
| 450 | 0.882 | −3.16 | −7.51 | 23.61 | 48.71 | 2.450 | 22.211 |
| 500 | 0.870 | −3.00 | −7.35 | 23.74 | 49.14 | 2.695 | 22.785 |
| 600 | 0.852 | −2.77 | −7.12 | 23.92 | 49.74 | 3.189 | 23.665 |
| 700 | 0.841 | −2.60 | −6.96 | 24.03 | 50.13 | 3.689 | 24.307 |
| 800 | 0.833 | −2.49 | −6.84 | 24.11 | 50.40 | 4.192 | 24.799 |

Under 30 K the mesh is too coarse for the few modes that count. By 900 K the strain from warming has passed 1.7% in the mean or 3% in one direction, and a theory of first order gives no value.

#### The quasi-harmonic approximation over volume

At each of these volumes the cell's shape and the atoms were relaxed in the static potential, and the phonons were calculated again. Energies are in meV per atom, the static one being measured from the static minimum.

| Change (%) | Volume (Å³/atom) | Static energy | Static pressure (GPa) | Lowest mode (THz) | Mean (THz) | Phonons' free energy at 0 K | 300 K | 600 K | 900 K | In the fit |
| --- | --- | --- | --- | --- | --- | --- | --- | --- | --- | --- |
| −3.5 | 15.379 | 2.66 | 1.581 | 0.36i | 10.580 | 65.63 | 24.85 | −78.82 | −218.93 | yes |
| −2.0 | 15.619 | 0.84 | 0.864 | 0.35i | 10.501 | 65.15 | 23.74 | −80.86 | −221.93 | yes |
| −1.0 | 15.778 | 0.21 | 0.420 | 0.36i | 10.448 | 64.81 | 22.89 | −82.44 | −224.26 | yes |
| 0.0 | 15.937 | 0.00 | 0.000 | 0.36i | 10.401 | 64.52 | 22.26 | −83.59 | −225.95 | yes |
| 1.0 | 16.097 | 0.20 | −0.395 | 0.36i | 10.352 | 64.22 | 21.50 | −84.99 | −228.01 | yes |
| 2.0 | 16.256 | 0.78 | −0.766 | 0.36i | 10.304 | 63.92 | 20.73 | −86.42 | −230.14 | yes |
| 3.5 | 16.495 | 2.31 | −1.274 | 0.37i | 10.235 | 63.49 | 19.55 | −88.63 | −233.39 | yes |
| 5.0 | 16.734 | 4.55 | −1.724 | 0.38i | 10.168 | 63.08 | 18.28 | −91.02 | −236.93 | yes |
| 7.0 | 17.053 | 8.49 | −2.216 | 0.39i | 10.091 | 62.60 | 16.71 | −93.98 | −241.30 | yes |
| 9.5 | 17.451 | 14.50 | −2.531 | 0.41i | 10.033 | 62.24 | 15.21 | −96.86 | −245.57 | no |

Modes that are imaginary or under 0.1 THz are left out of the sums, and take their entropy with them. So the fit uses the longest run of volumes round the static one in which a real lowest mode keeps a third of its frequency, the share that is left out changes by under 0.05%, the cell relaxed, and the results lie on smooth curves.

The static energy is fitted by a third-order Birch–Murnaghan curve, which gives the calculated pressures within 0.04 GPa, and the phonons' free energy by a parabola, which misses it at 300 K by at most 0.099 meV per atom. Their sum F is least at the equilibrium volume. There B = V·∂²F/∂V², α = (∂s/∂V)/B with s the entropy, and Cp = Cv + T·V·B·α².

| T (K) | Volume (Å³/atom) | B (GPa) | α volume (10⁻⁶/K) | The same to first order | Cp (J/(K mol of atoms)) |
| --- | --- | --- | --- | --- | --- |
| 0 | 16.0560 | 39.7 | 0.0 | 0.0 | 0.000 |
| 50 | 16.0626 | 39.4 | 22.9 | 17.0 | 5.872 |
| 75 | 16.0744 | 39.0 | 34.1 | 27.0 | 8.809 |
| 100 | 16.0894 | 38.6 | 41.2 | 33.1 | 11.114 |
| 125 | 16.1070 | 38.1 | 46.0 | 37.0 | 12.934 |
| 150 | 16.1262 | 37.7 | 49.5 | 39.7 | 14.395 |
| 200 | 16.1685 | 36.8 | 54.7 | 43.0 | 16.630 |
| 250 | 16.2145 | 35.9 | 58.7 | 45.1 | 18.319 |
| 300 | 16.2635 | 34.9 | 62.2 | 46.4 | 19.661 |
| 350 | 16.3158 | 34.0 | 65.5 | 47.4 | 20.749 |
| 400 | 16.3706 | 33.0 | 68.7 | 48.2 | 21.642 |
| 450 | 16.4283 | 32.0 | 71.9 | 48.7 | 22.385 |
| 500 | 16.4885 | 31.0 | 75.3 | 49.1 | 23.016 |
| 600 | 16.6195 | 28.9 | 82.7 | 49.7 | 24.055 |
| 700 | 16.7642 | 26.7 | 91.3 | 50.1 | 24.931 |
| 800 | 16.9265 | 24.4 | 101.9 | 50.4 | 25.765 |

By 900 K the least free energy has left the volumes in the fit, and no value is given.

#### Error bars

The first-order calculation was repeated with a supercell of 1200 atoms, a mesh of 6×6×4 and strains of ±1.0%. Its lowest mode is 0.56i THz. At 300 K the two runs give the following.

| Run | α along a (10⁻⁶/K) | along b | along c | α volume | γ = αBV/Cv | Static B (GPa) | Cp (J/(K mol of atoms)) | Entropy (J/(K mol of atoms)) |
| --- | --- | --- | --- | --- | --- | --- | --- | --- |
| Main | −3.86 | −8.20 | 22.85 | 46.44 | 0.95 | 40.75 | 19.59 | 26.06 |
| Repeated | −4.14 | −6.48 | 20.46 | 50.53 | 1.03 | 40.77 | 19.64 | 26.03 |

The fit over volume was repeated without an outer volume.

| Fit | B (GPa) | α volume (10⁻⁶/K) |
| --- | --- | --- |
| All volumes | 34.93 | 62.20 |
| Without the smallest | 34.78 | 62.10 |
| Without the largest | 35.07 | 62.24 |

The potential was tested against r²SCAN+rVV10 in a cell of 60 atoms of ordering F1-3, at rest and with every atom moved at random by about 0.06 Å along each axis, one way and then the opposite way. The part of the forces that changes sign is harmonic, and the part that keeps its sign is anharmonic.

| Part | DFT's rms force (eV/Å) | The potential's over DFT's, by least squares | Rms miss |
| --- | --- | --- | --- |
| Harmonic | 1.9566 | 1.00 | 2% |
| Anharmonic | 0.5633 | 1.00 | 2% |

Scaling each set of constants to match DFT gives a further row. The expansion goes as the cubic constants over the square of the harmonic ones, γ as their plain ratio, B as the harmonic ones, and the entropy as −1.5R times their logarithm.

| Value | Source | Arithmetic | Change |
| --- | --- | --- | --- |
| Volume expansion, first order (10⁻⁶/K) | supercell, mesh and strain | 50.53 − 46.44 | 4.09 |
| Volume expansion, first order (10⁻⁶/K) | the two theories | 62.20 − 46.44 | 15.76 |
| Volume expansion, first order (10⁻⁶/K) | the potential against DFT | 46.44 × (1.00²/1.00 − 1) | 0.00 |
| Volume expansion, quasi-harmonic over volume (10⁻⁶/K) | the two theories | 46.44 − 62.20 | −15.76 |
| Volume expansion, quasi-harmonic over volume (10⁻⁶/K) | the fit's range | 62.10 − 62.20 | −0.10 |
| Volume expansion, quasi-harmonic over volume (10⁻⁶/K) | the potential against DFT | 62.20 × (1.00²/1.00 − 1) | 0.00 |
| Grüneisen parameter, αBV/Cv | supercell, mesh and strain | 1.03 − 0.95 | 0.08 |
| Grüneisen parameter, αBV/Cv | the two theories | 15.76 × 0.0204, which is BV/Cv in 10⁶ K | 0.32 |
| Grüneisen parameter, αBV/Cv | the potential against DFT | 0.95 × (1.00/1.00 − 1) | 0.00 |
| Cp (J/(K mol of atoms)) | supercell, mesh and strain | 19.64 − 19.59 | 0.05 |
| Cp (J/(K mol of atoms)) | the expansion's bar | 2 × 16.28/92.13 × 0.38, which is Cp − Cv; 92.13 is the sum of the principal expansions without their signs | 0.13 |
| Vibrational entropy (J/(K mol of atoms)) | supercell, mesh and strain | 26.03 − 26.06 | −0.03 |
| Vibrational entropy (J/(K mol of atoms)) | the potential against DFT | 1.5R × ln 1.00 | 0.00 |
| Static bulk modulus (GPa) | supercell, mesh and strain | 40.77 − 40.75 | 0.02 |
| Static bulk modulus (GPa) | the potential against DFT | 40.75 × (1/1.00 − 1) | 0.00 |
| Bulk modulus, quasi-harmonic over volume (GPa) | the fit's range | 34.78 − 34.93 | −0.15 |
| Bulk modulus, quasi-harmonic over volume (GPa) | the potential against DFT | 34.93 × (1/1.00 − 1) | 0.00 |

A value's bar is the root of the sum of the squares of its changes, and at least one in the last place that is printed.

### Ordering F1-11

The ordering (C2, 60 atoms) was taken from DFT and relaxed again in the learned potential, since phonons need a structure at rest in the forces that are used. Its volume went from 15.653 to 15.951 Å³ per atom, a change of 1.9%, and the furthest that an atom moved within the cell was 0.070 Å. The conventional cell is then a = 17.268, b = 10.470 and c = 11.170 Å, with α = 90.0°, β = 108.6° and γ = 90.0°.

The force constants come from moving each of the 60 atoms of the primitive cell by ±0.02 Å along three axes, in a supercell of 2700 atoms whose shortest repeat is 37.6 Å. On a mesh of 6×6×6 wave vectors, which avoids Γ, the frequencies reach 30.34 THz and average 10.40 THz. The lowest is 0.18 THz, so none is imaginary.

The mesh's modes are spread as follows, per atom of the crystal. Each mode is divided among the elements by their shares of its kinetic energy.

| Frequency (THz) | All | O | K | V | Rb | Ag |
| --- | --- | --- | --- | --- | --- | --- |
| 0.00 to 1.01 | 0.0548 | 0.0150 | 0.0031 | 0.0107 | 0.0133 | 0.0127 |
| 1.01 to 2.02 | 0.2606 | 0.0676 | 0.0150 | 0.0452 | 0.0458 | 0.0871 |
| 2.02 to 3.03 | 0.3381 | 0.1001 | 0.0341 | 0.0611 | 0.0765 | 0.0663 |
| 3.03 to 4.05 | 0.2682 | 0.1044 | 0.0563 | 0.0407 | 0.0470 | 0.0198 |
| 4.05 to 5.06 | 0.2008 | 0.1121 | 0.0371 | 0.0303 | 0.0123 | 0.0089 |
| 5.06 to 6.07 | 0.1750 | 0.1076 | 0.0372 | 0.0235 | 0.0034 | 0.0033 |
| 6.07 to 7.08 | 0.2711 | 0.1978 | 0.0115 | 0.0596 | 0.0012 | 0.0010 |
| 7.08 to 8.09 | 0.1201 | 0.0956 | 0.0038 | 0.0199 | 0.0003 | 0.0004 |
| 8.09 to 9.10 | 0.0423 | 0.0361 | 0.0005 | 0.0057 | 0.0000 | 0.0001 |
| 9.10 to 10.11 | 0.1389 | 0.1178 | 0.0003 | 0.0207 | 0.0000 | 0.0001 |
| 10.11 to 11.12 | 0.2537 | 0.2180 | 0.0005 | 0.0349 | 0.0001 | 0.0001 |
| 11.12 to 12.14 | 0.0764 | 0.0661 | 0.0003 | 0.0098 | 0.0000 | 0.0001 |
| 14.16 to 15.17 | 0.0667 | 0.0371 | 0.0001 | 0.0295 | 0.0000 | 0.0000 |
| 15.17 to 16.18 | 0.0562 | 0.0319 | 0.0000 | 0.0242 | 0.0000 | 0.0000 |
| 16.18 to 17.19 | 0.0772 | 0.0325 | 0.0000 | 0.0447 | 0.0000 | 0.0000 |
| 18.20 to 19.22 | 0.0003 | 0.0002 | 0.0000 | 0.0001 | 0.0000 | 0.0000 |
| 19.22 to 20.23 | 0.0273 | 0.0220 | 0.0000 | 0.0053 | 0.0000 | 0.0000 |
| 20.23 to 21.24 | 0.0170 | 0.0135 | 0.0000 | 0.0035 | 0.0000 | 0.0000 |
| 21.24 to 22.25 | 0.0164 | 0.0128 | 0.0000 | 0.0035 | 0.0000 | 0.0000 |
| 22.25 to 23.26 | 0.0227 | 0.0175 | 0.0000 | 0.0051 | 0.0000 | 0.0000 |
| 23.26 to 24.27 | 0.0309 | 0.0236 | 0.0000 | 0.0072 | 0.0000 | 0.0000 |
| 24.27 to 25.28 | 0.0605 | 0.0461 | 0.0000 | 0.0143 | 0.0000 | 0.0000 |
| 25.28 to 26.29 | 0.0250 | 0.0192 | 0.0000 | 0.0058 | 0.0000 | 0.0000 |
| 26.29 to 27.31 | 0.0323 | 0.0239 | 0.0000 | 0.0084 | 0.0000 | 0.0000 |
| 27.31 to 28.32 | 0.1875 | 0.1458 | 0.0000 | 0.0416 | 0.0000 | 0.0000 |
| 28.32 to 29.33 | 0.1480 | 0.1131 | 0.0000 | 0.0349 | 0.0000 | 0.0000 |
| 29.33 to 30.34 | 0.0323 | 0.0226 | 0.0000 | 0.0096 | 0.0000 | 0.0000 |

#### Heat capacity and entropy

With x = hν/kT, a mode adds k·x²eˣ/(eˣ − 1)² to the heat capacity, k[x/(eˣ − 1) − ln(1 − e⁻ˣ)] to the entropy, and hν/2 + kT ln(1 − e⁻ˣ) to the free energy. These are averaged over the mesh, and given per atom. The mean square frequency is 189.17 THz², which corresponds to a Debye temperature of (h/k)·√(5⟨ν²⟩/3) = 852 K.

| T (K) | Free energy (meV) | Energy (meV) | Entropy (k) | Cv (k) | Cv (J/(g K)) |
| --- | --- | --- | --- | --- | --- |
| 0 | 64.53 | 64.53 | 0.0000 | 0.0000 | 0.0000 |
| 30 | 64.40 | 64.84 | 0.1727 | 0.3525 | 0.0831 |
| 40 | 64.19 | 65.22 | 0.2989 | 0.5310 | 0.1251 |
| 50 | 63.88 | 65.75 | 0.4353 | 0.6957 | 0.1639 |
| 75 | 62.56 | 67.64 | 0.7863 | 1.0449 | 0.2462 |
| 100 | 60.50 | 70.20 | 1.1260 | 1.3192 | 0.3109 |
| 125 | 57.73 | 73.29 | 1.4445 | 1.5348 | 0.3617 |
| 150 | 54.29 | 76.78 | 1.7401 | 1.7069 | 0.4022 |
| 200 | 45.63 | 84.73 | 2.2689 | 1.9673 | 0.4636 |
| 250 | 34.84 | 93.64 | 2.7296 | 2.1604 | 0.5091 |
| 300 | 22.18 | 103.29 | 3.1373 | 2.3107 | 0.5445 |
| 350 | 7.86 | 113.51 | 3.5028 | 2.4294 | 0.5725 |
| 400 | −7.95 | 124.19 | 3.8336 | 2.5234 | 0.5946 |
| 450 | −25.13 | 135.23 | 4.1353 | 2.5982 | 0.6123 |
| 500 | −43.55 | 146.55 | 4.4122 | 2.6581 | 0.6264 |
| 600 | −83.75 | 169.86 | 4.9052 | 2.7459 | 0.6471 |
| 700 | −127.91 | 193.80 | 5.3332 | 2.8050 | 0.6610 |
| 800 | −175.52 | 218.16 | 5.7106 | 2.8463 | 0.6707 |
| 900 | −226.21 | 242.82 | 6.0476 | 2.8760 | 0.6777 |
| 1000 | −279.66 | 267.70 | 6.3518 | 2.8981 | 0.6829 |

#### Stiffness

The cell was strained by ±0.6% in each of the six Voigt directions, with shears as engineering strains, and its atoms were relaxed each time. x, y and z are the Cartesian axes in which the conventional cell's unit vectors are a = (1.000, 0.000, 0.001), b = (0.000, 1.000, 0.000), c = (−0.319, 0.000, 0.948). Stresses are in GPa, and positive in tension.

| Strain | xx | yy | zz | yz | xz | xy | Energy (meV/atom) | Largest shift (Å) |
| --- | --- | --- | --- | --- | --- | --- | --- | --- |
| +xx | 0.338 | 0.179 | 0.220 | 0.000 | 0.029 | 0.000 | 0.103 | 0.012 |
| −xx | −0.347 | −0.187 | −0.225 | 0.000 | −0.028 | 0.000 | 0.104 | 0.018 |
| +yy | 0.179 | 0.297 | 0.164 | 0.000 | −0.043 | 0.000 | 0.091 | 0.019 |
| −yy | −0.187 | −0.307 | −0.167 | 0.000 | 0.047 | 0.000 | 0.093 | 0.024 |
| +zz | 0.222 | 0.164 | 0.454 | 0.000 | 0.068 | 0.000 | 0.139 | 0.015 |
| −zz | −0.223 | −0.167 | −0.483 | 0.000 | −0.075 | 0.000 | 0.144 | 0.015 |
| +yz | 0.001 | 0.000 | 0.000 | 0.083 | 0.000 | −0.029 | 0.027 | 0.014 |
| −yz | 0.001 | 0.000 | 0.000 | −0.084 | 0.000 | 0.029 | 0.027 | 0.014 |
| +xz | 0.031 | −0.045 | 0.073 | 0.000 | 0.147 | 0.000 | 0.044 | 0.010 |
| −xz | −0.028 | 0.045 | −0.070 | 0.000 | −0.147 | 0.000 | 0.046 | 0.007 |
| +xy | −0.001 | −0.002 | 0.000 | −0.029 | −0.001 | 0.127 | 0.038 | 0.026 |
| −xy | −0.001 | −0.002 | 0.000 | 0.029 | −0.001 | −0.127 | 0.038 | 0.026 |

Each column of the stiffness is the difference between two such stresses over 0.012. So C₁₁ = (0.338 − (−0.347))/0.012 = 57.1 GPa. Making the matrix symmetric and giving it the relaxed structure's symmetry changes no entry by more than 0.1 GPa.

| C (GPa) | xx | yy | zz | yz | xz | xy |
| --- | --- | --- | --- | --- | --- | --- |
| xx | 57.1 | 30.5 | 37.1 | 0.0 | 4.9 | 0.0 |
| yy | 30.5 | 50.3 | 27.6 | 0.0 | −7.5 | 0.0 |
| zz | 37.1 | 27.6 | 78.1 | 0.0 | 11.9 | 0.0 |
| yz | 0.0 | 0.0 | 0.0 | 13.9 | 0.0 | −4.8 |
| xz | 4.9 | −7.5 | 11.9 | 0.0 | 24.5 | 0.0 |
| xy | 0.0 | 0.0 | 0.0 | −4.8 | 0.0 | 21.2 |

Its least eigenvalue is 11.5 GPa, so it resists every strain. Its inverse is the compliance S, and one over the sum of S's upper left nine entries is the static bulk modulus under even pressure, 39.9 GPa.

#### Grüneisen parameters

The force constants were calculated again in each of the twelve strained cells. A mode with eigenvector e and angular frequency ω then has γᵢ = −⟨e|∂D/∂εᵢ|e⟩/(2ω²) = −∂ln ω/∂εᵢ, where D is the dynamical matrix, and its volume parameter is the mean of γ along x, y and z. The optical modes at Γ are these. Each tensor is given the relaxed structure's symmetry, since a supercell can have less. Modes within 0.005 THz share their mean. No separate long-range electric term is added to the phonons, so the splitting of longitudinal from transverse optical modes is missing at Γ and rough near it.

| Mode | THz | Mostly | γ xx | γ yy | γ zz | γ volume |
| --- | --- | --- | --- | --- | --- | --- |
| 4 | 0.85 | Rb 31% | −5.48 | −5.08 | −8.43 | −6.33 |
| 5 | 1.00 | Rb 40% | −2.41 | −2.15 | −3.51 | −2.69 |
| 6 | 1.05 | O 37% | −6.09 | −7.32 | −9.91 | −7.77 |
| 7 | 1.17 | Rb 47% | −1.13 | −0.90 | −0.45 | −0.83 |
| 8 | 1.39 | Ag 52% | −0.31 | 1.99 | 0.27 | 0.65 |
| 9 | 1.46 | Ag 51% | 0.45 | 1.13 | −0.65 | 0.31 |
| 10 | 1.47 | Ag 64% | 2.76 | 5.13 | 2.24 | 3.38 |
| 11 | 1.54 | Ag 50% | −0.26 | 2.24 | 2.53 | 1.50 |
| 12 | 1.60 | Ag 49% | −0.29 | 2.32 | 0.48 | 0.84 |
| 13 | 1.80 | Ag 37% | 1.04 | 0.34 | 0.81 | 0.73 |
| 14 | 1.82 | Ag 48% | 1.86 | 3.31 | 2.60 | 2.59 |
| 15 | 1.85 | Ag 40% | −0.04 | 1.79 | 3.65 | 1.80 |
| 16 | 1.86 | Ag 32% | 0.88 | 1.28 | 1.42 | 1.19 |
| 17 | 1.94 | O 37% | 2.47 | 3.93 | 3.39 | 3.26 |
| 18 | 1.94 | O 31% | 1.83 | 1.91 | 1.24 | 1.66 |
| 19 | 2.06 | Ag 43% | 0.48 | 1.29 | 2.69 | 1.49 |
| 20 | 2.06 | O 41% | 0.98 | 1.39 | 0.64 | 1.01 |
| 21 | 2.15 | Rb 33% | 2.14 | 2.40 | −0.15 | 1.46 |
| 22 | 2.19 | O 32% | 0.45 | 1.17 | 1.14 | 0.92 |
| 23 | 2.21 | O 34% | 1.92 | 1.26 | 1.12 | 1.43 |
| 24 | 2.29 | Ag 37% | 1.30 | 2.79 | 2.76 | 2.29 |
| 25 | 2.33 | O 37% | 0.92 | 1.42 | 2.29 | 1.54 |
| 26 | 2.34 | O 34% | 0.64 | 1.49 | 1.84 | 1.32 |
| 27 | 2.43 | Ag 41% | 0.82 | 1.78 | 2.40 | 1.67 |
| 28 | 2.47 | Ag 32% | 0.36 | 1.30 | 1.65 | 1.10 |
| 29 | 2.47 | O 30% | 0.36 | 1.30 | 1.65 | 1.10 |
| 30 | 2.55 | O 32% | 0.77 | 1.55 | 2.23 | 1.52 |
| 31 | 2.55 | O 32% | 0.77 | 1.55 | 2.23 | 1.52 |
| 32 | 2.63 | O 42% | 0.68 | 2.28 | 1.98 | 1.65 |
| 33 | 2.64 | O 41% | 1.58 | 2.06 | 0.97 | 1.54 |
| 34 | 2.75 | Rb 60% | 1.30 | 1.64 | 3.12 | 2.02 |
| 35 | 2.87 | Rb 48% | 1.36 | 2.82 | 3.90 | 2.69 |
| 36 | 2.91 | O 36% | 2.61 | 2.41 | 1.14 | 2.05 |
| 37 | 2.92 | Rb 46% | 1.34 | 2.13 | 1.51 | 1.66 |
| 38 | 2.96 | O 31% | 0.98 | 1.84 | 2.82 | 1.88 |
| 39 | 3.00 | O 31% | 1.54 | 1.95 | 2.50 | 1.99 |
| 40 | 3.03 | Rb 31% | 1.51 | 2.17 | 2.73 | 2.14 |
| 41 | 3.16 | O 37% | 0.61 | 1.34 | 3.32 | 1.76 |
| 42 | 3.20 | Rb 41% | 1.54 | 2.20 | 5.56 | 3.10 |
| 43 | 3.23 | O 36% | 1.67 | 2.16 | 2.37 | 2.07 |
| 44 | 3.27 | O 35% | 2.15 | 2.87 | 2.82 | 2.61 |
| 45 | 3.28 | O 29% | 2.15 | 2.87 | 2.82 | 2.61 |
| 46 | 3.30 | Rb 40% | 1.31 | 1.99 | 2.49 | 1.93 |
| 47 | 3.43 | K 46% | 1.89 | 2.94 | 3.44 | 2.76 |
| 48 | 3.52 | O 49% | 0.93 | 2.15 | 2.33 | 1.81 |
| 49 | 3.56 | O 37% | 0.98 | 2.39 | 2.71 | 2.02 |
| 50 | 3.59 | O 69% | 0.95 | 2.60 | 2.46 | 2.00 |
| 51 | 3.61 | O 53% | 1.86 | 2.03 | 2.38 | 2.09 |
| 52 | 3.74 | O 52% | 0.97 | 1.77 | 3.96 | 2.23 |
| 53 | 3.79 | O 38% | 1.31 | 1.68 | 2.34 | 1.77 |
| 54 | 3.86 | O 37% | 1.30 | 2.64 | 2.06 | 2.00 |
| 55 | 3.99 | K 48% | 0.61 | 3.11 | 3.47 | 2.40 |
| 56 | 4.07 | O 37% | 1.29 | 2.88 | 2.16 | 2.11 |
| 57 | 4.09 | O 52% | 0.61 | 1.21 | 4.04 | 1.96 |
| 58 | 4.23 | O 53% | 1.85 | 2.85 | 2.42 | 2.38 |
| 59 | 4.23 | O 49% | 1.85 | 2.85 | 2.42 | 2.38 |
| 60 | 4.32 | O 59% | 1.14 | 2.33 | 2.33 | 1.93 |
| 61 | 4.46 | O 55% | 1.37 | 2.03 | 1.96 | 1.79 |
| 62 | 4.54 | O 42% | 2.04 | 2.81 | 1.46 | 2.10 |
| 63 | 4.68 | O 67% | 1.50 | 2.26 | 2.09 | 1.95 |
| 64 | 4.80 | O 50% | 1.63 | 2.14 | 1.71 | 1.83 |
| 65 | 4.94 | O 70% | 0.65 | 1.12 | 1.66 | 1.14 |
| 66 | 5.00 | O 73% | 1.00 | 1.62 | 1.14 | 1.25 |
| 67 | 5.05 | O 63% | 1.29 | 2.18 | 1.79 | 1.75 |
| 68 | 5.08 | O 74% | 1.08 | 1.67 | 1.28 | 1.34 |
| 69 | 5.08 | O 67% | 1.08 | 1.67 | 1.28 | 1.34 |
| 70 | 5.22 | O 71% | 1.20 | 2.18 | 1.68 | 1.69 |
| 71 | 5.23 | O 67% | 1.20 | 2.18 | 1.68 | 1.69 |
| 72 | 5.30 | O 54% | 0.86 | 1.64 | 1.56 | 1.35 |
| 73 | 5.34 | O 71% | 1.76 | 2.25 | 0.95 | 1.65 |
| 74 | 5.38 | O 60% | 1.09 | 1.97 | 2.36 | 1.81 |
| 75 | 5.59 | K 49% | 1.81 | 2.24 | 1.06 | 1.70 |
| 76 | 5.71 | O 60% | 0.89 | 1.43 | 1.55 | 1.29 |
| 77 | 5.82 | O 52% | 0.71 | 1.48 | 2.06 | 1.42 |
| 78 | 5.93 | O 75% | 0.73 | 1.18 | 1.04 | 0.98 |
| 79 | 6.22 | O 83% | 0.03 | 0.46 | 0.63 | 0.37 |
| 80 | 6.23 | O 84% | 0.07 | 0.28 | 0.75 | 0.36 |
| 81 | 6.26 | O 78% | 0.41 | 1.02 | 0.94 | 0.79 |
| 82 | 6.43 | O 80% | −0.29 | 0.12 | 0.61 | 0.15 |
| 83 | 6.51 | O 66% | 0.20 | 0.50 | 0.63 | 0.45 |
| 84 | 6.54 | O 77% | 0.09 | 0.50 | 0.72 | 0.44 |
| 85 | 6.58 | O 83% | −0.01 | 0.40 | 1.01 | 0.47 |
| 86 | 6.60 | O 77% | 0.05 | 0.46 | 0.94 | 0.48 |
| 87 | 6.71 | O 55% | 0.37 | 0.47 | 0.25 | 0.36 |
| 88 | 6.75 | O 69% | 0.44 | 0.58 | 0.65 | 0.56 |
| 89 | 6.83 | O 75% | 0.31 | 0.60 | 0.70 | 0.54 |
| 90 | 6.87 | O 69% | 0.38 | 0.62 | 0.79 | 0.60 |
| 91 | 6.87 | O 71% | 0.38 | 0.62 | 0.79 | 0.60 |
| 92 | 6.97 | O 62% | 0.67 | 0.96 | 0.61 | 0.75 |
| 93 | 7.00 | O 74% | 0.27 | 0.69 | 1.09 | 0.68 |
| 94 | 7.04 | O 69% | 0.38 | 0.35 | 0.64 | 0.46 |
| 95 | 7.13 | O 69% | 0.37 | 0.47 | 0.92 | 0.59 |
| 96 | 7.33 | O 56% | 0.62 | 0.48 | 0.17 | 0.42 |
| 97 | 7.37 | O 69% | 0.20 | 0.27 | 0.55 | 0.34 |
| 98 | 7.55 | O 88% | −0.46 | 0.01 | 2.02 | 0.52 |
| 99 | 7.65 | O 89% | −0.08 | 0.34 | 1.31 | 0.52 |
| 100 | 7.70 | O 90% | −0.18 | 0.40 | 1.44 | 0.55 |
| 101 | 7.90 | O 86% | −0.22 | 0.23 | 1.81 | 0.61 |
| 102 | 8.01 | O 84% | −0.24 | 0.21 | 1.81 | 0.60 |
| 103 | 9.04 | O 86% | 0.23 | 0.29 | 0.43 | 0.32 |
| 104 | 9.10 | O 86% | 0.25 | 0.28 | 0.48 | 0.33 |
| 105 | 9.25 | O 87% | 0.24 | 0.34 | 0.54 | 0.37 |
| 106 | 9.29 | O 88% | 0.27 | 0.37 | 0.57 | 0.40 |
| 107 | 9.61 | O 87% | −0.18 | 0.06 | 0.00 | −0.04 |
| 108 | 9.67 | O 84% | −0.28 | −0.01 | −0.03 | −0.10 |
| 109 | 9.88 | O 87% | −0.31 | 0.07 | 0.12 | −0.04 |
| 110 | 9.93 | O 81% | −0.15 | 0.09 | −0.06 | −0.04 |
| 111 | 10.00 | O 79% | −0.38 | 0.02 | −0.05 | −0.14 |
| 112 | 10.09 | O 77% | −0.31 | 0.04 | −0.13 | −0.13 |
| 113 | 10.18 | O 80% | −0.31 | 0.08 | 0.03 | −0.07 |
| 114 | 10.19 | O 87% | 0.00 | 0.14 | 0.33 | 0.15 |
| 115 | 10.28 | O 86% | 0.14 | 0.32 | 0.17 | 0.21 |
| 116 | 10.41 | O 82% | −0.05 | 0.22 | 0.17 | 0.11 |
| 117 | 10.45 | O 81% | −0.26 | 0.18 | −0.02 | −0.03 |
| 118 | 10.45 | O 80% | −0.26 | 0.18 | −0.02 | −0.03 |
| 119 | 10.55 | O 87% | 0.19 | 0.32 | 0.29 | 0.27 |
| 120 | 10.60 | O 83% | −0.15 | 0.16 | 0.21 | 0.07 |
| 121 | 10.65 | O 88% | 0.06 | 0.25 | 0.28 | 0.19 |
| 122 | 10.77 | O 91% | 0.35 | 0.41 | 0.35 | 0.37 |
| 123 | 10.78 | O 90% | 0.32 | 0.38 | 0.47 | 0.39 |
| 124 | 10.89 | O 88% | 0.36 | 0.42 | 0.37 | 0.38 |
| 125 | 10.91 | O 91% | 0.33 | 0.58 | 0.37 | 0.43 |
| 126 | 11.03 | O 90% | 0.48 | 0.61 | 0.38 | 0.49 |
| 127 | 11.04 | O 91% | 0.48 | 0.64 | 0.26 | 0.46 |
| 128 | 11.11 | O 90% | 0.54 | 0.66 | 0.24 | 0.48 |
| 129 | 11.13 | O 87% | 0.39 | 0.66 | 0.28 | 0.44 |
| 130 | 11.17 | O 85% | 0.44 | 0.55 | 0.36 | 0.45 |
| 131 | 11.17 | O 88% | 0.44 | 0.55 | 0.36 | 0.45 |
| 132 | 11.38 | O 84% | 0.52 | 0.51 | 0.24 | 0.42 |
| 133 | 14.54 | O 58% | 0.81 | 0.41 | 0.49 | 0.57 |
| 134 | 14.76 | O 53% | 0.82 | 0.41 | 0.48 | 0.57 |
| 135 | 15.07 | O 56% | 0.75 | 0.41 | 0.49 | 0.55 |
| 136 | 15.07 | O 57% | 0.75 | 0.41 | 0.49 | 0.55 |
| 137 | 15.39 | O 55% | 0.72 | 0.34 | 0.55 | 0.54 |
| 138 | 15.83 | O 62% | 0.74 | 0.32 | 0.65 | 0.57 |
| 139 | 16.07 | O 50% | 0.66 | 0.23 | 0.54 | 0.48 |
| 140 | 16.19 | V 50% | 0.69 | 0.24 | 0.68 | 0.54 |
| 141 | 16.32 | V 58% | 0.61 | 0.23 | 0.50 | 0.45 |
| 142 | 16.36 | V 52% | 0.64 | 0.24 | 0.57 | 0.49 |
| 143 | 16.51 | V 59% | 0.57 | 0.22 | 0.70 | 0.50 |
| 144 | 16.82 | V 65% | 0.56 | 0.25 | 0.56 | 0.46 |
| 145 | 19.23 | O 81% | 0.81 | 0.25 | 0.62 | 0.56 |
| 146 | 19.29 | O 81% | 0.85 | 0.21 | 0.64 | 0.57 |
| 147 | 21.92 | O 78% | 0.48 | −0.05 | 0.36 | 0.26 |
| 148 | 21.98 | O 79% | 0.61 | −0.03 | 0.40 | 0.32 |
| 149 | 22.54 | O 76% | 0.59 | 0.10 | 0.31 | 0.33 |
| 150 | 22.59 | O 77% | 0.50 | 0.11 | 0.21 | 0.27 |
| 151 | 24.35 | O 77% | 0.55 | −0.01 | 0.22 | 0.25 |
| 152 | 24.39 | O 77% | 0.38 | 0.02 | 0.31 | 0.24 |
| 153 | 24.74 | O 77% | 0.52 | 0.05 | 0.32 | 0.30 |
| 154 | 25.00 | O 77% | 0.48 | −0.04 | 0.38 | 0.28 |
| 155 | 25.10 | O 76% | 0.47 | 0.01 | 0.33 | 0.27 |
| 156 | 25.20 | O 75% | 0.50 | 0.04 | 0.37 | 0.30 |
| 157 | 27.13 | O 72% | 0.23 | 0.18 | 0.24 | 0.22 |
| 158 | 27.25 | O 78% | 0.25 | 0.14 | 0.23 | 0.21 |
| 159 | 27.28 | O 76% | 0.24 | 0.15 | 0.26 | 0.22 |
| 160 | 27.47 | O 76% | 0.19 | 0.11 | 0.16 | 0.15 |
| 161 | 27.49 | O 76% | 0.26 | 0.19 | 0.23 | 0.23 |
| 162 | 27.61 | O 71% | 0.27 | 0.26 | 0.21 | 0.25 |
| 163 | 27.63 | O 77% | 0.29 | 0.23 | 0.20 | 0.24 |
| 164 | 27.67 | O 76% | 0.30 | 0.22 | 0.20 | 0.24 |
| 165 | 27.78 | O 74% | 0.26 | 0.25 | 0.18 | 0.23 |
| 166 | 27.94 | O 77% | 0.16 | 0.18 | 0.18 | 0.17 |
| 167 | 27.97 | O 86% | 0.13 | 0.15 | 0.22 | 0.17 |
| 168 | 28.08 | O 75% | 0.25 | 0.13 | 0.25 | 0.21 |
| 169 | 28.13 | O 83% | 0.14 | 0.13 | 0.20 | 0.15 |
| 170 | 28.39 | O 78% | 0.14 | 0.12 | 0.18 | 0.15 |
| 171 | 28.40 | O 79% | 0.09 | 0.12 | 0.15 | 0.12 |
| 172 | 28.50 | O 72% | 0.18 | 0.13 | 0.13 | 0.15 |
| 173 | 28.54 | O 80% | 0.15 | 0.17 | 0.15 | 0.16 |
| 174 | 28.74 | O 79% | 0.16 | 0.20 | 0.11 | 0.15 |
| 175 | 28.85 | O 76% | 0.23 | 0.21 | 0.17 | 0.21 |
| 176 | 28.95 | O 77% | 0.23 | 0.22 | 0.20 | 0.22 |
| 177 | 29.02 | O 77% | 0.20 | 0.17 | 0.17 | 0.18 |
| 178 | 29.07 | O 76% | 0.14 | 0.22 | 0.11 | 0.16 |
| 179 | 29.58 | O 70% | 0.15 | 0.16 | 0.13 | 0.15 |
| 180 | 29.62 | O 70% | 0.18 | 0.23 | 0.12 | 0.18 |

Over the whole mesh, with the branches numbered by frequency at each wave vector:

| Branch | Range (THz) | Mean γ | Its standard deviation | Heat capacity at 300 K (k) | Mostly |
| --- | --- | --- | --- | --- | --- |
| 1 | 0.18 to 0.93 | −4.13 | 3.88 | 0.999 | O 27% |
| 2 | 0.23 to 0.99 | −1.90 | 2.26 | 0.999 | O 27% |
| 3 | 0.42 to 1.08 | −1.78 | 1.85 | 0.998 | O 28% |
| 4 | 0.85 to 1.11 | −1.51 | 1.74 | 0.998 | O 27% |
| 5 | 1.01 to 1.19 | −0.38 | 1.30 | 0.997 | Rb 27% |
| 6 | 1.04 to 1.28 | −0.23 | 1.64 | 0.997 | O 26% |
| 7 | 1.14 to 1.36 | 0.36 | 0.96 | 0.997 | Ag 30% |
| 8 | 1.22 to 1.44 | 0.59 | 0.84 | 0.996 | Ag 38% |
| 9 | 1.33 to 1.49 | 0.82 | 0.78 | 0.996 | Ag 37% |
| 10 | 1.38 to 1.57 | 1.17 | 0.63 | 0.995 | Ag 41% |
| 11 | 1.49 to 1.63 | 1.22 | 0.51 | 0.995 | Ag 38% |
| 12 | 1.54 to 1.71 | 1.29 | 0.56 | 0.994 | Ag 37% |
| 13 | 1.60 to 1.76 | 1.44 | 0.48 | 0.994 | Ag 35% |
| 14 | 1.64 to 1.83 | 1.49 | 0.51 | 0.994 | Ag 35% |
| 15 | 1.67 to 1.85 | 1.60 | 0.51 | 0.993 | Ag 36% |
| 16 | 1.77 to 1.91 | 1.49 | 0.55 | 0.993 | Ag 34% |
| 17 | 1.84 to 1.97 | 1.45 | 0.50 | 0.992 | Ag 31% |
| 18 | 1.89 to 2.01 | 1.35 | 0.40 | 0.992 | Ag 30% |
| 19 | 1.95 to 2.07 | 1.29 | 0.38 | 0.991 | Ag 33% |
| 20 | 1.99 to 2.13 | 1.40 | 0.39 | 0.991 | Ag 30% |
| 21 | 2.03 to 2.17 | 1.41 | 0.41 | 0.991 | O 29% |
| 22 | 2.09 to 2.21 | 1.40 | 0.32 | 0.990 | Ag 30% |
| 23 | 2.15 to 2.24 | 1.37 | 0.37 | 0.990 | O 29% |
| 24 | 2.20 to 2.31 | 1.47 | 0.31 | 0.989 | O 30% |
| 25 | 2.24 to 2.36 | 1.63 | 0.30 | 0.989 | O 31% |
| 26 | 2.29 to 2.40 | 1.52 | 0.28 | 0.988 | O 32% |
| 27 | 2.33 to 2.44 | 1.54 | 0.32 | 0.988 | O 31% |
| 28 | 2.38 to 2.49 | 1.58 | 0.27 | 0.987 | O 30% |
| 29 | 2.41 to 2.53 | 1.59 | 0.26 | 0.987 | O 29% |
| 30 | 2.46 to 2.60 | 1.69 | 0.29 | 0.986 | O 29% |
| 31 | 2.50 to 2.63 | 1.68 | 0.25 | 0.986 | O 30% |
| 32 | 2.56 to 2.67 | 1.72 | 0.29 | 0.985 | O 30% |
| 33 | 2.63 to 2.73 | 1.79 | 0.26 | 0.985 | O 32% |
| 34 | 2.66 to 2.79 | 1.97 | 0.22 | 0.984 | O 29% |
| 35 | 2.75 to 2.85 | 1.95 | 0.20 | 0.984 | O 30% |
| 36 | 2.78 to 2.90 | 2.03 | 0.23 | 0.983 | O 29% |
| 37 | 2.84 to 2.94 | 2.04 | 0.19 | 0.982 | Rb 32% |
| 38 | 2.91 to 2.99 | 1.99 | 0.18 | 0.982 | Rb 29% |
| 39 | 2.94 to 3.06 | 2.07 | 0.17 | 0.981 | Rb 30% |
| 40 | 3.02 to 3.11 | 2.07 | 0.17 | 0.980 | Rb 32% |
| 41 | 3.05 to 3.15 | 2.12 | 0.22 | 0.980 | O 30% |
| 42 | 3.11 to 3.23 | 2.15 | 0.22 | 0.979 | O 31% |
| 43 | 3.16 to 3.28 | 2.15 | 0.21 | 0.978 | O 32% |
| 44 | 3.22 to 3.35 | 2.18 | 0.21 | 0.977 | O 33% |
| 45 | 3.28 to 3.40 | 2.17 | 0.20 | 0.977 | O 35% |
| 46 | 3.33 to 3.46 | 2.15 | 0.19 | 0.976 | O 35% |
| 47 | 3.38 to 3.53 | 2.22 | 0.17 | 0.975 | O 37% |
| 48 | 3.44 to 3.65 | 2.28 | 0.16 | 0.974 | O 40% |
| 49 | 3.55 to 3.72 | 2.18 | 0.16 | 0.973 | O 45% |
| 50 | 3.61 to 3.78 | 2.14 | 0.20 | 0.972 | O 43% |
| 51 | 3.63 to 3.80 | 2.13 | 0.17 | 0.971 | O 45% |
| 52 | 3.72 to 3.85 | 2.08 | 0.19 | 0.970 | O 47% |
| 53 | 3.78 to 3.93 | 2.10 | 0.14 | 0.969 | O 45% |
| 54 | 3.86 to 4.00 | 2.20 | 0.14 | 0.968 | O 43% |
| 55 | 3.93 to 4.06 | 2.13 | 0.14 | 0.967 | O 45% |
| 56 | 3.99 to 4.13 | 2.13 | 0.16 | 0.966 | O 46% |
| 57 | 4.06 to 4.22 | 2.12 | 0.18 | 0.965 | O 47% |
| 58 | 4.11 to 4.25 | 2.01 | 0.19 | 0.963 | O 47% |
| 59 | 4.18 to 4.41 | 1.93 | 0.15 | 0.962 | O 51% |
| 60 | 4.22 to 4.49 | 1.87 | 0.17 | 0.960 | O 52% |
| 61 | 4.29 to 4.58 | 1.85 | 0.15 | 0.959 | O 53% |
| 62 | 4.37 to 4.64 | 1.85 | 0.21 | 0.958 | O 56% |
| 63 | 4.49 to 4.76 | 1.80 | 0.15 | 0.956 | O 59% |
| 64 | 4.57 to 4.83 | 1.75 | 0.17 | 0.954 | O 60% |
| 65 | 4.67 to 4.91 | 1.72 | 0.19 | 0.952 | O 63% |
| 66 | 4.76 to 4.98 | 1.75 | 0.20 | 0.951 | O 65% |
| 67 | 4.85 to 5.06 | 1.69 | 0.18 | 0.949 | O 67% |
| 68 | 4.98 to 5.12 | 1.64 | 0.15 | 0.947 | O 63% |
| 69 | 5.06 to 5.20 | 1.68 | 0.13 | 0.946 | O 64% |
| 70 | 5.18 to 5.28 | 1.61 | 0.15 | 0.944 | O 65% |
| 71 | 5.23 to 5.34 | 1.60 | 0.13 | 0.943 | O 64% |
| 72 | 5.28 to 5.39 | 1.58 | 0.11 | 0.941 | O 69% |
| 73 | 5.34 to 5.64 | 1.46 | 0.16 | 0.938 | O 63% |
| 74 | 5.41 to 5.76 | 1.38 | 0.25 | 0.935 | O 58% |
| 75 | 5.61 to 5.87 | 1.43 | 0.24 | 0.933 | O 54% |
| 76 | 5.66 to 5.94 | 1.37 | 0.27 | 0.931 | O 56% |
| 77 | 5.78 to 6.01 | 1.26 | 0.32 | 0.929 | O 59% |
| 78 | 5.88 to 6.11 | 1.09 | 0.38 | 0.927 | O 63% |
| 79 | 6.12 to 6.25 | 0.47 | 0.08 | 0.922 | O 83% |
| 80 | 6.19 to 6.31 | 0.44 | 0.11 | 0.921 | O 83% |
| 81 | 6.20 to 6.37 | 0.61 | 0.21 | 0.920 | O 76% |
| 82 | 6.33 to 6.50 | 0.39 | 0.12 | 0.917 | O 78% |
| 83 | 6.36 to 6.53 | 0.46 | 0.10 | 0.916 | O 80% |
| 84 | 6.44 to 6.57 | 0.43 | 0.07 | 0.914 | O 79% |
| 85 | 6.56 to 6.66 | 0.42 | 0.06 | 0.912 | O 77% |
| 86 | 6.61 to 6.74 | 0.41 | 0.06 | 0.910 | O 73% |
| 87 | 6.70 to 6.79 | 0.41 | 0.06 | 0.909 | O 67% |
| 88 | 6.72 to 6.82 | 0.41 | 0.06 | 0.907 | O 70% |
| 89 | 6.79 to 6.86 | 0.42 | 0.07 | 0.906 | O 68% |
| 90 | 6.83 to 6.93 | 0.50 | 0.10 | 0.905 | O 67% |
| 91 | 6.88 to 6.96 | 0.50 | 0.07 | 0.904 | O 69% |
| 92 | 6.94 to 6.99 | 0.50 | 0.12 | 0.903 | O 65% |
| 93 | 6.98 to 7.03 | 0.55 | 0.06 | 0.902 | O 65% |
| 94 | 7.02 to 7.08 | 0.59 | 0.06 | 0.901 | O 65% |
| 95 | 7.06 to 7.17 | 0.57 | 0.07 | 0.899 | O 66% |
| 96 | 7.11 to 7.32 | 0.53 | 0.08 | 0.896 | O 63% |
| 97 | 7.20 to 7.45 | 0.48 | 0.04 | 0.892 | O 80% |
| 98 | 7.44 to 7.59 | 0.52 | 0.04 | 0.888 | O 85% |
| 99 | 7.56 to 7.73 | 0.58 | 0.05 | 0.884 | O 87% |
| 100 | 7.66 to 7.88 | 0.63 | 0.06 | 0.880 | O 87% |
| 101 | 7.81 to 8.16 | 0.54 | 0.09 | 0.876 | O 86% |
| 102 | 7.97 to 8.33 | 0.57 | 0.06 | 0.870 | O 86% |
| 103 | 8.39 to 8.97 | 0.38 | 0.04 | 0.854 | O 85% |
| 104 | 8.51 to 9.18 | 0.41 | 0.05 | 0.848 | O 85% |
| 105 | 9.13 to 9.60 | 0.26 | 0.05 | 0.832 | O 89% |
| 106 | 9.27 to 9.66 | 0.22 | 0.09 | 0.827 | O 89% |
| 107 | 9.61 to 9.85 | 0.11 | 0.11 | 0.822 | O 90% |
| 108 | 9.68 to 9.90 | −0.05 | 0.12 | 0.819 | O 84% |
| 109 | 9.82 to 9.97 | −0.02 | 0.07 | 0.815 | O 84% |
| 110 | 9.90 to 10.04 | −0.04 | 0.06 | 0.813 | O 82% |
| 111 | 9.96 to 10.07 | −0.06 | 0.05 | 0.811 | O 81% |
| 112 | 10.00 to 10.13 | −0.08 | 0.07 | 0.809 | O 80% |
| 113 | 10.08 to 10.19 | −0.07 | 0.08 | 0.807 | O 80% |
| 114 | 10.11 to 10.28 | −0.06 | 0.07 | 0.805 | O 80% |
| 115 | 10.26 to 10.35 | 0.07 | 0.05 | 0.801 | O 83% |
| 116 | 10.32 to 10.41 | 0.05 | 0.05 | 0.799 | O 82% |
| 117 | 10.36 to 10.46 | 0.09 | 0.06 | 0.798 | O 83% |
| 118 | 10.41 to 10.50 | 0.10 | 0.06 | 0.797 | O 83% |
| 119 | 10.44 to 10.55 | 0.11 | 0.05 | 0.795 | O 84% |
| 120 | 10.50 to 10.61 | 0.11 | 0.08 | 0.793 | O 83% |
| 121 | 10.59 to 10.71 | 0.24 | 0.09 | 0.790 | O 88% |
| 122 | 10.66 to 10.76 | 0.33 | 0.09 | 0.787 | O 89% |
| 123 | 10.73 to 10.83 | 0.40 | 0.04 | 0.785 | O 90% |
| 124 | 10.79 to 10.90 | 0.42 | 0.03 | 0.783 | O 91% |
| 125 | 10.87 to 10.97 | 0.42 | 0.02 | 0.780 | O 90% |
| 126 | 10.90 to 11.03 | 0.44 | 0.02 | 0.778 | O 90% |
| 127 | 11.00 to 11.10 | 0.48 | 0.03 | 0.776 | O 90% |
| 128 | 11.08 to 11.19 | 0.46 | 0.03 | 0.773 | O 89% |
| 129 | 11.12 to 11.23 | 0.46 | 0.03 | 0.771 | O 88% |
| 130 | 11.14 to 11.29 | 0.47 | 0.02 | 0.770 | O 86% |
| 131 | 11.19 to 11.36 | 0.46 | 0.02 | 0.767 | O 87% |
| 132 | 11.30 to 11.45 | 0.46 | 0.03 | 0.764 | O 84% |
| 133 | 14.55 to 14.73 | 0.58 | 0.01 | 0.646 | O 57% |
| 134 | 14.76 to 14.87 | 0.55 | 0.00 | 0.638 | O 52% |
| 135 | 15.00 to 15.07 | 0.57 | 0.00 | 0.631 | O 59% |
| 136 | 15.07 to 15.15 | 0.54 | 0.00 | 0.628 | O 55% |
| 137 | 15.38 to 15.47 | 0.52 | 0.01 | 0.617 | O 57% |
| 138 | 15.73 to 15.82 | 0.58 | 0.01 | 0.604 | O 63% |
| 139 | 16.03 to 16.11 | 0.50 | 0.01 | 0.593 | O 54% |
| 140 | 16.15 to 16.24 | 0.51 | 0.02 | 0.588 | V 51% |
| 141 | 16.26 to 16.35 | 0.50 | 0.02 | 0.584 | V 53% |
| 142 | 16.35 to 16.46 | 0.44 | 0.02 | 0.580 | V 60% |
| 143 | 16.52 to 16.63 | 0.50 | 0.01 | 0.574 | V 60% |
| 144 | 16.72 to 16.82 | 0.46 | 0.01 | 0.567 | V 63% |
| 145 | 19.20 to 20.11 | 0.52 | 0.04 | 0.468 | O 81% |
| 146 | 19.23 to 21.02 | 0.49 | 0.06 | 0.457 | O 80% |
| 147 | 20.29 to 22.01 | 0.37 | 0.04 | 0.416 | O 79% |
| 148 | 20.78 to 23.32 | 0.32 | 0.04 | 0.388 | O 78% |
| 149 | 22.10 to 24.01 | 0.28 | 0.02 | 0.361 | O 77% |
| 150 | 22.69 to 24.12 | 0.26 | 0.01 | 0.346 | O 77% |
| 151 | 23.73 to 24.45 | 0.24 | 0.02 | 0.327 | O 76% |
| 152 | 24.03 to 24.68 | 0.24 | 0.02 | 0.320 | O 76% |
| 153 | 24.53 to 24.96 | 0.29 | 0.01 | 0.309 | O 76% |
| 154 | 24.75 to 25.27 | 0.28 | 0.01 | 0.303 | O 76% |
| 155 | 25.09 to 25.75 | 0.28 | 0.01 | 0.296 | O 76% |
| 156 | 25.26 to 26.28 | 0.28 | 0.01 | 0.286 | O 77% |
| 157 | 27.00 to 27.19 | 0.22 | 0.01 | 0.252 | O 73% |
| 158 | 27.11 to 27.32 | 0.24 | 0.01 | 0.250 | O 75% |
| 159 | 27.29 to 27.40 | 0.22 | 0.02 | 0.247 | O 77% |
| 160 | 27.36 to 27.52 | 0.21 | 0.02 | 0.245 | O 75% |
| 161 | 27.50 to 27.63 | 0.22 | 0.02 | 0.242 | O 79% |
| 162 | 27.56 to 27.75 | 0.21 | 0.02 | 0.241 | O 75% |
| 163 | 27.61 to 27.79 | 0.20 | 0.03 | 0.239 | O 75% |
| 164 | 27.69 to 27.89 | 0.20 | 0.03 | 0.237 | O 76% |
| 165 | 27.81 to 27.97 | 0.18 | 0.03 | 0.235 | O 80% |
| 166 | 27.87 to 28.00 | 0.18 | 0.02 | 0.234 | O 80% |
| 167 | 27.94 to 28.19 | 0.21 | 0.03 | 0.232 | O 80% |
| 168 | 28.01 to 28.24 | 0.17 | 0.02 | 0.230 | O 80% |
| 169 | 28.12 to 28.35 | 0.17 | 0.02 | 0.228 | O 78% |
| 170 | 28.23 to 28.47 | 0.17 | 0.02 | 0.225 | O 77% |
| 171 | 28.40 to 28.54 | 0.16 | 0.01 | 0.223 | O 75% |
| 172 | 28.48 to 28.61 | 0.17 | 0.02 | 0.221 | O 77% |
| 173 | 28.55 to 28.77 | 0.17 | 0.01 | 0.219 | O 77% |
| 174 | 28.66 to 28.91 | 0.17 | 0.01 | 0.216 | O 78% |
| 175 | 28.79 to 28.95 | 0.17 | 0.01 | 0.215 | O 77% |
| 176 | 28.84 to 29.10 | 0.17 | 0.01 | 0.212 | O 76% |
| 177 | 28.97 to 29.18 | 0.18 | 0.02 | 0.211 | O 76% |
| 178 | 29.08 to 29.42 | 0.17 | 0.02 | 0.208 | O 74% |
| 179 | 29.21 to 29.86 | 0.17 | 0.02 | 0.202 | O 71% |
| 180 | 29.56 to 30.34 | 0.16 | 0.01 | 0.193 | O 70% |

#### Expansion to first order

Warming at a fixed cell builds up a thermal pressure, positive in compression, whose slope with temperature is Σ c·γᵢ/V over the modes, where c is a mode's heat capacity. Letting the cell yield turns that into α = S·Σ c·γ/V. At 300 K, Cv = 2.3107 k per atom and V = 15.951 Å³ per atom, so Cv/V = 2.0000 MPa/K.

| Direction | γ, weighted by heat capacity | Thermal pressure's slope (MPa/K) | α (10⁻⁶/K) |
| --- | --- | --- | --- |
| xx | 0.640 | 1.279 | −14.36 |
| yy | 1.077 | 2.153 | 45.58 |
| zz | 1.126 | 2.252 | 16.44 |
| yz | 0.000 | 0.000 | 0.00 |
| xz | 0.144 | 0.287 | 20.53 |
| xy | 0.000 | 0.000 | 0.00 |

The first three add up to a volume coefficient of 47.7×10⁻⁶/K, and the shears are engineering strains. The tensor's principal values are −17.5, 19.5, 45.6×10⁻⁶/K. Zero-point motion alone swells the static cell by 0.74% in volume. The heat capacity at constant pressure adds T·V·α·C·α, which is 0.0425 k per atom at 300 K.

| T (K) | γ = αBV/Cv | α along a (10⁻⁶/K) | along b | along c | α volume | Volume over the static one (%) | Cp (J/(K mol of atoms)) |
| --- | --- | --- | --- | --- | --- | --- | --- |
| 30 | 0.792 | −3.72 | 12.24 | −7.72 | 6.05 | 0.742 | 2.933 |
| 40 | 1.055 | −5.59 | 17.98 | −6.55 | 12.14 | 0.752 | 4.421 |
| 50 | 1.175 | −7.23 | 22.90 | −4.98 | 17.72 | 0.767 | 5.796 |
| 75 | 1.236 | −10.30 | 31.55 | −1.36 | 27.98 | 0.825 | 8.723 |
| 100 | 1.196 | −12.24 | 36.59 | 1.25 | 34.20 | 0.903 | 11.035 |
| 125 | 1.147 | −13.42 | 39.65 | 3.04 | 38.15 | 0.994 | 12.862 |
| 150 | 1.104 | −14.09 | 41.61 | 4.27 | 40.83 | 1.093 | 14.328 |
| 200 | 1.037 | −14.58 | 43.83 | 5.76 | 44.22 | 1.306 | 16.565 |
| 250 | 0.988 | −14.55 | 44.95 | 6.59 | 46.28 | 1.533 | 18.243 |
| 300 | 0.952 | −14.34 | 45.58 | 7.09 | 47.67 | 1.768 | 19.566 |
| 350 | 0.924 | −14.10 | 45.97 | 7.43 | 48.65 | 2.009 | 20.625 |
| 400 | 0.903 | −13.88 | 46.22 | 7.67 | 49.38 | 2.254 | 21.478 |
| 450 | 0.887 | −13.68 | 46.39 | 7.84 | 49.93 | 2.502 | 22.172 |
| 500 | 0.874 | −13.51 | 46.51 | 7.98 | 50.36 | 2.753 | 22.742 |
| 600 | 0.856 | −13.26 | 46.68 | 8.16 | 50.96 | 3.260 | 23.613 |
| 700 | 0.845 | −13.09 | 46.77 | 8.28 | 51.35 | 3.772 | 24.245 |

Under 30 K the mesh is too coarse for the few modes that count. By 800 K the strain from warming has passed 1.7% in the mean or 3% in one direction, and a theory of first order gives no value.

#### The quasi-harmonic approximation over volume

At each of these volumes the cell's shape and the atoms were relaxed in the static potential, and the phonons were calculated again. Energies are in meV per atom, the static one being measured from the static minimum.

| Change (%) | Volume (Å³/atom) | Static energy | Static pressure (GPa) | Lowest mode (THz) | Mean (THz) | Phonons' free energy at 0 K | 300 K | 600 K | 900 K | In the fit |
| --- | --- | --- | --- | --- | --- | --- | --- | --- | --- | --- |
| −3.5 | 15.393 | 2.63 | 1.563 | 0.16 | 10.581 | 65.64 | 24.86 | −78.80 | −218.92 | yes |
| −2.0 | 15.632 | 0.83 | 0.853 | 0.18 | 10.502 | 65.15 | 23.72 | −80.90 | −222.01 | yes |
| −1.0 | 15.792 | 0.20 | 0.412 | 0.20 | 10.452 | 64.84 | 22.99 | −82.25 | −224.00 | yes |
| 0.0 | 15.951 | 0.00 | 0.000 | 0.19 | 10.402 | 64.53 | 22.18 | −83.75 | −226.21 | yes |
| 1.0 | 16.111 | 0.20 | −0.388 | 0.19 | 10.355 | 64.24 | 21.48 | −85.05 | −228.13 | yes |
| 2.0 | 16.270 | 0.76 | −0.750 | 0.18 | 10.308 | 63.95 | 20.68 | −86.55 | −230.34 | yes |
| 3.5 | 16.510 | 2.26 | −1.243 | 0.17 | 10.240 | 63.52 | 19.43 | −88.89 | −233.80 | yes |
| 5.0 | 16.749 | 4.45 | −1.679 | 0.17 | 10.175 | 63.12 | 18.13 | −91.36 | −237.47 | yes |
| 7.0 | 17.068 | 8.30 | −2.170 | 0.15 | 10.098 | 62.64 | 16.50 | −94.46 | −242.06 | yes |
| 9.5 | 17.467 | 14.32 | −2.638 | 0.10i | 10.011 | 62.10 | 14.25 | −98.79 | −248.50 | no |

Modes that are imaginary or under 0.1 THz are left out of the sums, and take their entropy with them. So the fit uses the longest run of volumes round the static one in which a real lowest mode keeps a third of its frequency, the share that is left out changes by under 0.05%, the cell relaxed, and the results lie on smooth curves.

The static energy is fitted by a third-order Birch–Murnaghan curve, which gives the calculated pressures within 0.02 GPa, and the phonons' free energy by a parabola, which misses it at 300 K by at most 0.056 meV per atom. Their sum F is least at the equilibrium volume. There B = V·∂²F/∂V², α = (∂s/∂V)/B with s the entropy, and Cp = Cv + T·V·B·α².

| T (K) | Volume (Å³/atom) | B (GPa) | α volume (10⁻⁶/K) | The same to first order | Cp (J/(K mol of atoms)) |
| --- | --- | --- | --- | --- | --- |
| 0 | 16.0710 | 39.0 | 0.0 | 0.0 | 0.000 |
| 50 | 16.0789 | 38.5 | 25.7 | 17.7 | 5.878 |
| 75 | 16.0919 | 38.1 | 37.3 | 28.0 | 8.808 |
| 100 | 16.1082 | 37.6 | 44.6 | 34.2 | 11.114 |
| 125 | 16.1275 | 37.1 | 49.6 | 38.1 | 12.939 |
| 150 | 16.1484 | 36.6 | 53.4 | 40.8 | 14.407 |
| 200 | 16.1941 | 35.6 | 59.2 | 44.2 | 16.658 |
| 250 | 16.2439 | 34.5 | 63.8 | 46.3 | 18.363 |
| 300 | 16.2975 | 33.5 | 68.0 | 47.7 | 19.724 |
| 350 | 16.3544 | 32.4 | 72.1 | 48.7 | 20.834 |
| 400 | 16.4156 | 31.2 | 76.3 | 49.4 | 21.753 |
| 450 | 16.4801 | 30.1 | 80.7 | 49.9 | 22.529 |
| 500 | 16.5483 | 28.9 | 85.4 | 50.4 | 23.200 |
| 600 | 16.6990 | 26.4 | 96.3 | 51.0 | 24.353 |
| 700 | 16.8720 | 23.7 | 110.2 | 51.3 | 25.414 |

By 800 K the least free energy has left the volumes in the fit, and no value is given.

#### Error bars

The first-order calculation was repeated with a supercell of 1200 atoms, a mesh of 6×6×4 and strains of ±1.0%. Its lowest mode is 0.32i THz. At 300 K the two runs give the following.

| Run | α along a (10⁻⁶/K) | along b | along c | α volume | γ = αBV/Cv | Static B (GPa) | Cp (J/(K mol of atoms)) | Entropy (J/(K mol of atoms)) |
| --- | --- | --- | --- | --- | --- | --- | --- | --- |
| Main | −14.34 | 45.58 | 7.09 | 47.67 | 0.95 | 39.94 | 19.57 | 26.09 |
| Repeated | −17.01 | 46.03 | 15.62 | 50.75 | 1.02 | 40.01 | 19.61 | 26.09 |

The fit over volume was repeated without an outer volume.

| Fit | B (GPa) | α volume (10⁻⁶/K) |
| --- | --- | --- |
| All volumes | 33.47 | 68.03 |
| Without the smallest | 33.41 | 67.95 |
| Without the largest | 33.34 | 69.02 |

The potential was tested against r²SCAN+rVV10 in a cell of 60 atoms of ordering F1-11, at rest and with every atom moved at random by about 0.06 Å along each axis, one way and then the opposite way. The part of the forces that changes sign is harmonic, and the part that keeps its sign is anharmonic.

| Part | DFT's rms force (eV/Å) | The potential's over DFT's, by least squares | Rms miss |
| --- | --- | --- | --- |
| Harmonic | 1.8979 | 1.01 | 2% |
| Anharmonic | 0.4948 | 1.00 | 2% |

Scaling each set of constants to match DFT gives a further row. The expansion goes as the cubic constants over the square of the harmonic ones, γ as their plain ratio, B as the harmonic ones, and the entropy as −1.5R times their logarithm.

| Value | Source | Arithmetic | Change |
| --- | --- | --- | --- |
| Volume expansion, first order (10⁻⁶/K) | supercell, mesh and strain | 50.75 − 47.67 | 3.08 |
| Volume expansion, first order (10⁻⁶/K) | the two theories | 68.03 − 47.67 | 20.36 |
| Volume expansion, first order (10⁻⁶/K) | the potential against DFT | 47.67 × (1.01²/1.00 − 1) | 0.96 |
| Volume expansion, quasi-harmonic over volume (10⁻⁶/K) | the two theories | 47.67 − 68.03 | −20.36 |
| Volume expansion, quasi-harmonic over volume (10⁻⁶/K) | the fit's range | 69.02 − 68.03 | 0.99 |
| Volume expansion, quasi-harmonic over volume (10⁻⁶/K) | the potential against DFT | 68.03 × (1.01²/1.00 − 1) | 1.37 |
| Grüneisen parameter, αBV/Cv | supercell, mesh and strain | 1.02 − 0.95 | 0.07 |
| Grüneisen parameter, αBV/Cv | the two theories | 20.36 × 0.0200, which is BV/Cv in 10⁶ K | 0.41 |
| Grüneisen parameter, αBV/Cv | the potential against DFT | 0.95 × (1.01/1.00 − 1) | 0.01 |
| Cp (J/(K mol of atoms)) | supercell, mesh and strain | 19.61 − 19.57 | 0.04 |
| Cp (J/(K mol of atoms)) | the expansion's bar | 2 × 20.61/82.59 × 0.35, which is Cp − Cv; 82.59 is the sum of the principal expansions without their signs | 0.17 |
| Vibrational entropy (J/(K mol of atoms)) | supercell, mesh and strain | 26.09 − 26.09 | 0.00 |
| Vibrational entropy (J/(K mol of atoms)) | the potential against DFT | 1.5R × ln 1.01 | 0.12 |
| Static bulk modulus (GPa) | supercell, mesh and strain | 40.01 − 39.94 | 0.07 |
| Static bulk modulus (GPa) | the potential against DFT | 39.94 × (1/1.01 − 1) | −0.40 |
| Bulk modulus, quasi-harmonic over volume (GPa) | the fit's range | 33.34 − 33.47 | −0.13 |
| Bulk modulus, quasi-harmonic over volume (GPa) | the potential against DFT | 33.47 × (1/1.01 − 1) | −0.33 |

A value's bar is the root of the sum of the squares of its changes, and at least one in the last place that is printed.

### The polymorph's values

| At 300 K | Value | Error bar | The bar covers | Spread among orderings |
| --- | --- | --- | --- | --- |
| Volume expansion, first order (10⁻⁶/K) | 49.5 | ±14.0 | supercell, mesh and strain; the two theories; the potential against DFT | 1.3 |
| Volume expansion, quasi-harmonic over volume (10⁻⁶/K) | 63.3 | ±14.0 | the two theories; the fit's range; the potential against DFT | 1.2 |
| Grüneisen parameter, αBV/Cv | 1.02 | ±0.29 | supercell, mesh and strain; the two theories; the potential against DFT | 0.03 |
| Cp (J/(K mol of atoms)) | 19.68 | ±0.13 | supercell, mesh and strain; the expansion's bar | 0.05 |
| Vibrational entropy (J/(K mol of atoms)) | 26.09 | ±0.11 | supercell, mesh and strain; the potential against DFT | 0.01 |
| Static bulk modulus (GPa) | 41.1 | ±0.4 | supercell, mesh and strain; the potential against DFT | 0.3 |
| Bulk modulus, quasi-harmonic over volume (GPa) | 35.0 | ±0.4 | the fit's range; the potential against DFT | 0.4 |
| Cp (J/(g K)) | 0.558 | ±0.004 | supercell, mesh and strain; the expansion's bar | 0.001 |
| Debye temperature of the hot limit, from the mean square frequency (K) | 852 | not calculated | nothing | 0 |

The linear expansion of ordering F1-1 at 300 K, to first order and in 10⁻⁶/K, is:

| Run | Along a | Along b | Along c | Least principal value | Middle | Greatest |
| --- | --- | --- | --- | --- | --- | --- |
| Main | −29.2 | 38.0 | 35.3 | −29.3 | 38.0 | 41.4 |
| Repeated with other settings | −24.9 | 35.3 | 35.6 | −25.0 | 35.3 | 40.5 |

As a test, six supercells were drawn from the harmonic phonons' own distribution of displacements, with zero-point motion. This is the rms force that the harmonic constants miss in them, as a share of the whole, at the first of 100, 300 and 600 K where it passes 40%. The test's supercell is smaller than the phonons', and has harmonic constants of its own. A large share need not shift an element's mean frequency much.

| T (K) | All atoms of ordering F1-1 | O | K | V | Rb | Ag |
| --- | --- | --- | --- | --- | --- | --- |
| 300 | 31% | 34% | 38% | 27% | 39% | 58% |
| 600 | 46% | 51% | 48% | 38% | 51% | 73% |

| T (K) | All atoms of ordering F1-3 | O | K | V | Rb | Ag |
| --- | --- | --- | --- | --- | --- | --- |
| 300 | 29% | 32% | 45% | 24% | 41% | 51% |
| 600 | 45% | 50% | 59% | 36% | 52% | 68% |

| T (K) | All atoms of ordering F1-11 | O | K | V | Rb | Ag |
| --- | --- | --- | --- | --- | --- | --- |
| 300 | 31% | 35% | 38% | 26% | 38% | 54% |
| 600 | 46% | 52% | 52% | 36% | 55% | 76% |

Each error bar is the weighted mean of the orderings' own. No bar covers anharmonicity beyond the quasi-harmonic level or the functional's error. The test against DFT enters only as overall ratios of the forces in a fixed cell, and strains nothing, so the potential's error can be far over these bars, most of all in the bulk modulus. With the force constants interpolated between the supercell's own wave vectors, ordering F1-3 has imaginary modes down to 0.46i THz, which are left out of any sum that meets them. At q = (−1/7, −1/7, −1/7) in the conventional cell's reciprocal axes, interpolation gives 0.46i THz, and a supercell that holds that wave vector gives 0.35 THz. So that mode is an artefact of the interpolation. False softness tends to overstate the atoms' thermal motion, and makes other values that hang on the lowest modes less sure. In ordering F1-1 46% of the rms force at 600 K isn't harmonic, so its values at that temperature and above are rough. For Ag in ordering F1-1 58% of the rms force isn't harmonic at 300 K, so that element's motion is rough from there. In ordering F1-3 45% of the rms force at 600 K isn't harmonic, so its values at that temperature and above are rough. For Ag in ordering F1-3 51% of the rms force isn't harmonic at 300 K, so that element's motion is rough from there. In ordering F1-11 46% of the rms force at 600 K isn't harmonic, so its values at that temperature and above are rough. For Ag in ordering F1-11 54% of the rms force isn't harmonic at 300 K, so that element's motion is rough from there. No separate long-range electric term is added to the phonons, so the splitting of longitudinal from transverse optical modes is missing at Γ and rough near it. Values above room temperature assume that the phase survives.

## Optical properties of KRbV3AgO9 in polymorph F1

Values are weighted means over 2 orderings of this polymorph, ordering F1-1 (C2/c) (81%) and ordering F1-3 (P1) (14%), which together stand for 95% of its weight at 300 K. Each one's share includes the orderings that it stands for, which have no DFT of their own.

### Ordering F1-1 (C2/c)

#### Set-up

The cell has 60 atoms, and these vectors in Å, which fix the axes x, y and z and all fractional coordinates: a₁ = (8.5623, -5.1720, -0.0002); a₂ = (8.5623, 5.1720, -0.0002); a₃ = (-3.5101, 0.0000, 10.5909). The ground state is that of r²SCAN+rVV10 in VASP, at 600 eV on a 2×2×2 mesh, with 520 valence electrons.

```
       N       E                     dE             d eps       ncg     rms          rms(c)
DAV:   1    -0.712280879176E+03   -0.71228E+03   -0.16344E+01  6742   0.403E+01    0.225E+01
DAV:   2    -0.712505344533E+03   -0.22447E+00   -0.17617E+01  7128   0.507E+01    0.217E+01
DAV:   3    -0.709069417291E+03    0.34359E+01   -0.58135E+00  7104   0.377E+01    0.133E+01
DAV:   4    -0.709109715652E+03   -0.40298E-01   -0.10908E+00  7336   0.857E+00    0.102E+01
DAV:   5    -0.709054925988E+03    0.54790E-01   -0.26952E-01  7336   0.555E+00    0.970E-01
DAV:   6    -0.709055703624E+03   -0.77764E-03   -0.69527E-02  7528   0.186E+00    0.108E+00
DAV:   7    -0.709055258227E+03    0.44540E-03   -0.16693E-02  7512   0.908E-01    0.555E-01
DAV:   8    -0.709053186227E+03    0.20720E-02   -0.13055E-02  7536   0.654E-01    0.566E-01
DAV:   9    -0.709053271464E+03   -0.85238E-04   -0.60165E-03  7536   0.442E-01    0.879E-02
DAV:  10    -0.709053511459E+03   -0.23999E-03   -0.25450E-03  7488   0.342E-01    0.213E-01
DAV:  11    -0.709053595698E+03   -0.84239E-04   -0.10766E-03  6856   0.193E-01    0.169E-01
DAV:  12    -0.709053649275E+03   -0.53577E-04   -0.60704E-04  5784   0.145E-01    0.624E-02
DAV:  13    -0.709053685547E+03   -0.36272E-04   -0.36056E-04  5144   0.111E-01    0.304E-02
DAV:  14    -0.709053713232E+03   -0.27685E-04   -0.21889E-04  4808   0.800E-02    0.405E-02
DAV:  15    -0.709053725353E+03   -0.12121E-04   -0.12961E-04  4400   0.661E-02
   1 F= -.70905373E+03 E0= -.70905373E+03  d E =-.372822E-55
```

Its density was then held while many empty bands were found on other meshes. ε₂ is the sum of the squared dipoles of all the vertical transitions at each energy, integrated by tetrahedra, and ε₁ follows from it by the Kramers–Kronig relation. This treats electrons and holes as independent, so it has no excitons, no local fields and no transitions that need a phonon. These are the optical run's main settings.

```
ENCUT = 600
NBANDS = 524
ISMEAR = -5
SIGMA = 0.03
METAGGA = R2SCAN
LUSE_VDW = True
BPARAM = 11.95
CPARAM = 0.0093
ICHARG = 11
LOPTICS = True
OMEGAMAX = 120
NEDOS = 12001
CSHIFT = 1e-06
```

#### Convergence

On the 2×2×2 mesh VASP's real part begins with the static tensor:

```
  frequency dependent      REAL DIELECTRIC FUNCTION (independent particle, no local field effects) density-density
     E(ev)        X           Y           Z          XY          YZ          ZX
    0.000000    3.959936    4.591612    4.552285    0.000000   -0.000000   -0.535527
```

On the 3×3×2 mesh VASP's real part begins with the static tensor:

```
  frequency dependent      REAL DIELECTRIC FUNCTION (independent particle, no local field effects) density-density
     E(ev)        X           Y           Z          XY          YZ          ZX
    0.000000    3.969713    4.610114    4.565715    0.000000   -0.000000   -0.538159
```

| Mesh | Distinct points | Bands | Complete to (eV) | Least direct gap (eV) | ε₁(0) along x | Along y | Along z | Mean |
| --- | --- | --- | --- | --- | --- | --- | --- | --- |
| 2×2×2 | 6 | 528 | 22.45 | 2.155 | 3.960 | 4.592 | 4.552 | 4.368 |
| 3×3×2 | 8 | 528 | 22.52 | 2.155 | 3.970 | 4.610 | 4.566 | 4.382 |

A run is complete up to its top band's lowest level, measured from the valence top. VASP rounds the number of bands up to suit its processors, so two meshes can have unlike numbers. The finer mesh is the one used from here on. As a check, the static limit was also summed directly from the dipoles at the mesh's points, as ε = 1 + (8π e²/V) Σ w r²/ΔE, where r² is the squared dipole as a mean over x, y and z, with e² = 14.400 eV Å, V = 938.01 Å³ and w each point's weight with its spins. That gives 4.365, against 4.382 from VASP. Up to 20 eV, where both runs are complete, this sum is 4.149 on the coarser mesh and 4.150 on the finer. The table shows how this sum and the oscillator strengths build up with the transitions' energy.

| Up to (eV) | ε₁(0) so far | Electrons' worth of strength |
| --- | --- | --- |
| 3 | 1.306 | 1.37 |
| 4 | 1.615 | 3.99 |
| 5 | 2.132 | 11.17 |
| 6 | 2.627 | 21.10 |
| 7 | 2.920 | 29.53 |
| 8 | 3.216 | 40.95 |
| 9 | 3.474 | 53.46 |
| 10 | 3.624 | 62.56 |
| 12 | 3.775 | 74.87 |
| 14 | 3.897 | 88.71 |
| 16 | 3.983 | 101.88 |
| 18 | 4.063 | 117.81 |
| 20 | 4.150 | 138.91 |
| 22 | 4.238 | 165.22 |
| 24 | 4.298 | 186.68 |
| 26 | 4.324 | 197.71 |
| 28 | 4.334 | 202.39 |
| 30 | 4.337 | 204.29 |
| all | 4.365 | 241.08 |

A complete set of bands would give about the cell's 520 electrons, so 279 are missing, all in transitions above 22.52 eV. One electron's strength at the energy ΔE adds (4π e² ħ²/mV)/ΔE² = 1.47 eV²/ΔE² to the static permittivity. So the permittivity here is too low, by at most 279 × 1.47/22.52² = 0.81, and by less as far as those transitions lie higher.

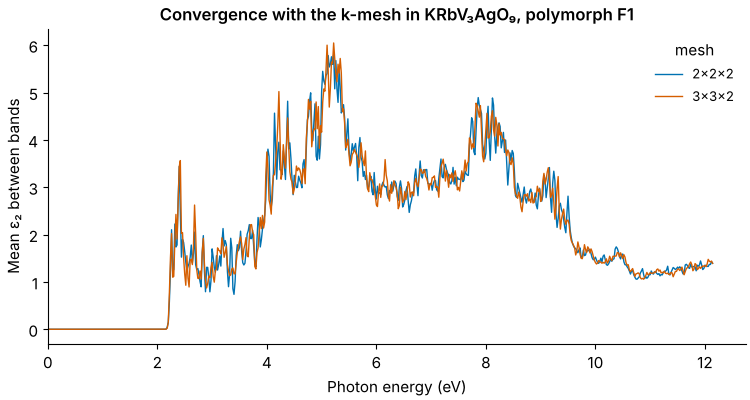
Ordering F1-1 (C2/c). The mean ε₂ of transitions between bands on each k-mesh, as calculated, with no shift and no further smoothing.

#### The gap

The band edges were sought on the finer mesh and in a further run at the held density, at Γ and at the band edges' own points. These are VASP's levels in eV round the gap, where the edges and the least direct gap lie.

```
 k-point     2 :      -0.3333    0.3333    0.0000
  band No.  band energies     occupation
    259       2.0976      2.00000
    260       2.1176      2.00000
    261       4.3482      0.00000
    262       4.3525      0.00000
 k-point     1 :       0.0000    0.0000    0.0000
  band No.  band energies     occupation
    259       2.0807      2.00000
    260       2.1161      2.00000
    261       4.2712      0.00000
    262       4.3614      0.00000
```

So r²SCAN+rVV10 has the valence top at (-0.333, 0.333, 0) and the conduction bottom at Γ, and its gap is 4.2712 − 2.1176 = 2.154 eV. The least direct gap is 2.155 eV, at Γ.

A semilocal functional tends to make gaps too narrow, so the levels were calculated again in the hybrid HSE06. A gap needs fewer k-points than a spectrum does. It was run at 500 eV on a 2×2×2 mesh, with the band edges' own points added at no weight where the mesh lacks them. r²SCAN was run first with the same settings and no rVV10, to give the starting orbitals and a gap to compare with.

```
 k-point     5 :       0.5000    0.0000    0.5000
  band No.  band energies     occupation
    259       2.1153      2.00000
    260       2.1309      2.00000
    261       4.3690      0.00000
    262       4.3836      0.00000
 k-point     1 :       0.0000    0.0000    0.0000
  band No.  band energies     occupation
    259       2.0922      2.00000
    260       2.1276      2.00000
    261       4.2923      0.00000
    262       4.3810      0.00000
```

Its gap is 4.2923 − 2.1309 = 2.161 eV, and its least direct gap among these few points 2.165 eV. The hybrid then took these settings and cycles.

```
ENCUT = 500
NBANDS = 320
GGA = PE
LHFCALC = True
HFSCREEN = 0.20787
PRECFOCK = Fast
```

```
       N       E                     dE             d eps       ncg     rms          rms(c)
DAV:   1    -0.561164299689E+03   -0.56116E+03   -0.92314E+00  8112   0.284E+01    0.930E+00
DAV:   2    -0.560493641449E+03    0.67066E+00   -0.14047E+00  8512   0.115E+01    0.670E+00
DAV:   3    -0.560632057385E+03   -0.13842E+00   -0.66722E-01  8960   0.614E+00    0.689E+00
DAV:   4    -0.560579852222E+03    0.52205E-01   -0.13239E-01  8224   0.303E+00    0.533E+00
DAV:   5    -0.560588376688E+03   -0.85245E-02   -0.86396E-02  7632   0.156E+00    0.427E+00
DAV:   6    -0.560587093914E+03    0.12828E-02   -0.14128E-02  5760   0.110E+00    0.341E+00
DAV:   7    -0.560586689005E+03    0.40491E-03   -0.43006E-03  3952   0.629E-01
   1 F= -.56058669E+03 E0= -.56058669E+03  d E =-.316279E-56
```

These are its levels at every point that was run.

```
 k-point     1 :       0.0000    0.0000    0.0000
  band No.  band energies     occupation
    259       1.3650      2.00000
    260       1.4051      2.00000
    261       4.7494      0.00000
    262       4.8439      0.00000
 k-point     2 :       0.5000    0.0000    0.0000
  band No.  band energies     occupation
    259       1.3818      2.00000
    260       1.3941      2.00000
    261       4.8140      0.00000
    262       4.8235      0.00000
 k-point     3 :       0.5000    0.5000    0.0000
  band No.  band energies     occupation
    259       1.3594      2.00000
    260       1.4077      2.00000
    261       4.8215      0.00000
    262       4.8695      0.00000
 k-point     4 :       0.0000    0.0000    0.5000
  band No.  band energies     occupation
    259       1.3734      2.00000
    260       1.3734      2.00000
    261       4.8310      0.00000
    262       4.8311      0.00000
 k-point     5 :       0.5000    0.0000    0.5000
  band No.  band energies     occupation
    259       1.3853      2.00000
    260       1.4015      2.00000
    261       4.8267      0.00000
    262       4.8505      0.00000
 k-point     6 :       0.5000    0.5000    0.5000
  band No.  band energies     occupation
    259       1.3981      2.00000
    260       1.3981      2.00000
    261       4.7989      0.00000
    262       4.7989      0.00000
 k-point     7 :      -0.3333    0.3333    0.0000
  band No.  band energies     occupation
    259       1.3778      2.00000
    260       1.4039      2.00000
    261       4.8292      0.00000
    262       4.8385      0.00000
```

The valence top lies at (0.5, 0.5, 0) and the conduction bottom at Γ, so the gap is 4.7494 − 1.4077 = 3.342 eV. Among these points the least direct gap is 3.344 eV, at Γ. At the same settings the hybrid thus changes the gap by +1.180 eV. Those settings, with no rVV10, a lower cutoff and fewer points, take the gap from r²SCAN+rVV10's 2.154 to 2.161 eV, which no error bar here covers. Against the gap of the spectrum's own bands, HSE06's lies 3.3417 − 2.1536 = 1.1881 eV higher. Moving all their empty levels up by that puts their least direct gap at 2.155 + 1.188 = 3.34 eV.

For an error bar both were run again on a 2×2×1 mesh. First r²SCAN, then HSE06:

```
 k-point     4 :      -0.3333    0.3333    0.0000
  band No.  band energies     occupation
    259       2.1093      2.00000
    260       2.1292      2.00000
    261       4.3691      0.00000
    262       4.3723      0.00000
 k-point     1 :       0.0000    0.0000    0.0000
  band No.  band energies     occupation
    259       2.0923      2.00000
    260       2.1277      2.00000
    261       4.2926      0.00000
    262       4.3814      0.00000
```

```
 k-point     3 :       0.5000    0.5000    0.0000
  band No.  band energies     occupation
    259       1.3584      2.00000
    260       1.4058      2.00000
    261       4.8232      0.00000
    262       4.8712      0.00000
 k-point     1 :       0.0000    0.0000    0.0000
  band No.  band energies     occupation
    259       1.3631      2.00000
    260       1.4032      2.00000
    261       4.7509      0.00000
    262       4.8456      0.00000
```

Here the gaps are 4.2926 − 2.1292 = 2.163 eV and 4.7509 − 1.4058 = 3.345 eV, so the hybrid's change is +1.182 eV. HSE06's gaps on the two meshes differ by |3.3417 − 3.3451| = 0.0034 eV.

Heavy atoms' orbitals make up part of the band edges, so r²SCAN was also run with spinors and spin–orbit coupling, self-consistently on a 2×2×1 mesh with the band edges' own points added. These are the edges without the coupling, and then with it, where each level holds one electron.

```
 k-point     4 :      -0.3333    0.3333    0.0000
  band No.  band energies     occupation
    259       1.8950      2.00000
    260       1.9148      2.00000
    261       4.1548      0.00000
    262       4.1580      0.00000
 k-point     1 :       0.0000    0.0000    0.0000
  band No.  band energies     occupation
    259       1.8780      2.00000
    260       1.9134      2.00000
    261       4.0784      0.00000
    262       4.1669      0.00000
```

```
 k-point     4 :      -0.3333    0.3333    0.0000
  band No.  band energies     occupation
    517       1.9250      1.00000
    518       1.9250      1.00000
    519       1.9527      1.00000
    520       1.9527      1.00000
    521       4.1551      0.00000
    522       4.1551      0.00000
    523       4.1587      0.00000
    524       4.1587      0.00000
 k-point     1 :       0.0000    0.0000    0.0000
  band No.  band energies     occupation
    517       1.9210      1.00000
    518       1.9210      1.00000
    519       1.9513      1.00000
    520       1.9513      1.00000
    521       4.0787      0.00000
    522       4.0787      0.00000
    523       4.1676      0.00000
    524       4.1676      0.00000
```

The gap goes from 4.0784 − 1.9148 = 2.164 eV to 4.0787 − 1.9527 = 2.126 eV, a change of -0.038 eV. Added to HSE06's gap, that gives 3.30 eV. The spectrum below leaves the coupling out.

#### Which transitions are allowed

A transition's oscillator strength along an axis is f = ΔE |r|² / (ħ²/2m), with r the dipole between its two states, read from VASP's file WAVEDER. It is added up over degenerate levels, for one spin. ħ²/2m is 3.810 eV Å². Here and below, physical constants are CODATA's. V1 is the highest filled band and C1 the lowest empty one. Here a transition counts as allowed if f reaches 0.05 along some axis, as forbidden if it stays under 0.001, and as weak in between. These are the lowest at the points of the further run, among those from at most the 11 highest filled bands to at most the 7 lowest empty ones, with r²SCAN+rVV10's own energies.

At Γ:

| ΔE (eV) | From | To | r² along x, y, z (Å²) | f along x | f along y | f along z | Kind |
| --- | --- | --- | --- | --- | --- | --- | --- |
| 2.155 | V1 (Ag d 64% and O p 24%) | C1 (V d 82% and O p 13%) | 0.0000, 0.0000, 0.0000 | 0.0000 | 0.0000 | 0.0000 | forbidden |
| 2.191 | V2 (Ag d 65% and O p 23%) | C1 (V d 82% and O p 13%) | 0.0000, 0.0089, 0.0000 | 0.0000 | 0.0051 | 0.0000 | weak |
| 2.226 | V3 (Ag d 65%, O p 21% and V d 11%) | C1 (V d 82% and O p 13%) | 0.0216, 0.0000, 0.0026 | 0.0126 | 0.0000 | 0.0015 | weak |
| 2.245 | V1 (Ag d 64% and O p 24%) | C2 (V d 79% and O p 17%) | 0.0000, 0.0000, 0.0000 | 0.0000 | 0.0000 | 0.0000 | forbidden |
| 2.251 | V4 (Ag d 65%, O p 22% and V d 10%) | C1 (V d 82% and O p 13%) | 0.0000, 0.0000, 0.0000 | 0.0000 | 0.0000 | 0.0000 | forbidden |
| 2.281 | V2 (Ag d 65% and O p 23%) | C2 (V d 79% and O p 17%) | 0.0774, 0.0000, 0.2440 | 0.0464 | 0.0000 | 0.1460 | allowed |
| 2.298 | V1 (Ag d 64% and O p 24%) | C3 (V d 77% and O p 18%) | 0.0135, 0.0000, 0.0372 | 0.0082 | 0.0000 | 0.0224 | weak |
| 2.316 | V3 (Ag d 65%, O p 21% and V d 11%) | C2 (V d 79% and O p 17%) | 0.0000, 0.0085, 0.0000 | 0.0000 | 0.0052 | 0.0000 | weak |
| 2.333 | V2 (Ag d 65% and O p 23%) | C3 (V d 77% and O p 18%) | 0.0000, 0.0000, 0.0000 | 0.0000 | 0.0000 | 0.0000 | forbidden |
| 2.341 | V4 (Ag d 65%, O p 22% and V d 10%) | C2 (V d 79% and O p 17%) | 0.0000, 0.0000, 0.0000 | 0.0000 | 0.0000 | 0.0000 | forbidden |
| 2.367 | V1 (Ag d 64% and O p 24%) | C4 (V d 76% and O p 21%) | 0.0000, 0.0000, 0.0406 | 0.0000 | 0.0000 | 0.0252 | weak |
| 2.368 | V3 (Ag d 65%, O p 21% and V d 11%) | C3 (V d 77% and O p 18%) | 0.0000, 0.0000, 0.0000 | 0.0000 | 0.0000 | 0.0000 | forbidden |

At (-0.333, 0.333, 0):

| ΔE (eV) | From | To | r² along x, y, z (Å²) | f along x | f along y | f along z | Kind |
| --- | --- | --- | --- | --- | --- | --- | --- |
| 2.231 | V1 (Ag d 65% and O p 23%) | C1 (V d 81% and O p 14%) | 0.0000, 0.0084, 0.0000 | 0.0000 | 0.0049 | 0.0000 | weak |
| 2.235 | V1 (Ag d 65% and O p 23%) | C2 (V d 79% and O p 17%) | 0.0129, 0.0000, 0.0046 | 0.0076 | 0.0000 | 0.0027 | weak |
| 2.251 | V2 (Ag d 66% and O p 23%) | C1 (V d 81% and O p 14%) | 0.1211, 0.0000, 0.1161 | 0.0716 | 0.0000 | 0.0686 | allowed |
| 2.255 | V2 (Ag d 66% and O p 23%) | C2 (V d 79% and O p 17%) | 0.0000, 0.0096, 0.0000 | 0.0000 | 0.0057 | 0.0000 | weak |
| 2.308 | V1 (Ag d 65% and O p 23%) | C3 (V d 78% and O p 18%) | 0.0000, 0.0451, 0.0000 | 0.0000 | 0.0273 | 0.0000 | weak |
| 2.317 | V3 (Ag d 64%, O p 21% and V d 11%) | C1 (V d 81% and O p 14%) | 0.0000, 0.0040, 0.0000 | 0.0000 | 0.0024 | 0.0000 | weak |
| 2.321 | V3 (Ag d 64%, O p 21% and V d 11%) | C2 (V d 79% and O p 17%) | 0.0013, 0.0000, 0.0128 | 0.0008 | 0.0000 | 0.0078 | weak |
| 2.328 | V2 (Ag d 66% and O p 23%) | C3 (V d 78% and O p 18%) | 0.0061, 0.0000, 0.0313 | 0.0037 | 0.0000 | 0.0191 | weak |
| 2.340 | V4 (Ag d 65%, O p 21% and V d 12%) | C1 (V d 81% and O p 14%) | 0.0004, 0.0000, 0.0495 | 0.0003 | 0.0000 | 0.0304 | weak |
| 2.345 | V4 (Ag d 65%, O p 21% and V d 12%) | C2 (V d 79% and O p 17%) | 0.0000, 0.0400, 0.0000 | 0.0000 | 0.0246 | 0.0000 | weak |
| 2.348 | V1 (Ag d 65% and O p 23%) | C4 (V d 77% and O p 19%) | 0.0029, 0.0000, 0.0052 | 0.0018 | 0.0000 | 0.0032 | weak |
| 2.362 | V1 (Ag d 65% and O p 23%) | C5 (V d 75% and O p 19%) | 0.0000, 0.1849, 0.0000 | 0.0000 | 0.1146 | 0.0000 | allowed |

The lowest transition, at Γ, goes from Ag d 64% and O p 24% to V d 82% and O p 13%. It is forbidden. The lowest allowed one at the points listed lies 0.096 eV higher, at (-0.333, 0.333, 0).

#### The spectrum

These are rows of VASP's imaginary part, every 0.1 eV and then every 0.5, on the 3×3×2 mesh, from just under the gap, before any shift.

```
  frequency dependent IMAGINARY DIELECTRIC FUNCTION (independent particle, no local field effects) density-density
     E(ev)      X         Y         Z        XY        YZ        ZX
    1.900000    0.000000    0.000000    0.000000    0.000000    0.000000    0.000000
    2.000000    0.000000    0.000000    0.000000    0.000000    0.000000    0.000000
    2.100000    0.000000    0.000000    0.000000    0.000000    0.000000    0.000000
    2.200000    0.117538    0.093641    0.137168    0.000000   -0.000000   -0.119933
    2.300000    0.455131    0.604663    1.723022    0.000000   -0.000000   -0.616527
    2.400000    1.322295    7.695195    1.938564    0.000000   -0.000000   -0.920405
    2.500000    0.812762    1.344000    1.475829    0.000000   -0.000000   -0.654616
    2.600000    1.434660    1.021644    2.127505    0.000000   -0.000000   -1.305204
    2.700000    1.162632    1.605833    3.165895    0.000000   -0.000000   -1.567419
    2.800000    0.418681    0.724546    1.953107    0.000000   -0.000000   -0.644793
    2.900000    0.285932    0.353684    1.728986    0.000000   -0.000000   -0.554267
    3.000000    0.732916    0.750067    2.756365    0.000000   -0.000000   -0.931058
    3.100000    1.081416    1.065404    3.099390    0.000000   -0.000000   -1.001497
    3.200000    1.380623    1.011578    2.740007    0.000000   -0.000000   -0.887756
    3.300000    0.835015    1.159592    1.714797    0.000000   -0.000000   -0.723847
    3.400000    0.924294    0.444092    2.106148    0.000000   -0.000000   -0.714507
    3.500000    1.897918    0.759817    3.083611    0.000000   -0.000000   -0.487682
    3.600000    1.295842    1.468705    2.470447    0.000000   -0.000000   -0.522459
    3.700000    1.893656    1.689351    2.673092    0.000000   -0.000000   -0.351890
    3.800000    1.249733    0.986811    1.617088    0.000000   -0.000000   -0.330423
    3.900000    1.989785    2.341560    1.859218    0.000000   -0.000000   -0.117181
    4.000000    5.549673    3.873460    3.009959   -0.000000   -0.000000    1.168133
    4.100000    2.755653    3.643952    2.536709    0.000000   -0.000000   -0.201864
    4.200000    4.803481    3.510332    4.663291   -0.000000   -0.000000    0.976207
    4.300000    4.213226    3.440123    3.833224    0.000000   -0.000000   -0.157581
    4.400000    3.023049    4.627342    3.112738    0.000000   -0.000000    0.142605
    4.500000    2.087857    3.982714    2.867097    0.000000   -0.000000    0.000564
    4.600000    3.001601    3.997457    4.022866    0.000000   -0.000000   -1.151863
    4.700000    2.094586    3.852650    2.795817   -0.000000   -0.000000    0.459826
    4.800000    3.653980    6.949321    4.430942   -0.000000   -0.000000    1.224946
    4.900000    3.191836    8.126906    3.663678   -0.000000   -0.000000    0.071641
    5.000000    3.694763    5.153056    3.635189    0.000000   -0.000000   -0.310182
    5.100000    4.648397    8.278369    5.198522    0.000000   -0.000000   -0.984803
    5.200000    3.657317    7.887493    4.192921    0.000000   -0.000000   -1.311073
    5.300000    4.867438    7.903373    4.365764    0.000000   -0.000000   -0.551889
    5.400000    3.330502    5.949927    4.691004    0.000000   -0.000000   -0.882349
    5.500000    3.225900    3.150212    4.456626    0.000000   -0.000000   -0.657208
    5.600000    3.512922    3.420543    4.456208    0.000000   -0.000000   -1.650912
    5.700000    3.066850    3.752622    3.694430    0.000000   -0.000000   -1.474835
    5.800000    3.622825    4.168563    4.615018    0.000000   -0.000000   -1.846244
    5.900000    2.774779    3.574956    3.279037    0.000000   -0.000000   -1.227443
    6.000000    2.139521    2.755345    2.621768    0.000000   -0.000000   -0.799225
    6.100000    2.938746    3.417160    2.923962    0.000000   -0.000000   -0.836252
    6.200000    2.821987    3.454530    3.028537    0.000000   -0.000000   -0.732242
    6.300000    2.775066    3.187134    3.061249    0.000000   -0.000000   -0.853676
    6.400000    2.421396    2.747133    2.396855    0.000000   -0.000000   -0.617183
    6.500000    2.675011    2.347797    3.196471    0.000000   -0.000000   -0.770591
    6.600000    2.635426    3.251302    3.523102    0.000000   -0.000000   -0.996838
    6.700000    2.501565    3.072032    3.789208    0.000000   -0.000000   -0.747180
    6.800000    2.757019    3.416101    4.015697    0.000000   -0.000000   -0.918546
    6.900000    2.644785    3.506631    3.142938    0.000000   -0.000000   -0.938895
    7.000000    2.556940    3.250565    3.395051    0.000000   -0.000000   -0.714403
    7.100000    2.683280    3.046776    3.175854    0.000000   -0.000000   -0.937606
    7.200000    2.690283    3.551556    4.400655    0.000000   -0.000000   -1.579868
    7.300000    2.846810    2.938511    3.893900    0.000000   -0.000000   -1.377751
    7.400000    2.726937    3.011561    3.382935    0.000000   -0.000000   -1.217368
    7.500000    2.523179    3.118576    3.330390    0.000000   -0.000000   -1.190682
    7.600000    3.276950    3.359628    2.935376    0.000000   -0.000000   -1.030134
    7.700000    4.450828    3.543927    4.202354    0.000000   -0.000000   -0.759967
    7.800000    4.735420    3.975344    3.858991    0.000000   -0.000000   -0.153450
    7.900000    4.238039    6.403679    3.563238    0.000000   -0.000000   -0.562037
    8.000000    3.368164    4.740618    4.214959    0.000000   -0.000000   -0.396792
    8.100000    4.023215    3.839923    5.446788    0.000000   -0.000000   -1.165260
    8.200000    4.113574    3.682431    4.833586    0.000000   -0.000000   -0.347191
    8.300000    3.690949    3.606668    4.356423    0.000000   -0.000000   -0.220781
    8.400000    3.855192    3.769447    4.166681    0.000000   -0.000000   -0.993944
    8.500000    3.883896    2.659308    4.031494    0.000000   -0.000000   -1.682398
    8.600000    2.567144    2.654897    3.395677    0.000000   -0.000000   -1.122983
    8.700000    2.485086    3.027530    2.832818    0.000000   -0.000000   -0.793221
    8.800000    2.428371    3.277522    2.752382    0.000000   -0.000000   -0.678395
    8.900000    3.180111    2.401970    2.965928    0.000000   -0.000000   -0.447470
    9.000000    2.537797    2.703927    2.619866    0.000000   -0.000000   -0.409000
    9.100000    3.139098    3.207020    3.040746   -0.000000   -0.000000    0.663458
    9.200000    2.486947    3.540420    2.345755   -0.000000   -0.000000    0.314086
    9.300000    3.397378    2.633326    2.755797   -0.000000   -0.000000    1.115039
    9.400000    3.010540    1.905417    2.252197   -0.000000   -0.000000    0.938938
    9.500000    2.365969    2.235241    2.060990   -0.000000   -0.000000    0.385960
    9.600000    1.736486    1.960062    1.511479   -0.000000   -0.000000    0.307663
    9.700000    1.682730    2.001184    1.495069    0.000000   -0.000000    0.007734
    9.800000    1.827491    2.396151    1.354266    0.000000   -0.000000   -0.222933
    9.900000    1.604259    1.840848    1.309003    0.000000   -0.000000   -0.191133
   10.000000    1.355793    1.684032    1.182360    0.000000   -0.000000   -0.203114
   10.100000    1.407487    1.607741    1.232953    0.000000   -0.000000   -0.034587
   10.200000    1.533720    1.565152    1.546384    0.000000   -0.000000   -0.039622
   10.300000    1.697306    1.279435    1.426271    0.000000   -0.000000   -0.201591
   10.400000    1.698996    1.584279    1.504860    0.000000   -0.000000   -0.263618
   10.500000    1.726448    1.312884    1.448920    0.000000   -0.000000   -0.338183
   10.600000    1.411958    1.298233    1.427325    0.000000   -0.000000   -0.125859
   10.700000    1.199387    1.183920    1.020670    0.000000   -0.000000   -0.083153
   10.800000    1.202668    1.183168    1.130800   -0.000000   -0.000000    0.069092
   10.900000    1.115971    1.177692    1.003004    0.000000   -0.000000   -0.040762
   11.000000    1.257256    1.205576    1.171996    0.000000   -0.000000   -0.034059
   11.100000    1.229032    1.209926    1.133759    0.000000   -0.000000    0.002908
   11.200000    1.232453    0.972729    1.294230   -0.000000   -0.000000    0.079257
   11.300000    1.145368    1.248275    1.124821    0.000000   -0.000000   -0.014077
   11.400000    1.256597    1.206320    1.145633    0.000000   -0.000000   -0.225112
   11.500000    1.301668    1.272180    1.232820    0.000000   -0.000000   -0.045855
   11.600000    1.168462    1.303988    1.220195    0.000000   -0.000000    0.040346
   11.700000    1.269615    1.472862    1.210750    0.000000   -0.000000    0.010385
   11.800000    1.245891    1.299287    1.313981   -0.000000   -0.000000    0.163940
   11.900000    1.230296    1.248485    1.460822   -0.000000   -0.000000    0.093253
   12.000000    1.203577    1.406130    1.495779   -0.000000   -0.000000    0.209135
   12.100000    1.275326    1.444565    1.491122   -0.000000   -0.000000    0.254165
   12.500000    1.433645    1.346602    1.478785   -0.000000   -0.000000    0.164802
   13.000000    1.259188    1.163245    1.231774   -0.000000   -0.000000    0.119766
   13.500000    1.051250    1.197234    1.011067   -0.000000   -0.000000    0.097031
   14.000000    0.968697    1.069095    1.231706   -0.000000   -0.000000    0.222861
   14.500000    0.988332    1.176056    1.044768   -0.000000   -0.000000    0.157147
   15.000000    0.947758    1.159441    1.212005   -0.000000   -0.000000    0.065883
   15.500000    0.936074    0.944034    0.974101   -0.000000   -0.000000    0.064760
   16.000000    1.013386    0.803260    1.010174   -0.000000   -0.000000    0.086162
   16.500000    0.919900    0.741837    0.831749   -0.000000   -0.000000    0.040657
   17.000000    0.977992    0.949712    0.992253   -0.000000   -0.000000    0.011065
   17.500000    1.426396    0.923050    1.217285   -0.000000   -0.000000    0.078477
   18.000000    1.622751    1.398121    1.335808   -0.000000   -0.000000    0.079396
   18.500000    1.899501    1.373094    1.276956   -0.000000   -0.000000    0.092580
   19.000000    1.131863    0.810866    1.098289    0.000000   -0.000000   -0.115576
   19.500000    1.487461    1.099074    1.348031    0.000000   -0.000000   -0.076321
   20.000000    1.617310    1.260598    1.932576   -0.000000   -0.000000    0.267651
   20.500000    1.810371    1.954385    1.621689    0.000000   -0.000000    0.027133
   21.000000    1.572739    1.336285    1.257041   -0.000000   -0.000000    0.098905
   21.500000    1.362674    1.179899    1.226253    0.000000   -0.000000   -0.019881
   22.000000    0.999682    1.024267    1.166932    0.000000   -0.000000   -0.058240
   22.500000    1.111553    1.298135    1.351787    0.000000   -0.000000   -0.036310
```

Every transition under 30 eV was moved up by the 1.188 eV that brings the gap to HSE06's, with its dipole kept, and ε₁ was found again. That takes the mean static permittivity from 4.38 to 3.82, with principal values from 3.26 to 4.20.

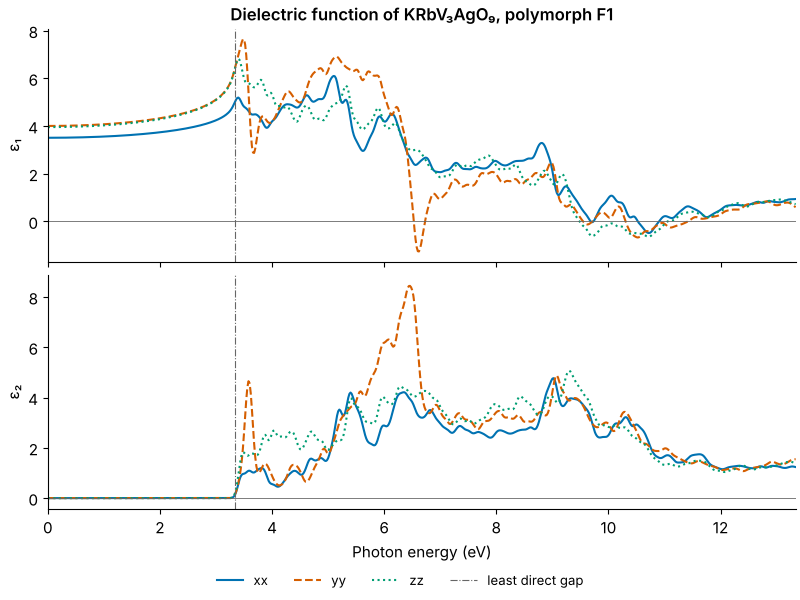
Ordering F1-1 (C2/c). The real (top) and imaginary (bottom) diagonal parts of the dielectric tensor from independent transitions in r²SCAN+rVV10, moved up by 1.19 eV to HSE06's gap, smoothed by 0.05 eV.

The table gives the tensor that results, in the axes above, each value as a mean over 0.02 eV. The complex index is n + ik = √ε, the absorption coefficient is α = 4πk/λ, and the reflectance face on is |(√ε − 1)/(√ε + 1)|². In the table n, k and α are those of the mean of the tensor's diagonal, and R is the mean over its three principal polarisations.

| Energy (eV) | ε₁ xx | ε₁ yy | ε₁ zz | ε₁ xz | ε₂ xx | ε₂ yy | ε₂ zz | ε₂ xz | n | k | α (1/µm) | R (%) |
| --- | --- | --- | --- | --- | --- | --- | --- | --- | --- | --- | --- | --- |
| 0.0 | 3.51 | 4.00 | 3.95 | -0.41 | 0.00 | 0.00 | 0.00 | 0.00 | 1.954 | 0.000 | 0.00 | 10.4 |
| 0.5 | 3.52 | 4.02 | 3.97 | -0.42 | 0.00 | 0.00 | 0.00 | 0.00 | 1.958 | 0.000 | 0.00 | 10.5 |
| 1.0 | 3.56 | 4.07 | 4.02 | -0.43 | 0.00 | 0.00 | 0.00 | 0.00 | 1.971 | 0.000 | 0.00 | 10.6 |
| 1.5 | 3.63 | 4.17 | 4.12 | -0.45 | 0.00 | 0.00 | 0.00 | 0.00 | 1.993 | 0.000 | 0.00 | 11.0 |
| 2.0 | 3.74 | 4.32 | 4.29 | -0.50 | 0.00 | 0.00 | 0.00 | 0.00 | 2.029 | 0.000 | 0.00 | 11.5 |
| 2.4 | 3.87 | 4.52 | 4.49 | -0.56 | 0.00 | 0.00 | 0.00 | 0.00 | 2.072 | 0.000 | 0.00 | 12.1 |
| 2.5 | 3.91 | 4.58 | 4.56 | -0.58 | 0.00 | 0.00 | 0.00 | 0.00 | 2.086 | 0.000 | 0.00 | 12.3 |
| 2.6 | 3.96 | 4.66 | 4.63 | -0.60 | 0.00 | 0.00 | 0.00 | 0.00 | 2.101 | 0.000 | 0.00 | 12.5 |
| 2.7 | 4.01 | 4.74 | 4.72 | -0.63 | 0.00 | 0.00 | 0.00 | 0.00 | 2.119 | 0.000 | 0.00 | 12.8 |
| 2.8 | 4.08 | 4.84 | 4.82 | -0.66 | 0.00 | 0.00 | 0.00 | 0.00 | 2.139 | 0.000 | 0.00 | 13.1 |
| 2.9 | 4.15 | 4.95 | 4.94 | -0.71 | 0.00 | 0.00 | 0.00 | 0.00 | 2.163 | 0.000 | 0.00 | 13.4 |
| 3.0 | 4.24 | 5.10 | 5.08 | -0.76 | 0.00 | 0.00 | 0.00 | 0.00 | 2.192 | 0.000 | 0.00 | 13.8 |
| 3.1 | 4.35 | 5.29 | 5.27 | -0.84 | 0.00 | 0.00 | 0.00 | 0.00 | 2.229 | 0.000 | 0.00 | 14.3 |
| 3.2 | 4.50 | 5.56 | 5.53 | -0.96 | 0.00 | 0.00 | 0.00 | 0.00 | 2.279 | 0.000 | 0.00 | 15.0 |
| 3.3 | 4.75 | 6.01 | 5.97 | -1.18 | 0.00 | 0.00 | 0.00 | 0.00 | 2.362 | 0.000 | 0.00 | 16.2 |
| 3.4 | 5.63 | 7.35 | 7.42 | -2.08 | 0.41 | 0.59 | 0.54 | -0.44 | 2.609 | 0.099 | 3.40 | 19.4 |
| 3.5 | 4.80 | 8.97 | 5.63 | -0.76 | 0.71 | 1.85 | 2.13 | -0.94 | 2.562 | 0.305 | 10.81 | 19.5 |
| 3.6 | 4.47 | 3.91 | 5.83 | -0.92 | 1.50 | 6.93 | 2.10 | -1.19 | 2.305 | 0.761 | 27.78 | 20.8 |
| 3.7 | 4.73 | 2.90 | 5.61 | -1.00 | 0.93 | 0.86 | 1.29 | -0.76 | 2.115 | 0.243 | 9.11 | 13.0 |
| 3.8 | 4.27 | 4.62 | 6.08 | -0.73 | 1.28 | 1.19 | 1.95 | -1.23 | 2.258 | 0.326 | 12.56 | 15.7 |
| 3.9 | 3.45 | 4.10 | 4.28 | 0.64 | 0.84 | 1.36 | 2.49 | -1.05 | 2.023 | 0.386 | 15.28 | 13.5 |
| 4.0 | 4.38 | 4.12 | 6.23 | -0.70 | 0.60 | 0.75 | 2.84 | -1.09 | 2.238 | 0.312 | 12.65 | 15.3 |
| 4.1 | 4.51 | 4.58 | 4.96 | -0.09 | 0.35 | 0.39 | 2.05 | -0.65 | 2.174 | 0.214 | 8.88 | 14.5 |
| 4.2 | 4.79 | 5.07 | 4.38 | 0.06 | 0.60 | 0.58 | 2.52 | -0.73 | 2.197 | 0.281 | 11.96 | 15.4 |
| 4.3 | 4.81 | 5.68 | 4.79 | 0.12 | 0.99 | 1.14 | 2.94 | -0.83 | 2.286 | 0.370 | 16.12 | 16.9 |
| 4.4 | 4.65 | 5.21 | 4.06 | 0.04 | 1.06 | 1.08 | 2.74 | -0.71 | 2.186 | 0.372 | 16.59 | 15.6 |
| 4.5 | 4.75 | 4.93 | 4.36 | 0.26 | 0.79 | 1.11 | 1.62 | -0.64 | 2.180 | 0.269 | 12.26 | 14.7 |
| 4.6 | 5.39 | 5.34 | 4.88 | 0.28 | 0.92 | 0.37 | 2.22 | -0.65 | 2.295 | 0.255 | 11.90 | 16.4 |
| 4.7 | 4.88 | 6.08 | 4.63 | -0.06 | 1.81 | 0.89 | 3.05 | -0.54 | 2.317 | 0.414 | 19.70 | 17.6 |
| 4.8 | 5.09 | 6.16 | 4.29 | 0.19 | 1.58 | 1.53 | 2.52 | -0.52 | 2.312 | 0.406 | 19.74 | 17.3 |
| 4.9 | 4.84 | 6.66 | 4.29 | 0.33 | 1.66 | 2.14 | 2.83 | -0.32 | 2.343 | 0.471 | 23.41 | 18.0 |
| 5.0 | 5.81 | 6.28 | 4.90 | -0.07 | 1.38 | 1.19 | 1.86 | -0.52 | 2.399 | 0.308 | 15.63 | 17.7 |
| 5.1 | 5.99 | 6.68 | 4.86 | 0.69 | 2.33 | 2.47 | 2.07 | -0.16 | 2.461 | 0.465 | 24.06 | 19.2 |
| 5.2 | 4.91 | 6.57 | 4.72 | 0.05 | 4.46 | 3.63 | 2.51 | 0.46 | 2.434 | 0.726 | 38.26 | 21.0 |
| 5.3 | 5.36 | 6.62 | 5.84 | 0.06 | 3.18 | 3.73 | 2.55 | 0.09 | 2.517 | 0.626 | 33.63 | 21.1 |
| 5.4 | 4.26 | 6.63 | 4.89 | -0.14 | 5.22 | 3.94 | 5.04 | 1.22 | 2.484 | 0.953 | 52.13 | 24.2 |
| 5.5 | 3.33 | 6.39 | 4.32 | -0.36 | 4.01 | 3.46 | 3.75 | -0.29 | 2.310 | 0.809 | 45.11 | 20.8 |
| 5.6 | 2.71 | 5.29 | 3.53 | 0.03 | 3.03 | 4.39 | 3.17 | 0.37 | 2.129 | 0.830 | 47.09 | 18.6 |
| 5.7 | 3.36 | 6.57 | 4.28 | -0.25 | 2.10 | 3.99 | 3.08 | 0.12 | 2.278 | 0.671 | 38.76 | 18.2 |
| 5.8 | 3.55 | 6.08 | 4.08 | -0.32 | 2.33 | 4.72 | 2.91 | -0.25 | 2.260 | 0.735 | 43.18 | 18.6 |
| 5.9 | 4.72 | 6.58 | 5.27 | 0.07 | 2.65 | 4.83 | 3.46 | 0.77 | 2.464 | 0.740 | 44.27 | 21.3 |
| 6.0 | 3.84 | 4.78 | 3.66 | -1.10 | 2.98 | 5.92 | 3.83 | 0.87 | 2.235 | 0.949 | 57.72 | 21.8 |
| 6.1 | 4.56 | 4.16 | 3.99 | -1.49 | 3.08 | 6.78 | 3.53 | 0.11 | 2.280 | 0.979 | 60.53 | 22.5 |
| 6.2 | 4.37 | 5.18 | 4.58 | -1.98 | 3.91 | 5.75 | 3.95 | -0.32 | 2.372 | 0.957 | 60.12 | 23.0 |
| 6.3 | 3.24 | 3.83 | 3.09 | -1.55 | 4.21 | 8.25 | 4.60 | -0.79 | 2.236 | 1.271 | 81.16 | 25.7 |
| 6.4 | 2.65 | 3.77 | 3.11 | -0.71 | 4.06 | 8.97 | 4.57 | -1.18 | 2.219 | 1.322 | 85.78 | 25.5 |
| 6.5 | 2.57 | 1.39 | 2.80 | -0.72 | 4.29 | 8.15 | 4.02 | -0.71 | 2.023 | 1.356 | 89.33 | 25.7 |
| 6.6 | 2.45 | -1.77 | 2.87 | -0.88 | 3.50 | 5.63 | 4.31 | -0.79 | 1.705 | 1.313 | 87.83 | 26.8 |
| 6.7 | 2.53 | -0.34 | 2.53 | -1.36 | 3.18 | 3.31 | 4.18 | -0.88 | 1.653 | 1.075 | 73.03 | 22.0 |
| 6.8 | 2.73 | 0.58 | 2.25 | -1.02 | 3.71 | 3.17 | 4.40 | -1.81 | 1.739 | 1.081 | 74.53 | 19.9 |
| 6.9 | 2.08 | 1.38 | 2.38 | -0.39 | 3.30 | 4.03 | 4.07 | -1.55 | 1.763 | 1.078 | 75.40 | 19.3 |
| 7.0 | 1.91 | 0.73 | 1.52 | 0.08 | 3.10 | 3.54 | 3.65 | -1.56 | 1.595 | 1.075 | 76.29 | 18.9 |
| 7.1 | 2.14 | 1.28 | 1.77 | 0.16 | 2.73 | 3.54 | 3.22 | -1.10 | 1.633 | 0.968 | 69.65 | 17.1 |
| 7.2 | 2.22 | 1.86 | 1.98 | 0.06 | 2.39 | 2.72 | 2.70 | -0.75 | 1.631 | 0.799 | 58.28 | 13.7 |
| 7.3 | 2.52 | 1.86 | 2.50 | 0.02 | 2.80 | 3.32 | 2.96 | -0.80 | 1.745 | 0.867 | 64.14 | 15.9 |
| 7.4 | 2.04 | 1.24 | 2.01 | 0.20 | 2.77 | 3.06 | 3.00 | -0.77 | 1.612 | 0.913 | 68.47 | 16.0 |
| 7.5 | 2.22 | 1.56 | 2.53 | 0.09 | 2.78 | 3.25 | 3.21 | -0.89 | 1.709 | 0.902 | 68.54 | 16.3 |
| 7.6 | 2.33 | 1.46 | 2.62 | -0.10 | 2.41 | 2.64 | 2.71 | -0.68 | 1.657 | 0.780 | 60.10 | 13.8 |
| 7.7 | 2.20 | 2.07 | 2.59 | -0.09 | 2.72 | 2.59 | 3.20 | -0.78 | 1.722 | 0.824 | 64.32 | 14.7 |
| 7.8 | 2.16 | 1.82 | 2.53 | 0.12 | 2.62 | 2.89 | 3.19 | -0.79 | 1.702 | 0.852 | 67.39 | 15.2 |
| 7.9 | 2.30 | 2.14 | 2.83 | -0.09 | 2.47 | 3.08 | 3.90 | -0.88 | 1.789 | 0.880 | 70.49 | 16.1 |
| 8.0 | 2.58 | 1.97 | 2.33 | -0.08 | 2.76 | 3.45 | 3.92 | -0.85 | 1.785 | 0.945 | 76.65 | 17.4 |
| 8.1 | 2.37 | 1.36 | 2.18 | 0.06 | 2.70 | 3.49 | 3.42 | -0.90 | 1.692 | 0.946 | 77.66 | 17.1 |
| 8.2 | 2.32 | 1.82 | 2.41 | -0.26 | 2.56 | 3.40 | 3.46 | -0.89 | 1.733 | 0.906 | 75.29 | 16.2 |
| 8.3 | 2.43 | 1.68 | 2.17 | -0.04 | 2.67 | 3.06 | 3.29 | -1.03 | 1.697 | 0.886 | 74.50 | 15.7 |
| 8.4 | 2.47 | 1.64 | 2.24 | 0.07 | 2.68 | 3.56 | 4.43 | -1.52 | 1.768 | 1.005 | 85.60 | 18.3 |
| 8.5 | 2.47 | 1.73 | 1.64 | 0.37 | 2.69 | 2.79 | 3.75 | -1.13 | 1.672 | 0.921 | 79.31 | 16.5 |
| 8.6 | 2.80 | 1.69 | 1.65 | 0.20 | 2.96 | 2.99 | 3.66 | -1.39 | 1.710 | 0.937 | 81.66 | 16.9 |
| 8.7 | 2.80 | 2.18 | 1.55 | 0.66 | 2.51 | 3.14 | 3.20 | -1.10 | 1.709 | 0.863 | 76.12 | 16.4 |
| 8.8 | 3.32 | 1.92 | 1.96 | 0.89 | 3.43 | 3.75 | 3.25 | -1.07 | 1.820 | 0.955 | 85.16 | 18.8 |
| 8.9 | 2.93 | 1.97 | 2.09 | 1.04 | 4.68 | 3.15 | 4.20 | -0.65 | 1.867 | 1.074 | 96.87 | 20.7 |
| 9.0 | 2.69 | 2.58 | 1.79 | 1.22 | 5.20 | 4.25 | 4.26 | -0.15 | 1.936 | 1.180 | 107.65 | 23.3 |
| 9.1 | 0.84 | 0.33 | 1.64 | 0.11 | 4.02 | 5.75 | 3.46 | -0.63 | 1.650 | 1.336 | 123.19 | 24.6 |
| 9.2 | 1.44 | 0.89 | 2.03 | 0.66 | 3.79 | 4.74 | 4.72 | -0.15 | 1.747 | 1.265 | 117.96 | 23.9 |
| 9.3 | 1.24 | 0.89 | 0.99 | 0.58 | 4.32 | 3.73 | 5.65 | -0.60 | 1.692 | 1.350 | 127.25 | 25.2 |
| 9.4 | 0.84 | 0.67 | 0.08 | 0.43 | 3.82 | 3.68 | 4.65 | -0.38 | 1.520 | 1.333 | 126.96 | 25.1 |
| 9.5 | 0.56 | 0.24 | -0.11 | -0.27 | 3.82 | 3.80 | 4.46 | -0.58 | 1.460 | 1.379 | 132.76 | 26.5 |
| 9.6 | 0.27 | -0.18 | -0.20 | 0.19 | 3.60 | 3.58 | 4.08 | -1.27 | 1.363 | 1.377 | 134.00 | 26.6 |
| 9.7 | -0.49 | 0.07 | -0.97 | 0.90 | 3.19 | 2.91 | 3.51 | -1.40 | 1.177 | 1.360 | 133.70 | 26.8 |
| 9.8 | 0.26 | 0.29 | -0.64 | 1.08 | 2.45 | 2.85 | 3.19 | -1.19 | 1.184 | 1.196 | 118.80 | 22.5 |
| 9.9 | 0.67 | 0.33 | 0.03 | 1.35 | 2.54 | 2.93 | 3.05 | -0.74 | 1.267 | 1.122 | 112.57 | 22.0 |
| 10.0 | 1.02 | 0.16 | -0.10 | 1.59 | 2.38 | 3.06 | 2.68 | -0.45 | 1.243 | 1.089 | 110.33 | 23.2 |
| 10.1 | 1.06 | 0.53 | -0.05 | 1.76 | 2.97 | 2.53 | 2.87 | -0.19 | 1.295 | 1.079 | 110.44 | 23.1 |
| 10.2 | 0.82 | 0.90 | -0.32 | 1.60 | 2.67 | 2.93 | 2.57 | -0.26 | 1.270 | 1.072 | 110.78 | 23.0 |
| 10.3 | 0.73 | 0.21 | -0.34 | 1.37 | 3.27 | 3.59 | 2.90 | 0.84 | 1.315 | 1.237 | 129.12 | 27.9 |
| 10.4 | 0.17 | -0.50 | -0.53 | 0.90 | 2.81 | 3.39 | 2.58 | 0.35 | 1.151 | 1.270 | 133.91 | 28.2 |
| 10.5 | 0.22 | -0.71 | -0.52 | 0.83 | 3.75 | 2.85 | 2.78 | 1.35 | 1.185 | 1.319 | 140.39 | 31.1 |
| 10.6 | -0.10 | -0.54 | -0.42 | 0.34 | 3.09 | 2.03 | 2.38 | 1.01 | 1.042 | 1.200 | 128.88 | 27.8 |
| 10.7 | -0.51 | -0.51 | -0.68 | 0.09 | 2.48 | 2.18 | 2.09 | 0.64 | 0.936 | 1.202 | 130.41 | 28.7 |
| 10.8 | -0.39 | -0.35 | -0.50 | -0.20 | 1.76 | 1.91 | 1.56 | 0.29 | 0.830 | 1.050 | 114.96 | 25.4 |
| 10.9 | -0.13 | -0.24 | -0.42 | -0.11 | 1.61 | 1.85 | 1.48 | -0.03 | 0.838 | 0.983 | 108.61 | 23.1 |
| 11.0 | 0.23 | -0.11 | -0.10 | 0.11 | 1.74 | 2.11 | 1.32 | -0.19 | 0.930 | 0.927 | 103.40 | 18.9 |
| 11.1 | 0.14 | -0.26 | 0.09 | 0.15 | 1.70 | 1.89 | 1.39 | -0.23 | 0.909 | 0.914 | 102.87 | 18.7 |
| 11.2 | 0.20 | -0.18 | 0.13 | 0.24 | 1.31 | 1.67 | 1.20 | -0.19 | 0.849 | 0.820 | 93.04 | 16.9 |
| 11.3 | 0.43 | -0.15 | 0.34 | 0.31 | 1.43 | 1.51 | 1.27 | -0.01 | 0.901 | 0.778 | 89.11 | 15.3 |
| 11.4 | 0.69 | -0.05 | 0.29 | 0.13 | 1.51 | 1.43 | 1.37 | -0.10 | 0.943 | 0.761 | 87.89 | 14.0 |
| 11.5 | 0.57 | 0.16 | 0.45 | 0.24 | 1.71 | 1.34 | 1.46 | -0.18 | 0.986 | 0.762 | 88.86 | 13.2 |
| 11.6 | 0.45 | 0.13 | 0.34 | 0.37 | 1.80 | 1.58 | 1.47 | -0.23 | 0.989 | 0.818 | 96.19 | 14.8 |
| 11.7 | 0.24 | 0.14 | 0.28 | 0.43 | 1.76 | 1.37 | 1.49 | -0.30 | 0.943 | 0.818 | 96.95 | 15.4 |
| 11.8 | 0.19 | 0.15 | 0.11 | 0.48 | 1.34 | 1.26 | 1.29 | -0.06 | 0.853 | 0.760 | 90.89 | 15.9 |
| 11.9 | 0.32 | 0.19 | 0.30 | 0.40 | 1.18 | 1.22 | 1.04 | -0.08 | 0.851 | 0.674 | 81.30 | 13.2 |
| 12.0 | 0.44 | 0.22 | 0.41 | 0.37 | 1.13 | 1.09 | 1.15 | 0.05 | 0.877 | 0.641 | 77.92 | 11.9 |
| 12.1 | 0.71 | 0.46 | 0.64 | 0.36 | 1.17 | 1.19 | 1.00 | -0.05 | 0.969 | 0.578 | 70.92 | 8.8 |
| 12.2 | 0.68 | 0.50 | 0.67 | 0.36 | 1.25 | 1.19 | 1.13 | -0.02 | 0.989 | 0.601 | 74.29 | 9.1 |
| 12.3 | 0.72 | 0.48 | 0.83 | 0.37 | 1.30 | 1.21 | 1.19 | 0.03 | 1.021 | 0.604 | 75.35 | 9.0 |
| 12.4 | 0.67 | 0.59 | 0.65 | 0.25 | 1.28 | 1.03 | 1.29 | 0.06 | 0.998 | 0.600 | 75.42 | 8.6 |
| 12.5 | 0.70 | 0.73 | 0.61 | 0.18 | 1.19 | 1.23 | 1.12 | -0.06 | 1.010 | 0.584 | 74.04 | 8.0 |
| 12.6 | 0.73 | 0.74 | 0.74 | 0.48 | 1.15 | 1.18 | 1.09 | -0.17 | 1.024 | 0.558 | 71.28 | 8.2 |
| 12.7 | 0.82 | 0.74 | 0.84 | 0.42 | 1.31 | 1.27 | 1.24 | -0.03 | 1.074 | 0.592 | 76.26 | 8.4 |
| 12.8 | 0.75 | 0.80 | 0.77 | 0.44 | 1.10 | 1.27 | 1.20 | 0.04 | 1.048 | 0.566 | 73.46 | 8.1 |
| 12.9 | 0.87 | 0.82 | 0.93 | 0.49 | 1.34 | 1.48 | 1.26 | 0.06 | 1.115 | 0.609 | 79.65 | 8.9 |
| 13.0 | 0.89 | 0.70 | 0.94 | 0.45 | 1.32 | 1.37 | 1.33 | 0.22 | 1.101 | 0.608 | 80.14 | 8.7 |
| 13.1 | 0.82 | 0.74 | 0.91 | 0.37 | 1.21 | 1.25 | 1.44 | 0.12 | 1.087 | 0.598 | 79.45 | 8.3 |
| 13.2 | 0.94 | 0.79 | 0.84 | 0.40 | 1.18 | 1.38 | 1.44 | 0.22 | 1.104 | 0.603 | 80.67 | 8.3 |
| 13.3 | 0.91 | 0.69 | 0.71 | 0.31 | 1.31 | 1.53 | 1.46 | 0.26 | 1.094 | 0.655 | 88.28 | 9.5 |
| 13.5 | 0.81 | 0.58 | 0.77 | 0.19 | 1.46 | 1.51 | 1.35 | 0.11 | 1.079 | 0.667 | 91.32 | 9.7 |
| 14.0 | 0.72 | 0.64 | 0.53 | 0.19 | 1.31 | 1.18 | 1.45 | 0.14 | 1.021 | 0.643 | 91.31 | 9.4 |
| 14.5 | 0.69 | 0.61 | 0.72 | 0.10 | 0.97 | 1.17 | 1.13 | 0.02 | 0.989 | 0.550 | 80.83 | 7.1 |
| 15.0 | 0.87 | 0.72 | 0.82 | 0.22 | 1.03 | 1.11 | 1.21 | 0.09 | 1.045 | 0.535 | 81.39 | 6.7 |
| 15.5 | 0.81 | 0.84 | 0.73 | 0.08 | 0.94 | 1.12 | 1.10 | 0.08 | 1.027 | 0.512 | 80.40 | 6.0 |
| 16.0 | 0.83 | 0.77 | 0.77 | 0.07 | 0.99 | 1.18 | 1.08 | 0.09 | 1.033 | 0.524 | 84.94 | 6.3 |
| 16.5 | 0.92 | 0.60 | 0.59 | 0.02 | 0.86 | 1.00 | 0.91 | 0.03 | 0.967 | 0.478 | 79.92 | 5.8 |
| 17.0 | 1.05 | 0.63 | 0.75 | 0.06 | 0.89 | 0.98 | 0.98 | 0.02 | 1.014 | 0.470 | 80.94 | 5.4 |
| 17.5 | 1.12 | 0.79 | 0.82 | 0.09 | 0.96 | 0.88 | 0.88 | 0.06 | 1.047 | 0.433 | 76.79 | 4.5 |
| 18.0 | 1.38 | 1.01 | 1.04 | 0.06 | 1.06 | 0.94 | 0.88 | 0.01 | 1.147 | 0.418 | 76.26 | 4.2 |
| 18.5 | 1.30 | 0.92 | 1.02 | 0.05 | 1.36 | 0.98 | 1.03 | 0.17 | 1.149 | 0.489 | 91.64 | 5.4 |
| 19.0 | 1.12 | 1.10 | 0.76 | 0.24 | 1.71 | 1.18 | 1.41 | 0.07 | 1.170 | 0.612 | 117.83 | 8.2 |
| 19.5 | 0.62 | 0.69 | 0.69 | 0.09 | 1.65 | 1.31 | 1.20 | 0.00 | 1.050 | 0.661 | 130.66 | 9.5 |
| 20.0 | 0.57 | 0.62 | 0.85 | 0.01 | 1.37 | 0.99 | 1.00 | 0.05 | 0.997 | 0.561 | 113.79 | 7.4 |
| 20.5 | 0.88 | 1.02 | 1.05 | 0.11 | 1.20 | 1.01 | 1.32 | -0.11 | 1.121 | 0.524 | 108.88 | 6.1 |
| 21.0 | 0.88 | 0.87 | 1.21 | 0.25 | 1.21 | 1.34 | 1.34 | -0.03 | 1.143 | 0.568 | 120.91 | 7.3 |
| 21.5 | 0.71 | 1.48 | 0.83 | -0.04 | 1.68 | 2.10 | 1.79 | 0.13 | 1.249 | 0.744 | 162.13 | 11.3 |
| 22.0 | 0.18 | -0.05 | 0.03 | 0.00 | 1.84 | 1.22 | 1.61 | 0.03 | 0.897 | 0.868 | 193.44 | 17.9 |
| 22.5 | 0.13 | 0.29 | 0.35 | 0.01 | 1.43 | 1.28 | 1.31 | 0.00 | 0.901 | 0.745 | 169.93 | 13.6 |
| 23.0 | 0.15 | 0.39 | 0.49 | -0.10 | 1.09 | 1.16 | 1.21 | -0.06 | 0.881 | 0.654 | 152.56 | 11.5 |
| 23.5 | 0.16 | 0.47 | 0.47 | 0.14 | 0.90 | 1.11 | 1.27 | -0.04 | 0.872 | 0.626 | 149.19 | 10.9 |

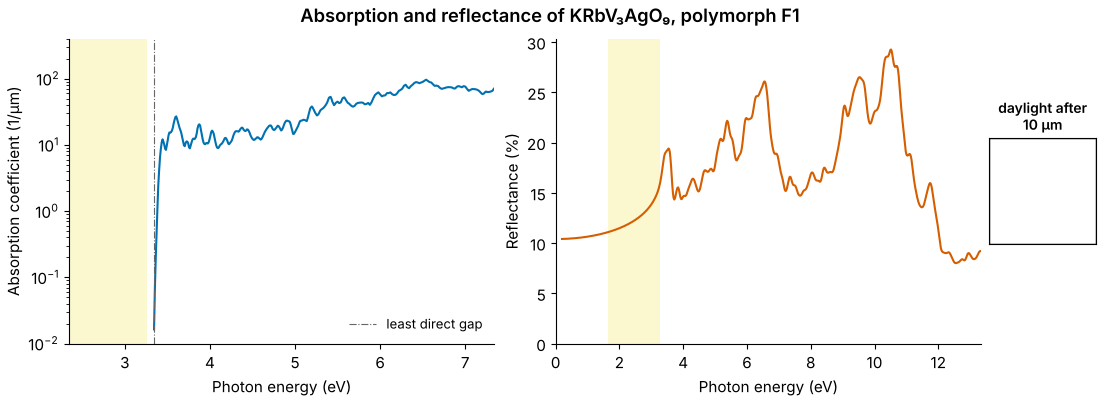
Ordering F1-1 (C2/c). The absorption coefficient of the mean permittivity (left), and the reflectance face on as a mean over polarisations, smoothed by 0.05 eV (middle), moved up by 1.19 eV to HSE06's gap. Yellow marks the visible range. The square is the colour of daylight after 10 µm of the crystal, with no loss to reflection.

Daylight that has passed 10 µm of the crystal has the CIELAB coordinates L* 100, a* 0, b* 0, which is colourless. With no shift it has L* 67, a* 68, b* 114, which is orange. Daylight and the eye are the CIE's standards, D65 and the observer of 1931. Excitons, which are left out, absorb below the gap, and so could colour it.

These are the most prominent peaks of the mean ε₂ between bands below 13 eV, after smoothing by 0.1 eV. The shares are those of the transitions within 0.25 eV of each, by the shells on which they start and end.

| Energy (eV) | ε₂ | Largest shares |
| --- | --- | --- |
| 3.60 | 1.97 | Ag d → V d 51%, O p → V d 17% and Ag d → O p 12% |
| 6.40 | 5.38 | O p → V d 46%, Ag d → V d 19% and O p → O p 12% |
| 9.08 | 4.22 | O p → V d 48%, O p → O p 16% and V d → V d 12% |

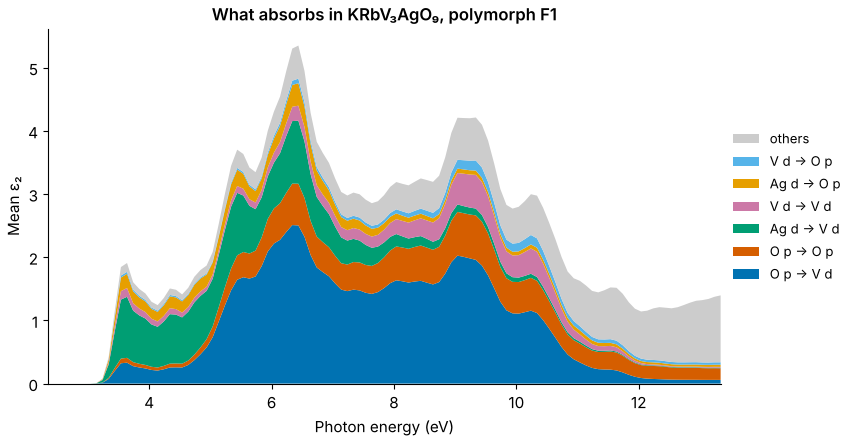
Ordering F1-1 (C2/c). The mean ε₂, moved up by 1.19 eV to HSE06's gap, smoothed by 0.1 eV and split by the shells on which its transitions start and end. The shares are those at the coarser mesh's points, by the states' weights in the atoms' spheres.

#### Energy loss and films

A fast electron loses energy in proportion to −Im(1/ε), which peaks at a plasmon, where ε₁ passes through zero. A peak at which ε₁ stays far from zero comes from transitions between bands, and the main plasmon can lie above the range shown. Local fields, which are left out, move such peaks, and transitions above 30 eV count here only by their static part. The curve is highest near the end of its range, and isn't reliable there, since local fields can damp such a rise strongly and the calculated bands are running out.

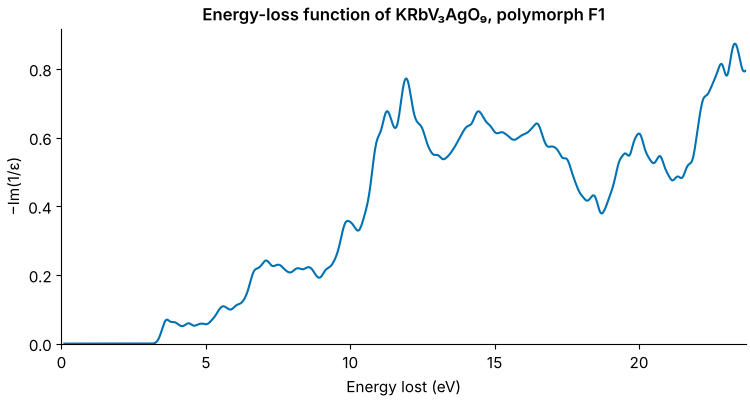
Ordering F1-1 (C2/c). The loss function of the mean permittivity, as fast electrons would see it at small angles, moved up by 1.19 eV to HSE06's gap, smoothed by 0.1 eV.

| Peak (eV) | −Im(1/ε) | ε₁ there | ε₂ there |
| --- | --- | --- | --- |
| 11.94 | 0.77 | 0.37 | 1.17 |
| 14.44 | 0.68 | 0.61 | 1.11 |
| 20.00 | 0.61 | 0.68 | 1.12 |

A free-standing film of thickness d passes the share |(1 − r²) e^(iδ) / (1 − r² e^(2iδ))|² of the light, with r = (√ε − 1)/(√ε + 1) and δ = 2π √ε d/λ. The table gives it in %, for the mean permittivity.

| Wavelength (nm) | 50 nm | 200 nm | 1000 nm |
| --- | --- | --- | --- |
| 193 | 0.9 | 0.0 | 0.0 |
| 248 | 37.5 | 3.1 | 0.0 |
| 355 | 39.7 | 9.8 | 0.0 |
| 405 | 56.8 | 80.8 | 96.6 |
| 486 | 61.6 | 72.4 | 63.6 |
| 589 | 68.1 | 65.6 | 96.6 |
| 656 | 71.8 | 79.6 | 88.5 |
| 1064 | 85.9 | 78.0 | 75.3 |
| 1550 | 92.6 | 65.4 | 65.6 |
| 2500 | 97.0 | 73.3 | 66.6 |

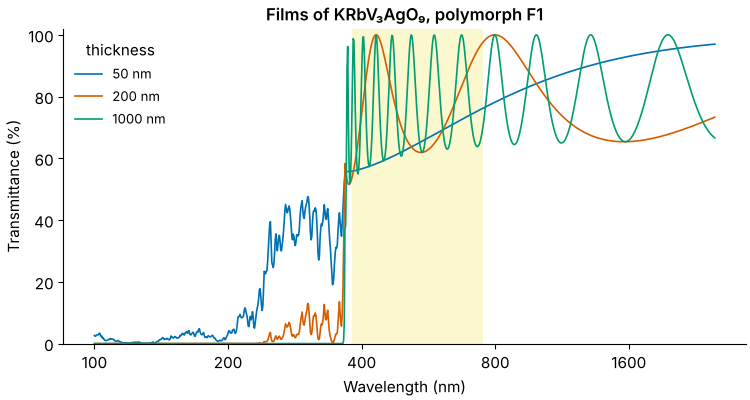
Ordering F1-1 (C2/c). The transmittance of free-standing films of fine grains, with their interference fringes, moved up by 1.19 eV to HSE06's gap. Yellow marks the visible range.

#### Refractive index

Under the gap the principal indices are the roots of the tensor's eigenvalues, and the birefringence is the greatest less the least. The lattice's part, which lowers the index in the infrared, is left out.

| Wavelength (nm) | Least | Middle | Greatest | Mean | Birefringence |
| --- | --- | --- | --- | --- | --- |
| 405 | 1.955 | 2.282 | 2.381 | 2.206 | 0.425 |
| 486 | 1.895 | 2.149 | 2.222 | 2.089 | 0.328 |
| 589 | 1.861 | 2.090 | 2.152 | 2.035 | 0.291 |
| 656 | 1.849 | 2.070 | 2.129 | 2.016 | 0.279 |
| 1064 | 1.821 | 2.024 | 2.076 | 1.974 | 0.255 |
| 1550 | 1.813 | 2.011 | 2.061 | 1.962 | 0.249 |
| 2500 | 1.808 | 2.005 | 2.054 | 1.956 | 0.245 |
| 5000 | 1.806 | 2.001 | 2.050 | 1.953 | 0.244 |

The Abbe number is (n₅₈₉ − 1)/(n₄₈₆ − n₆₅₆) = 1.0346/0.07284 = 14. Infrared phonons and excitons, which are missing, would both lower it.

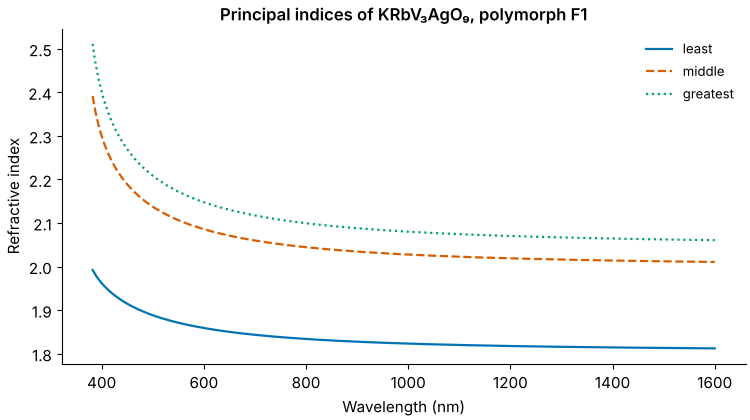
Ordering F1-1 (C2/c). The three principal refractive indices where the crystal doesn't absorb by direct transitions, moved up by 1.19 eV to HSE06's gap. The lattice's part is left out.

Up to 2.51 eV the mean permittivity fits Sellmeier's form n² = 2.4967 + 1.3238 λ²/(λ² − 0.07011), with λ in µm, and misses by 5.1e-04 as a root mean square. From it come the group index, n − λ dn/dλ, and the dispersion of the group velocity, λ³/(2πc²) d²n/dλ². The lattice's part, which turns the dispersion negative in the infrared, is left out.

| Wavelength (nm) | Index | Group index | Dispersion (fs²/mm) |
| --- | --- | --- | --- |
| 589 | 2.039 | 2.245 | 841 |
| 656 | 2.019 | 2.172 | 656 |
| 1064 | 1.977 | 2.024 | 288 |
| 1550 | 1.965 | 1.986 | 178 |
| 2500 | 1.958 | 1.966 | 104 |

#### As a solar absorber

A film of thickness d with a mirror behind it absorbs the share 1 − exp(−2αd) of each energy in the standard spectrum AM1.5G (ASTM G173, 1000 W/m²), which gives its short-circuit current J. Its dark current is taken as the emission of a perfect absorber with its gap of 3.3417 eV, without spin–orbit coupling, at 300 K: J₀ = 2πq (kT)³ (x² + 2x + 2) exp(−x)/(h³c²) = 3.38e-50 mA/cm², with q the electron's charge and x the gap over kT. So a weak edge lowers the current, and isn't allowed to raise the open-circuit voltage, V = kT ln(J/J₀ + 1)/q. The efficiency is the greatest power on the diode's curve, J × V × the fill factor, over the sunlight's. All the sunlight above the gap would give 0.7 mA/cm² and 2.0%, which is Shockley and Queisser's limit. Defects, reflection and transport are left out.

| Thickness (nm) | J (mA/cm²) | Share of the light above the gap (%) | V (V) | Fill factor | Efficiency (%) |
| --- | --- | --- | --- | --- | --- |
| 50 | 0.44 | 60 | 2.924 | 0.950 | 1.2 |
| 100 | 0.56 | 76 | 2.930 | 0.950 | 1.6 |
| 200 | 0.62 | 85 | 2.933 | 0.950 | 1.7 |
| 500 | 0.65 | 89 | 2.934 | 0.950 | 1.8 |
| 1000 | 0.67 | 91 | 2.934 | 0.950 | 1.9 |
| 2000 | 0.69 | 94 | 2.935 | 0.950 | 1.9 |
| 5000 | 0.70 | 96 | 2.936 | 0.950 | 2.0 |

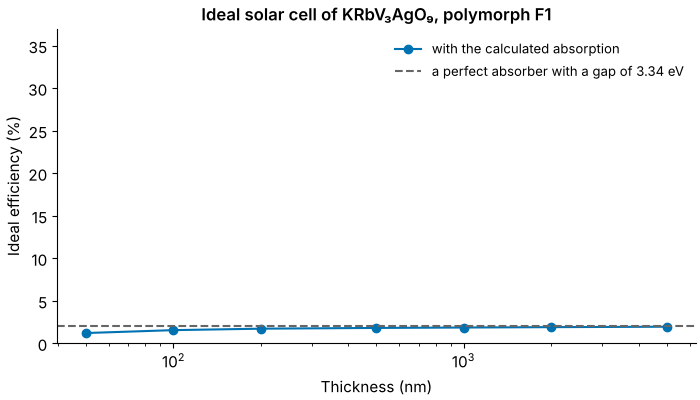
Ordering F1-1 (C2/c). An ideal solar cell's efficiency against the film's thickness, with two passes of the light and a perfect absorber's dark current.

#### Error bars

Each value was found again from the coarser mesh's spectrum, and with the gap raised by its own error bar. Its error bar is the root of the sum of the two changes' squares. That covers the sampling of the Brillouin zone alone, and not along a₃, where both meshes have the same count. The last column has each value with r²SCAN+rVV10's own gap, and so shows how much it hangs on the functional. Neither covers excitons, local fields or the lattice's motion.

|  | Finer mesh | Coarser mesh | Gap raised by its error bar | ± | With no shift |
| --- | --- | --- | --- | --- | --- |
| Mean electronic permittivity after the shift | 3.820 | 3.810 | 3.819 | 0.010 | 4.382 |
| Least principal permittivity | 3.260 | 3.254 | 3.259 | 0.006 | 3.653 |
| Greatest principal permittivity | 4.198 | 4.188 | 4.197 | 0.010 | 4.883 |
| Mean index at 589 nm | 2.0346 | 2.0315 | 2.0340 | 0.0031 | – |
| Birefringence at 589 nm without local fields | 0.2910 | 0.2898 | 0.2907 | 0.0012 | – |
| Abbe number | 14.2 | 14.3 | 14.2 | 0.1 | – |
| Energy at which absorption first reaches 1 per µm (eV) | 3.382 | 3.383 | 3.384 | 0.002 | 2.203 |
| Absorption 0.5 eV above the least direct gap (1/µm) | 14.43 | 13.94 | 14.67 | 0.55 | 9.44 |
| Absorption 1 eV above the least direct gap (1/µm) | 16.04 | 14.01 | 16.24 | 2.04 | 11.15 |
| Ideal solar efficiency of a 500 nm film (%) | 1.82 | 1.82 | 1.80 | 0.02 | 18.20 |
| Ideal solar efficiency of a 2 µm film (%) | 1.91 | 1.93 | 1.89 | 0.03 | 18.68 |
| Solar limit of a perfect absorber with the same gap (%) | 2.04 | 2.04 | 2.02 | 0.02 | 19.55 |
| Reflectance at 589 nm (%) | 11.62 | 11.58 | 11.62 | 0.05 | 16.83 |

The error bar of HSE06's gaps is the 0.0034 eV between its two meshes, and covers the mesh alone.

### Ordering F1-3 (P1)

#### Set-up

The cell has 60 atoms, and these vectors in Å, which fix the axes x, y and z and all fractional coordinates: a₁ = (10.0220, 0.0073, 0.0006); a₂ = (4.6956, 8.8688, -0.0013); a₃ = (3.0286, 1.8075, 10.5502). The ground state is that of r²SCAN+rVV10 in VASP, at 600 eV on a 2×2×2 mesh, with 520 valence electrons.

```
       N       E                     dE             d eps       ncg     rms          rms(c)
DAV:   1    -0.709303803926E+03   -0.70930E+03   -0.13466E+01  9080   0.214E+01    0.651E+01
DAV:   2    -0.709439563654E+03   -0.13576E+00   -0.32944E+00  9728   0.215E+01    0.406E+01
DAV:   3    -0.715769861440E+03   -0.63303E+01   -0.15937E+01  9452   0.535E+01    0.208E+01
DAV:   4    -0.708852755050E+03    0.69171E+01   -0.60256E+00  9592   0.312E+01    0.368E+00
DAV:   5    -0.708933906489E+03   -0.81151E-01   -0.21654E+00  9928   0.711E+00    0.229E+00
DAV:   6    -0.708958024083E+03   -0.24118E-01   -0.30722E-01 10112   0.328E+00    0.131E+00
DAV:   7    -0.708961403678E+03   -0.33796E-02   -0.64251E-02 10072   0.190E+00    0.113E+00
DAV:   8    -0.708961839856E+03   -0.43618E-03   -0.22219E-02 10096   0.105E+00    0.563E-01
DAV:   9    -0.708961478330E+03    0.36153E-03   -0.74222E-03 10112   0.668E-01    0.264E-01
DAV:  10    -0.708961646119E+03   -0.16779E-03   -0.29352E-03  9960   0.395E-01    0.219E-01
DAV:  11    -0.708961694854E+03   -0.48734E-04   -0.12569E-03  9848   0.255E-01    0.108E-01
DAV:  12    -0.708961721457E+03   -0.26603E-04   -0.62767E-04  9128   0.168E-01    0.452E-02
DAV:  13    -0.708961743495E+03   -0.22038E-04   -0.30094E-04  6880   0.111E-01    0.326E-02
DAV:  14    -0.708961757482E+03   -0.13987E-04   -0.16998E-04  6368   0.829E-02
   1 F= -.70896176E+03 E0= -.70896176E+03  d E =-.160609E-14
```

Its density was then held while many empty bands were found on other meshes. ε₂ is the sum of the squared dipoles of all the vertical transitions at each energy, broadened by Gaussians of 0.1 eV, since tetrahedra need too much memory in so large a cell. This treats electrons and holes as independent, so it has no excitons, no local fields and no transitions that need a phonon. These are the optical run's main settings.

```
ENCUT = 600
NBANDS = 524
ISMEAR = 0
SIGMA = 0.1
METAGGA = R2SCAN
LUSE_VDW = True
BPARAM = 11.95
CPARAM = 0.0093
ICHARG = 11
LOPTICS = True
OMEGAMAX = 120
NEDOS = 12001
CSHIFT = 1e-06
```

#### Convergence

On the 2×2×1 mesh VASP's real part begins with the static tensor:

```
  frequency dependent      REAL DIELECTRIC FUNCTION (independent particle, no local field effects) density-density
     E(ev)        X           Y           Z
    0.000000    4.105778    4.393744    4.556852
```

On the 3×3×2 mesh VASP's real part begins with the static tensor:

```
  frequency dependent      REAL DIELECTRIC FUNCTION (independent particle, no local field effects) density-density
     E(ev)        X           Y           Z
    0.000000    4.106947    4.392637    4.567004
```

| Mesh | Distinct points | Bands | Complete to (eV) | Least direct gap (eV) | ε₁(0) along x | Along y | Along z | Mean |
| --- | --- | --- | --- | --- | --- | --- | --- | --- |
| 2×2×1 | 4 | 528 | 22.48 | 2.188 | 4.105 | 4.393 | 4.556 | 4.351 |
| 3×3×2 | 10 | 528 | 22.56 | 2.188 | 4.106 | 4.392 | 4.566 | 4.355 |

A run is complete up to its top band's lowest level, measured from the valence top. VASP rounds the number of bands up to suit its processors, so two meshes can have unlike numbers. The finer mesh is the one used from here on. As a check, the static limit was also summed directly from the dipoles at the mesh's points, as ε = 1 + (8π e²/V) Σ w r²/ΔE, where r² is the squared dipole as a mean over x, y and z, with e² = 14.400 eV Å, V = 937.38 Å³ and w each point's weight with its spins. That gives 4.355, against 4.356 from VASP. Up to 20 eV, where both runs are complete, this sum is 4.135 on the coarser mesh and 4.138 on the finer. The table shows how this sum and the oscillator strengths build up with the transitions' energy.

| Up to (eV) | ε₁(0) so far | Electrons' worth of strength |
| --- | --- | --- |
| 3 | 1.296 | 1.36 |
| 4 | 1.596 | 3.89 |
| 5 | 2.122 | 11.17 |
| 6 | 2.614 | 21.06 |
| 7 | 2.908 | 29.53 |
| 8 | 3.206 | 40.99 |
| 9 | 3.462 | 53.42 |
| 10 | 3.613 | 62.51 |
| 12 | 3.764 | 74.84 |
| 14 | 3.886 | 88.69 |
| 16 | 3.973 | 101.90 |
| 18 | 4.053 | 117.78 |
| 20 | 4.138 | 138.69 |
| 22 | 4.227 | 165.13 |
| 24 | 4.287 | 186.67 |
| 26 | 4.314 | 197.82 |
| 28 | 4.323 | 202.43 |
| 30 | 4.326 | 204.33 |
| all | 4.355 | 241.12 |

A complete set of bands would give about the cell's 520 electrons, so 279 are missing, all in transitions above 22.56 eV. One electron's strength at the energy ΔE adds (4π e² ħ²/mV)/ΔE² = 1.47 eV²/ΔE² to the static permittivity. So the permittivity here is too low, by at most 279 × 1.47/22.56² = 0.81, and by less as far as those transitions lie higher.

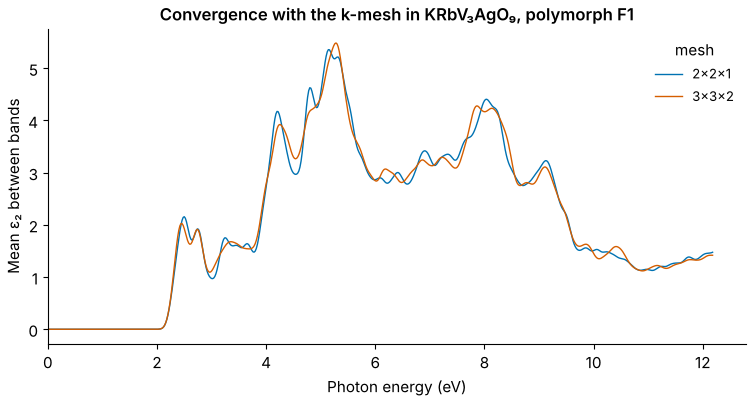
Ordering F1-3 (P1). The mean ε₂ of transitions between bands on each k-mesh, as calculated, with no shift and no further smoothing.

#### The gap

The band edges were sought on the finer mesh and in a further run at the held density, at Γ and at the band edges' own points. These are VASP's levels in eV round the gap, where the edges and the least direct gap lie.

```
 k-point     2 :      -0.3333    0.3333    0.5000
  band No.  band energies     occupation
    259       2.0733      2.00000
    260       2.0934      2.00000
    261       4.3284      0.00000
    262       4.3637      0.00000
 k-point     1 :       0.0000    0.0000    0.0000
  band No.  band energies     occupation
    259       2.0288      2.00000
    260       2.0822      2.00000
    261       4.2707      0.00000
    262       4.3565      0.00000
```

So r²SCAN+rVV10 has the valence top at (-0.333, 0.333, 0.5) and the conduction bottom at Γ, and its gap is 4.2707 − 2.0934 = 2.177 eV. The least direct gap is 2.188 eV, at Γ.

A semilocal functional tends to make gaps too narrow, so the levels were calculated again in the hybrid HSE06. A gap needs fewer k-points than a spectrum does. It was run at 500 eV on a 2×2×1 mesh, with the band edges' own points added at no weight where the mesh lacks them. r²SCAN was run first with the same settings and no rVV10, to give the starting orbitals and a gap to compare with.

```
 k-point     5 :      -0.3333    0.3333    0.5000
  band No.  band energies     occupation
    259       2.0834      2.00000
    260       2.1036      2.00000
    261       4.3485      0.00000
    262       4.3837      0.00000
 k-point     1 :       0.0000    0.0000    0.0000
  band No.  band energies     occupation
    259       2.0391      2.00000
    260       2.0923      2.00000
    261       4.2916      0.00000
    262       4.3761      0.00000
```

Its gap is 4.2916 − 2.1036 = 2.188 eV, and its least direct gap among these few points 2.199 eV. The hybrid then took these settings and cycles.

```
ENCUT = 500
NBANDS = 304
GGA = PE
LHFCALC = True
HFSCREEN = 0.20787
PRECFOCK = Fast
```

```
       N       E                     dE             d eps       ncg     rms          rms(c)
DAV:   1    -0.561060237274E+03   -0.56106E+03   -0.10260E+01  5520   0.299E+01    0.893E+00
DAV:   2    -0.560478325552E+03    0.58191E+00   -0.13566E+00  5760   0.113E+01    0.631E+00
DAV:   3    -0.560565722790E+03   -0.87397E-01   -0.84899E-01  5936   0.685E+00    0.639E+00
DAV:   4    -0.560540488473E+03    0.25234E-01   -0.13430E-01  5552   0.261E+00    0.507E+00
DAV:   5    -0.560538385488E+03    0.21030E-02   -0.94033E-02  5424   0.176E+00    0.409E+00
DAV:   6    -0.560541551819E+03   -0.31663E-02   -0.18498E-02  4336   0.881E-01    0.327E+00
DAV:   7    -0.560540135049E+03    0.14168E-02   -0.56952E-03  2624   0.708E-01    0.269E+00
DAV:   8    -0.560540500942E+03   -0.36589E-03   -0.36018E-03  2480   0.408E-01
   1 F= -.56054050E+03 E0= -.56054050E+03  d E =-.244075E-32
```

These are its levels at every point that was run.

```
 k-point     1 :       0.0000    0.0000    0.0000
  band No.  band energies     occupation
    259       1.3107      2.00000
    260       1.3640      2.00000
    261       4.7510      0.00000
    262       4.8413      0.00000
 k-point     2 :       0.5000    0.0000    0.0000
  band No.  band energies     occupation
    259       1.3218      2.00000
    260       1.3565      2.00000
    261       4.7978      0.00000
    262       4.8538      0.00000
 k-point     3 :       0.0000    0.5000    0.0000
  band No.  band energies     occupation
    259       1.3153      2.00000
    260       1.3591      2.00000
    261       4.7999      0.00000
    262       4.8488      0.00000
 k-point     4 :       0.5000    0.5000    0.0000
  band No.  band energies     occupation
    259       1.3296      2.00000
    260       1.3639      2.00000
    261       4.8288      0.00000
    262       4.8623      0.00000
 k-point     5 :      -0.3333    0.3333    0.5000
  band No.  band energies     occupation
    259       1.3517      2.00000
    260       1.3769      2.00000
    261       4.8086      0.00000
    262       4.8464      0.00000
```

The valence top lies at (-0.333, 0.333, 0.5) and the conduction bottom at Γ, so the gap is 4.7510 − 1.3769 = 3.374 eV. Among these points the least direct gap is 3.387 eV, at Γ. At the same settings the hybrid thus changes the gap by +1.186 eV. Those settings, with no rVV10, a lower cutoff and fewer points, take the gap from r²SCAN+rVV10's 2.177 to 2.188 eV, which no error bar here covers. Against the gap of the spectrum's own bands, HSE06's lies 3.3741 − 2.1773 = 1.1968 eV higher. Moving all their empty levels up by that puts their least direct gap at 2.188 + 1.197 = 3.39 eV.

For an error bar both were run again on a 1×1×1 mesh. First r²SCAN, then HSE06:

```
 k-point     2 :      -0.3333    0.3333    0.5000
  band No.  band energies     occupation
    259       2.0831      2.00000
    260       2.1033      2.00000
    261       4.3485      0.00000
    262       4.3837      0.00000
 k-point     1 :       0.0000    0.0000    0.0000
  band No.  band energies     occupation
    259       2.0388      2.00000
    260       2.0920      2.00000
    261       4.2917      0.00000
    262       4.3759      0.00000
```

```
 k-point     2 :      -0.3333    0.3333    0.5000
  band No.  band energies     occupation
    259       1.3564      2.00000
    260       1.3813      2.00000
    261       4.8063      0.00000
    262       4.8443      0.00000
 k-point     1 :       0.0000    0.0000    0.0000
  band No.  band energies     occupation
    259       1.3054      2.00000
    260       1.3582      2.00000
    261       4.7549      0.00000
    262       4.8450      0.00000
```

Here the gaps are 4.2917 − 2.1033 = 2.188 eV and 4.7549 − 1.3813 = 3.374 eV, so the hybrid's change is +1.185 eV. HSE06's gaps on the two meshes differ by |3.3741 − 3.3736| = 0.0005 eV.

Heavy atoms' orbitals make up part of the band edges, so r²SCAN was also run with spinors and spin–orbit coupling, self-consistently on a 2×2×1 mesh with the band edges' own points added. These are the edges without the coupling, and then with it, where each level holds one electron.

```
 k-point     5 :      -0.3333    0.3333    0.5000
  band No.  band energies     occupation
    259       1.8700      2.00000
    260       1.8903      2.00000
    261       4.1351      0.00000
    262       4.1702      0.00000
 k-point     1 :       0.0000    0.0000    0.0000
  band No.  band energies     occupation
    259       1.8258      2.00000
    260       1.8790      2.00000
    261       4.0782      0.00000
    262       4.1626      0.00000
```

```
 k-point     5 :      -0.3333    0.3333    0.5000
  band No.  band energies     occupation
    517       1.9045      1.00000
    518       1.9076      1.00000
    519       1.9252      1.00000
    520       1.9268      1.00000
    521       4.1349      0.00000
    522       4.1355      0.00000
    523       4.1698      0.00000
    524       4.1707      0.00000
 k-point     1 :       0.0000    0.0000    0.0000
  band No.  band energies     occupation
    517       1.8719      1.00000
    518       1.8719      1.00000
    519       1.9161      1.00000
    520       1.9161      1.00000
    521       4.0783      0.00000
    522       4.0783      0.00000
    523       4.1628      0.00000
    524       4.1628      0.00000
```

The gap goes from 4.0782 − 1.8903 = 2.188 eV to 4.0783 − 1.9268 = 2.151 eV, a change of -0.036 eV. Added to HSE06's gap, that gives 3.34 eV. The spectrum below leaves the coupling out.

#### Which transitions are allowed

A transition's oscillator strength along an axis is f = ΔE |r|² / (ħ²/2m), with r the dipole between its two states, read from VASP's file WAVEDER. It is added up over degenerate levels, for one spin. ħ²/2m is 3.810 eV Å². Here and below, physical constants are CODATA's. V1 is the highest filled band and C1 the lowest empty one. Here a transition counts as allowed if f reaches 0.05 along some axis, as forbidden if it stays under 0.001, and as weak in between. These are the lowest at the points of the further run, among those from at most the 11 highest filled bands to at most the 7 lowest empty ones, with r²SCAN+rVV10's own energies.

At Γ:

| ΔE (eV) | From | To | r² along x, y, z (Å²) | f along x | f along y | f along z | Kind |
| --- | --- | --- | --- | --- | --- | --- | --- |
| 2.188 | V1 (Ag d 64% and O p 24%) | C1 (V d 82% and O p 13%) | 0.0005, 0.0004, 0.0004 | 0.0003 | 0.0002 | 0.0002 | forbidden |
| 2.242 | V2 (Ag d 65%, O p 22% and V d 10%) | C1 (V d 82% and O p 13%) | 0.0014, 0.0147, 0.0060 | 0.0008 | 0.0086 | 0.0035 | weak |
| 2.274 | V1 (Ag d 64% and O p 24%) | C2 (V d 80% and O p 16%) | 0.0128, 0.0018, 0.0540 | 0.0076 | 0.0010 | 0.0323 | weak |
| 2.277 | V3 (Ag d 65% and O p 23%) | C1 (V d 82% and O p 13%) | 0.0116, 0.0005, 0.0016 | 0.0070 | 0.0003 | 0.0010 | weak |
| 2.328 | V2 (Ag d 65%, O p 22% and V d 10%) | C2 (V d 80% and O p 16%) | 0.0115, 0.0023, 0.0341 | 0.0070 | 0.0014 | 0.0209 | weak |
| 2.335 | V4 (Ag d 66% and O p 22%) | C1 (V d 82% and O p 13%) | 0.0095, 0.0007, 0.0000 | 0.0058 | 0.0004 | 0.0000 | weak |
| 2.347 | V1 (Ag d 64% and O p 24%) | C3 (V d 77% and O p 18%) | 0.0135, 0.0006, 0.0504 | 0.0083 | 0.0003 | 0.0310 | weak |
| 2.363 | V3 (Ag d 65% and O p 23%) | C2 (V d 80% and O p 16%) | 0.0187, 0.0171, 0.1537 | 0.0116 | 0.0106 | 0.0953 | allowed |
| 2.398 | V1 (Ag d 64% and O p 24%) | C4 (V d 76% and O p 21%) | 0.0000, 0.0065, 0.0165 | 0.0000 | 0.0041 | 0.0104 | weak |
| 2.400 | V2 (Ag d 65%, O p 22% and V d 10%) | C3 (V d 77% and O p 18%) | 0.0000, 0.0062, 0.0070 | 0.0000 | 0.0039 | 0.0044 | weak |
| 2.421 | V4 (Ag d 66% and O p 22%) | C2 (V d 80% and O p 16%) | 0.0019, 0.0004, 0.0006 | 0.0012 | 0.0003 | 0.0004 | weak |
| 2.435 | V3 (Ag d 65% and O p 23%) | C3 (V d 77% and O p 18%) | 0.0019, 0.0002, 0.0025 | 0.0012 | 0.0001 | 0.0016 | weak |

At (-0.333, 0.333, 0.5):

| ΔE (eV) | From | To | r² along x, y, z (Å²) | f along x | f along y | f along z | Kind |
| --- | --- | --- | --- | --- | --- | --- | --- |
| 2.235 | V1 (Ag d 66% and O p 23%) | C1 (V d 80% and O p 15%) | 0.0028, 0.0007, 0.0101 | 0.0016 | 0.0004 | 0.0059 | weak |
| 2.255 | V2 (Ag d 66% and O p 24%) | C1 (V d 80% and O p 15%) | 0.0056, 0.0152, 0.0266 | 0.0033 | 0.0090 | 0.0158 | weak |
| 2.270 | V1 (Ag d 66% and O p 23%) | C2 (V d 80% and O p 16%) | 0.0109, 0.0292, 0.0196 | 0.0065 | 0.0174 | 0.0117 | weak |
| 2.290 | V2 (Ag d 66% and O p 24%) | C2 (V d 80% and O p 16%) | 0.0067, 0.0056, 0.0103 | 0.0040 | 0.0034 | 0.0062 | weak |
| 2.327 | V1 (Ag d 66% and O p 23%) | C3 (V d 78% and O p 18%) | 0.0154, 0.1036, 0.0022 | 0.0094 | 0.0633 | 0.0013 | allowed |
| 2.347 | V2 (Ag d 66% and O p 24%) | C3 (V d 78% and O p 18%) | 0.0358, 0.0275, 0.0026 | 0.0220 | 0.0170 | 0.0016 | weak |
| 2.355 | V3 (Ag d 65% and O p 22%) | C1 (V d 80% and O p 15%) | 0.0051, 0.0154, 0.0390 | 0.0032 | 0.0095 | 0.0241 | weak |
| 2.359 | V1 (Ag d 66% and O p 23%) | C4 (V d 78% and O p 18%) | 0.0097, 0.0348, 0.0015 | 0.0060 | 0.0215 | 0.0009 | weak |
| 2.370 | V4 (Ag d 65% and O p 23%) | C1 (V d 80% and O p 15%) | 0.0094, 0.0082, 0.0342 | 0.0058 | 0.0051 | 0.0213 | weak |
| 2.379 | V2 (Ag d 66% and O p 24%) | C4 (V d 78% and O p 18%) | 0.0705, 0.0477, 0.0005 | 0.0440 | 0.0298 | 0.0003 | weak |
| 2.390 | V3 (Ag d 65% and O p 22%) | C2 (V d 80% and O p 16%) | 0.0125, 0.0264, 0.0267 | 0.0078 | 0.0166 | 0.0168 | weak |
| 2.405 | V4 (Ag d 65% and O p 23%) | C2 (V d 80% and O p 16%) | 0.0126, 0.0094, 0.0419 | 0.0079 | 0.0059 | 0.0264 | weak |

The lowest transition, at Γ, goes from Ag d 64% and O p 24% to V d 82% and O p 13%. It is forbidden. The lowest allowed one at the points listed lies 0.139 eV higher, at (-0.333, 0.333, 0.5).

#### The spectrum

These are rows of VASP's imaginary part, every 0.1 eV and then every 0.5, on the 3×3×2 mesh, from just under the gap, before any shift.

```
  frequency dependent IMAGINARY DIELECTRIC FUNCTION (independent particle, no local field effects) density-density
     E(ev)      X         Y         Z
    1.900000    0.000001    0.000001    0.000002
    2.000000    0.000313    0.000475    0.000639
    2.100000    0.017161    0.025352    0.032374
    2.200000    0.205680    0.287243    0.334830
    2.300000    0.814067    1.192093    1.099666
    2.400000    1.534702    2.419998    1.738533
    2.500000    1.553949    2.462926    1.729770
    2.600000    1.286965    1.621461    2.006619
    2.700000    1.219851    1.291314    3.067357
    2.800000    0.936998    0.976855    3.321107
    2.900000    0.532304    0.541697    2.561129
    3.000000    0.533169    0.474496    2.329575
    3.100000    0.767575    0.773580    2.381596
    3.200000    1.009155    1.100229    2.435868
    3.300000    1.198581    1.229093    2.555216
    3.400000    1.240822    1.086773    2.689553
    3.500000    1.273360    1.040442    2.539531
    3.600000    1.316424    1.191866    2.135402
    3.700000    1.395699    1.406470    1.806027
    3.800000    1.645787    1.562295    1.707441
    3.900000    2.387419    2.018278    2.029275
    4.000000    3.246358    2.799189    2.334139
    4.100000    3.560547    3.445811    2.817924
    4.200000    3.918135    3.947259    3.656469
    4.300000    3.789684    4.063638    3.798744
    4.400000    3.369606    3.878518    3.606152
    4.500000    2.920365    3.781509    3.187922
    4.600000    2.839705    4.132420    3.052323
    4.700000    3.165619    4.663088    3.598394
    4.800000    3.598709    5.053793    3.918277
    4.900000    3.779535    5.205076    3.794090
    5.000000    4.170253    5.303678    3.804320
    5.100000    4.687543    5.853448    4.268073
    5.200000    4.951997    6.625239    4.350966
    5.300000    4.938451    7.057200    4.372877
    5.400000    4.394856    6.035805    4.332505
    5.500000    3.772908    4.437359    4.289099
    5.600000    3.411951    3.572732    4.154032
    5.700000    3.247986    3.374152    3.864393
    5.800000    2.990780    3.176818    3.456071
    5.900000    2.760234    2.875517    3.318578
    6.000000    2.678822    2.822101    3.053487
    6.100000    2.805588    3.053434    3.016271
    6.200000    2.915158    3.199030    3.094671
    6.300000    2.867510    3.043587    3.095416
    6.400000    2.754875    2.866431    3.030476
    6.500000    2.635014    2.708165    3.100256
    6.600000    2.601960    2.839734    3.337615
    6.700000    2.644102    3.000717    3.530870
    6.800000    2.797659    3.139331    3.634606
    6.900000    2.850253    3.181332    3.642849
    7.000000    2.740906    3.126019    3.546597
    7.100000    2.788585    3.104610    3.608079
    7.200000    2.856331    3.083140    3.927158
    7.300000    2.821861    2.998854    3.935180
    7.400000    2.781421    2.927217    3.702932
    7.500000    2.806169    2.992781    3.503775
    7.600000    3.242107    3.300953    3.545352
    7.700000    3.911042    3.557192    3.777471
    7.800000    4.446931    4.200120    3.897524
    7.900000    4.285147    4.590368    3.854030
    8.000000    3.995050    4.244108    4.268046
    8.100000    3.953470    3.982652    4.775240
    8.200000    3.859953    3.991107    4.733348
    8.300000    3.773575    3.795984    4.406664
    8.400000    3.609678    3.464367    4.054850
    8.500000    3.067575    3.068218    3.527006
    8.600000    2.567623    2.762255    3.068240
    8.700000    2.551627    2.832612    2.933775
    8.800000    2.651214    2.854981    2.916587
    8.900000    2.798375    2.753606    2.826773
    9.000000    3.036074    3.040174    2.769826
    9.100000    3.190469    3.353197    2.760594
    9.200000    3.117551    3.189389    2.625731
    9.300000    2.897792    2.752173    2.404248
    9.400000    2.613015    2.373212    2.228181
    9.500000    2.319904    2.164663    1.993850
    9.600000    1.870082    1.898541    1.628246
    9.700000    1.652108    1.770797    1.393792
    9.800000    1.686156    1.809362    1.333872
    9.900000    1.707023    1.771578    1.343338
   10.000000    1.516989    1.584401    1.251604
   10.100000    1.401996    1.428079    1.232507
   10.200000    1.446271    1.429130    1.337317
   10.300000    1.593596    1.491357    1.415003
   10.400000    1.723111    1.559342    1.477504
   10.500000    1.636107    1.492042    1.466717
   10.600000    1.430761    1.367120    1.302784
   10.700000    1.263973    1.229605    1.147522
   10.800000    1.176517    1.160175    1.103975
   10.900000    1.123062    1.136708    1.097138
   11.000000    1.182721    1.178628    1.101687
   11.100000    1.244897    1.179690    1.193687
   11.200000    1.227478    1.138295    1.284324
   11.300000    1.172568    1.151098    1.185326
   11.400000    1.213617    1.221386    1.125255
   11.500000    1.261875    1.275865    1.186460
   11.600000    1.282187    1.310699    1.224295
   11.700000    1.315165    1.367420    1.271694
   11.800000    1.333910    1.352644    1.305752
   11.900000    1.284553    1.327982    1.355169
   12.000000    1.300393    1.369056    1.392193
   12.100000    1.374312    1.458096    1.408668
   12.500000    1.337455    1.316956    1.447146
   13.000000    1.265387    1.233629    1.255789
   13.500000    1.075532    1.128823    1.079690
   14.000000    1.057244    1.083197    1.228015
   14.500000    1.018395    1.160648    1.100186
   15.000000    0.950351    1.036759    1.127695
   15.500000    0.898937    0.934971    0.978313
   16.000000    0.893872    0.894022    0.972460
   16.500000    0.892530    0.867671    0.898487
   17.000000    1.061002    1.009426    1.021758
   17.500000    1.285809    1.114600    1.164624
   18.000000    1.602314    1.359237    1.366975
   18.500000    1.454209    1.292803    1.137540
   19.000000    1.180460    1.024256    1.139348
   19.500000    1.246817    1.211893    1.296578
   20.000000    1.471429    1.355101    1.703328
   20.500000    1.666675    1.774568    1.531422
   21.000000    1.560536    1.522923    1.384447
   21.500000    1.322213    1.216992    1.215968
   22.000000    1.107604    1.132297    1.146654
   22.500000    1.126489    1.136643    1.275867
```

Every transition under 30 eV was moved up by the 1.197 eV that brings the gap to HSE06's, with its dipole kept, and ε₁ was found again. That takes the mean static permittivity from 4.35 to 3.80, with principal values from 3.25 to 4.18.

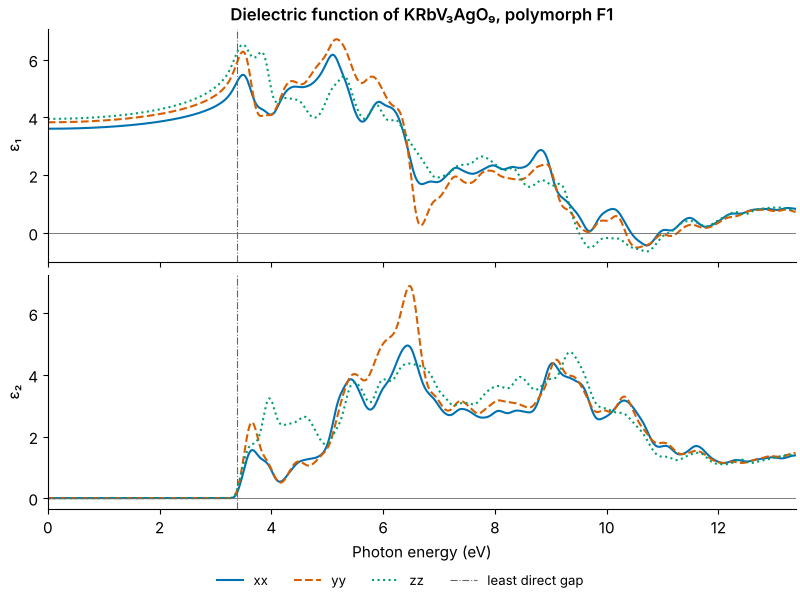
Ordering F1-3 (P1). The real (top) and imaginary (bottom) diagonal parts of the dielectric tensor from independent transitions in r²SCAN+rVV10, moved up by 1.20 eV to HSE06's gap, smoothed by 0.05 eV.

The table gives the tensor that results, in the axes above, each value as a mean over 0.02 eV. The complex index is n + ik = √ε, the absorption coefficient is α = 4πk/λ, and the reflectance face on is |(√ε − 1)/(√ε + 1)|². In the table n, k and α are those of the mean of the tensor's diagonal, and R is the mean over its three principal polarisations.

| Energy (eV) | ε₁ xx | ε₁ yy | ε₁ zz | ε₁ xy | ε₁ xz | ε₁ yz | ε₂ xx | ε₂ yy | ε₂ zz | ε₂ xy | ε₂ xz | ε₂ yz | n | k | α (1/µm) | R (%) |
| --- | --- | --- | --- | --- | --- | --- | --- | --- | --- | --- | --- | --- | --- | --- | --- | --- |
| 0.0 | 3.61 | 3.83 | 3.95 | -0.22 | 0.34 | 0.20 | 0.00 | 0.00 | 0.00 | 0.00 | 0.00 | 0.00 | 1.949 | 0.000 | 0.00 | 10.3 |
| 0.5 | 3.62 | 3.85 | 3.97 | -0.22 | 0.35 | 0.21 | 0.00 | 0.00 | 0.00 | 0.00 | 0.00 | 0.00 | 1.953 | 0.000 | 0.00 | 10.4 |
| 1.0 | 3.66 | 3.90 | 4.02 | -0.22 | 0.36 | 0.21 | 0.00 | 0.00 | 0.00 | 0.00 | 0.00 | 0.00 | 1.965 | 0.000 | 0.00 | 10.6 |
| 1.5 | 3.74 | 3.98 | 4.12 | -0.23 | 0.38 | 0.22 | 0.00 | 0.00 | 0.00 | 0.00 | 0.00 | 0.00 | 1.987 | 0.000 | 0.00 | 10.9 |
| 2.0 | 3.86 | 4.12 | 4.28 | -0.25 | 0.41 | 0.24 | 0.00 | 0.00 | 0.00 | 0.00 | 0.00 | 0.00 | 2.021 | 0.000 | 0.00 | 11.4 |
| 2.4 | 4.00 | 4.29 | 4.48 | -0.28 | 0.46 | 0.27 | 0.00 | 0.00 | 0.00 | 0.00 | 0.00 | 0.00 | 2.063 | 0.000 | 0.00 | 12.0 |
| 2.5 | 4.04 | 4.34 | 4.54 | -0.29 | 0.48 | 0.28 | 0.00 | 0.00 | 0.00 | 0.00 | 0.00 | 0.00 | 2.076 | 0.000 | 0.00 | 12.2 |
| 2.6 | 4.09 | 4.40 | 4.62 | -0.30 | 0.49 | 0.29 | 0.00 | 0.00 | 0.00 | 0.00 | 0.00 | 0.00 | 2.091 | 0.000 | 0.00 | 12.4 |
| 2.7 | 4.15 | 4.47 | 4.70 | -0.31 | 0.52 | 0.30 | 0.00 | 0.00 | 0.00 | 0.00 | 0.00 | 0.00 | 2.107 | 0.000 | 0.00 | 12.6 |
| 2.8 | 4.22 | 4.55 | 4.80 | -0.32 | 0.54 | 0.32 | 0.00 | 0.00 | 0.00 | 0.00 | 0.00 | 0.00 | 2.126 | 0.000 | 0.00 | 12.9 |
| 2.9 | 4.29 | 4.65 | 4.91 | -0.34 | 0.57 | 0.34 | 0.00 | 0.00 | 0.00 | 0.00 | 0.00 | 0.00 | 2.148 | 0.000 | 0.00 | 13.2 |
| 3.0 | 4.39 | 4.76 | 5.04 | -0.36 | 0.62 | 0.36 | 0.00 | 0.00 | 0.00 | 0.00 | 0.00 | 0.00 | 2.175 | 0.000 | 0.00 | 13.6 |
| 3.1 | 4.50 | 4.91 | 5.21 | -0.39 | 0.67 | 0.39 | 0.00 | 0.00 | 0.00 | 0.00 | 0.00 | 0.00 | 2.208 | 0.000 | 0.00 | 14.1 |
| 3.2 | 4.66 | 5.11 | 5.44 | -0.43 | 0.75 | 0.43 | 0.00 | 0.00 | 0.00 | 0.00 | 0.00 | 0.00 | 2.252 | 0.000 | 0.00 | 14.7 |
| 3.3 | 4.90 | 5.44 | 5.81 | -0.50 | 0.90 | 0.51 | 0.00 | 0.00 | 0.00 | 0.00 | 0.00 | 0.00 | 2.321 | 0.000 | 0.00 | 15.6 |
| 3.4 | 5.30 | 5.99 | 6.35 | -0.67 | 1.13 | 0.62 | 0.22 | 0.31 | 0.36 | -0.03 | 0.21 | 0.08 | 2.426 | 0.061 | 2.10 | 17.1 |
| 3.5 | 5.56 | 6.42 | 6.60 | -0.90 | 1.14 | 0.69 | 0.84 | 1.23 | 1.13 | -0.35 | 0.61 | 0.24 | 2.498 | 0.213 | 7.57 | 18.3 |
| 3.6 | 5.18 | 5.76 | 6.24 | -0.61 | 0.83 | 0.64 | 1.54 | 2.45 | 1.74 | -0.93 | 0.83 | 0.46 | 2.425 | 0.394 | 14.38 | 18.3 |
| 3.7 | 4.51 | 4.39 | 6.00 | 0.12 | 0.69 | 0.45 | 1.56 | 2.44 | 1.75 | -0.88 | 0.72 | 0.54 | 2.268 | 0.422 | 15.84 | 16.7 |
| 3.8 | 4.31 | 4.00 | 6.31 | 0.31 | 0.79 | 0.44 | 1.28 | 1.59 | 2.02 | -0.31 | 0.84 | 0.54 | 2.237 | 0.364 | 14.03 | 15.5 |
| 3.9 | 4.22 | 4.11 | 6.12 | 0.11 | 0.59 | 0.31 | 1.21 | 1.28 | 3.08 | -0.06 | 1.24 | 0.77 | 2.233 | 0.416 | 16.44 | 15.8 |
| 4.0 | 4.03 | 4.05 | 4.83 | -0.03 | -0.05 | -0.08 | 0.92 | 0.96 | 3.30 | -0.02 | 1.19 | 0.69 | 2.114 | 0.408 | 16.54 | 15.0 |
| 4.1 | 4.30 | 4.35 | 4.45 | -0.08 | -0.19 | -0.14 | 0.53 | 0.54 | 2.54 | 0.00 | 0.69 | 0.39 | 2.108 | 0.285 | 11.83 | 14.1 |
| 4.2 | 4.74 | 4.88 | 4.67 | -0.18 | 0.00 | -0.02 | 0.54 | 0.48 | 2.34 | 0.02 | 0.49 | 0.25 | 2.197 | 0.255 | 10.85 | 15.1 |
| 4.3 | 4.99 | 5.24 | 4.67 | -0.23 | 0.16 | 0.10 | 0.78 | 0.79 | 2.42 | -0.06 | 0.51 | 0.25 | 2.248 | 0.295 | 12.87 | 15.8 |
| 4.4 | 5.08 | 5.27 | 4.63 | -0.15 | 0.20 | 0.17 | 1.02 | 1.11 | 2.44 | -0.07 | 0.70 | 0.38 | 2.260 | 0.337 | 15.02 | 16.2 |
| 4.5 | 5.05 | 5.14 | 4.60 | -0.11 | -0.07 | 0.00 | 1.20 | 1.23 | 2.55 | 0.02 | 0.85 | 0.53 | 2.251 | 0.368 | 16.80 | 16.4 |
| 4.6 | 5.05 | 5.17 | 4.35 | -0.19 | -0.36 | -0.23 | 1.24 | 1.08 | 2.68 | 0.17 | 0.63 | 0.40 | 2.235 | 0.373 | 17.39 | 16.3 |
| 4.7 | 5.12 | 5.45 | 4.03 | -0.39 | -0.33 | -0.21 | 1.28 | 1.04 | 2.52 | 0.18 | 0.35 | 0.19 | 2.236 | 0.360 | 17.16 | 16.2 |
| 4.8 | 5.28 | 5.74 | 3.97 | -0.50 | -0.26 | -0.14 | 1.31 | 1.20 | 2.14 | 0.03 | 0.26 | 0.14 | 2.262 | 0.343 | 16.67 | 16.2 |
| 4.9 | 5.54 | 5.95 | 4.18 | -0.43 | -0.18 | -0.10 | 1.40 | 1.41 | 1.81 | -0.10 | 0.18 | 0.10 | 2.310 | 0.333 | 16.56 | 16.6 |
| 5.0 | 5.95 | 6.23 | 4.68 | -0.28 | -0.18 | -0.10 | 1.67 | 1.57 | 1.71 | -0.04 | 0.26 | 0.15 | 2.396 | 0.345 | 17.47 | 17.7 |
| 5.1 | 6.26 | 6.67 | 5.06 | -0.32 | -0.39 | -0.23 | 2.41 | 2.05 | 2.03 | 0.20 | 0.07 | 0.07 | 2.488 | 0.435 | 22.47 | 19.4 |
| 5.2 | 5.89 | 6.73 | 5.24 | -0.61 | -0.19 | -0.17 | 3.25 | 2.82 | 2.34 | 0.32 | -0.24 | -0.14 | 2.503 | 0.560 | 29.50 | 20.5 |
| 5.3 | 5.40 | 6.48 | 5.52 | -0.87 | 0.05 | -0.02 | 3.58 | 3.45 | 2.85 | 0.19 | -0.26 | -0.22 | 2.497 | 0.660 | 35.45 | 21.2 |
| 5.4 | 4.83 | 5.99 | 5.15 | -1.06 | 0.23 | 0.16 | 3.92 | 3.96 | 3.67 | 0.05 | -0.14 | -0.19 | 2.439 | 0.789 | 43.19 | 21.8 |
| 5.5 | 4.15 | 5.44 | 4.45 | -1.22 | 0.11 | 0.17 | 3.77 | 4.06 | 3.79 | -0.20 | -0.02 | -0.05 | 2.319 | 0.835 | 46.53 | 20.9 |
| 5.6 | 3.82 | 5.13 | 4.02 | -1.32 | 0.11 | 0.10 | 3.36 | 3.88 | 3.61 | -0.48 | -0.24 | -0.09 | 2.231 | 0.810 | 45.98 | 19.6 |
| 5.7 | 3.92 | 5.31 | 3.91 | -1.32 | 0.32 | 0.17 | 2.92 | 3.79 | 3.18 | -0.89 | -0.27 | -0.16 | 2.220 | 0.742 | 42.88 | 18.4 |
| 5.8 | 4.29 | 5.45 | 4.33 | -1.03 | 0.35 | 0.20 | 2.84 | 4.17 | 3.06 | -1.25 | -0.16 | -0.13 | 2.287 | 0.734 | 43.17 | 18.9 |
| 5.9 | 4.59 | 5.31 | 4.51 | -0.71 | 0.31 | 0.23 | 3.18 | 4.68 | 3.62 | -1.34 | -0.41 | -0.30 | 2.339 | 0.817 | 48.88 | 20.6 |
| 6.0 | 4.46 | 4.91 | 4.06 | -0.48 | 0.80 | 0.55 | 3.60 | 5.04 | 3.90 | -1.40 | -0.55 | -0.33 | 2.302 | 0.908 | 55.23 | 21.7 |
| 6.1 | 4.38 | 4.54 | 3.87 | -0.17 | 1.13 | 0.74 | 3.80 | 5.20 | 3.80 | -1.35 | -0.22 | -0.10 | 2.269 | 0.940 | 58.14 | 21.9 |
| 6.2 | 4.28 | 4.37 | 3.94 | -0.16 | 1.25 | 0.75 | 4.20 | 5.32 | 3.83 | -1.13 | 0.05 | 0.08 | 2.271 | 0.980 | 61.59 | 22.3 |
| 6.3 | 3.90 | 4.27 | 3.81 | -0.29 | 1.36 | 0.82 | 4.68 | 5.87 | 4.25 | -1.31 | 0.43 | 0.23 | 2.274 | 1.085 | 69.30 | 23.5 |
| 6.4 | 3.26 | 3.55 | 3.41 | -0.08 | 1.15 | 0.77 | 4.96 | 6.67 | 4.35 | -1.66 | 0.83 | 0.52 | 2.205 | 1.208 | 78.37 | 24.3 |
| 6.5 | 2.42 | 1.98 | 3.08 | 0.54 | 0.81 | 0.50 | 4.94 | 7.05 | 4.39 | -1.88 | 0.94 | 0.65 | 2.061 | 1.324 | 87.24 | 25.1 |
| 6.6 | 1.78 | 0.39 | 2.81 | 1.29 | 0.67 | 0.36 | 4.36 | 5.96 | 4.31 | -1.42 | 0.82 | 0.52 | 1.845 | 1.321 | 88.40 | 25.3 |
| 6.7 | 1.66 | 0.20 | 2.53 | 1.38 | 0.80 | 0.47 | 3.75 | 4.41 | 4.28 | -0.63 | 0.84 | 0.50 | 1.712 | 1.210 | 82.18 | 24.0 |
| 6.8 | 1.78 | 0.71 | 2.23 | 1.02 | 0.73 | 0.45 | 3.41 | 3.57 | 4.15 | -0.12 | 1.25 | 0.75 | 1.674 | 1.108 | 76.39 | 20.9 |
| 6.9 | 1.78 | 1.12 | 1.92 | 0.59 | 0.22 | 0.14 | 3.26 | 3.38 | 3.86 | -0.09 | 1.31 | 0.81 | 1.652 | 1.059 | 74.08 | 18.8 |
| 7.0 | 1.75 | 1.19 | 1.92 | 0.52 | 0.04 | 0.02 | 2.99 | 3.16 | 3.45 | -0.19 | 1.04 | 0.64 | 1.613 | 0.992 | 70.36 | 17.5 |
| 7.1 | 1.91 | 1.46 | 1.99 | 0.46 | 0.02 | 0.01 | 2.75 | 2.86 | 3.31 | -0.13 | 0.95 | 0.58 | 1.622 | 0.917 | 65.99 | 16.0 |
| 7.2 | 2.13 | 1.82 | 2.05 | 0.33 | -0.06 | -0.04 | 2.67 | 2.82 | 3.04 | -0.13 | 0.84 | 0.53 | 1.655 | 0.859 | 62.72 | 15.1 |
| 7.3 | 2.30 | 2.01 | 2.32 | 0.29 | -0.03 | -0.05 | 2.81 | 3.06 | 3.01 | -0.21 | 0.75 | 0.46 | 1.718 | 0.862 | 63.77 | 15.6 |
| 7.4 | 2.18 | 1.82 | 2.35 | 0.34 | -0.02 | -0.02 | 2.91 | 3.19 | 3.09 | -0.22 | 0.68 | 0.40 | 1.709 | 0.897 | 67.28 | 16.2 |
| 7.5 | 2.09 | 1.71 | 2.37 | 0.31 | 0.04 | 0.01 | 2.87 | 3.04 | 3.10 | -0.17 | 0.67 | 0.40 | 1.688 | 0.889 | 67.57 | 15.9 |
| 7.6 | 2.03 | 1.73 | 2.42 | 0.31 | 0.02 | 0.01 | 2.75 | 2.86 | 3.03 | -0.13 | 0.68 | 0.40 | 1.674 | 0.861 | 66.30 | 15.2 |
| 7.7 | 2.10 | 1.94 | 2.63 | 0.17 | 0.02 | 0.02 | 2.63 | 2.71 | 3.11 | -0.06 | 0.66 | 0.39 | 1.705 | 0.826 | 64.49 | 14.7 |
| 7.8 | 2.21 | 2.15 | 2.66 | 0.06 | 0.03 | 0.03 | 2.61 | 2.85 | 3.35 | -0.21 | 0.63 | 0.37 | 1.745 | 0.841 | 66.48 | 15.2 |
| 7.9 | 2.32 | 2.16 | 2.54 | 0.16 | 0.10 | 0.08 | 2.65 | 2.99 | 3.53 | -0.34 | 0.62 | 0.39 | 1.759 | 0.869 | 69.59 | 15.8 |
| 8.0 | 2.35 | 2.13 | 2.40 | 0.25 | 0.16 | 0.08 | 2.80 | 3.15 | 3.63 | -0.30 | 0.70 | 0.46 | 1.765 | 0.905 | 73.38 | 16.5 |
| 8.1 | 2.21 | 1.95 | 2.21 | 0.22 | 0.14 | 0.04 | 2.85 | 3.18 | 3.64 | -0.27 | 0.78 | 0.47 | 1.730 | 0.932 | 76.52 | 16.7 |
| 8.2 | 2.21 | 1.92 | 2.16 | 0.24 | 0.12 | 0.04 | 2.74 | 3.13 | 3.55 | -0.36 | 0.82 | 0.46 | 1.713 | 0.917 | 76.19 | 16.3 |
| 8.3 | 2.31 | 1.87 | 2.28 | 0.38 | 0.13 | 0.08 | 2.79 | 3.11 | 3.61 | -0.32 | 0.96 | 0.54 | 1.730 | 0.917 | 77.12 | 16.5 |
| 8.4 | 2.25 | 1.85 | 2.13 | 0.40 | -0.03 | 0.02 | 2.86 | 3.08 | 3.93 | -0.26 | 1.10 | 0.65 | 1.727 | 0.952 | 81.06 | 17.1 |
| 8.5 | 2.26 | 1.85 | 1.74 | 0.44 | -0.20 | -0.10 | 2.82 | 2.99 | 3.93 | -0.17 | 1.10 | 0.69 | 1.694 | 0.959 | 82.60 | 17.2 |
| 8.6 | 2.35 | 1.97 | 1.57 | 0.38 | -0.32 | -0.21 | 2.78 | 2.92 | 3.69 | -0.10 | 1.12 | 0.69 | 1.682 | 0.930 | 81.08 | 16.8 |
| 8.7 | 2.63 | 2.22 | 1.64 | 0.38 | -0.52 | -0.33 | 2.82 | 3.00 | 3.51 | -0.15 | 1.12 | 0.67 | 1.726 | 0.901 | 79.42 | 17.0 |
| 8.8 | 2.91 | 2.32 | 1.83 | 0.54 | -0.79 | -0.48 | 3.26 | 3.31 | 3.55 | -0.04 | 1.00 | 0.59 | 1.798 | 0.938 | 83.67 | 18.5 |
| 8.9 | 2.80 | 2.40 | 1.82 | 0.39 | -0.94 | -0.57 | 3.92 | 3.57 | 3.78 | 0.31 | 0.64 | 0.38 | 1.840 | 1.021 | 92.12 | 20.0 |
| 9.0 | 2.17 | 2.29 | 1.65 | -0.07 | -0.76 | -0.45 | 4.45 | 4.22 | 3.89 | 0.23 | 0.29 | 0.16 | 1.829 | 1.145 | 104.47 | 21.9 |
| 9.1 | 1.44 | 1.50 | 1.65 | -0.07 | -0.47 | -0.25 | 4.29 | 4.60 | 3.87 | -0.26 | 0.25 | 0.15 | 1.739 | 1.222 | 112.73 | 22.8 |
| 9.2 | 1.22 | 0.88 | 1.74 | 0.34 | -0.34 | -0.20 | 3.99 | 4.22 | 4.29 | -0.24 | 0.37 | 0.26 | 1.680 | 1.241 | 115.69 | 23.1 |
| 9.3 | 1.08 | 0.83 | 1.20 | 0.29 | -0.39 | -0.24 | 3.94 | 3.97 | 4.77 | 0.03 | 0.44 | 0.25 | 1.641 | 1.287 | 121.33 | 24.0 |
| 9.4 | 0.83 | 0.61 | 0.49 | 0.15 | -0.32 | -0.16 | 3.85 | 3.99 | 4.72 | -0.02 | 0.32 | 0.22 | 1.562 | 1.339 | 127.61 | 25.2 |
| 9.5 | 0.61 | 0.26 | 0.00 | 0.20 | -0.01 | -0.04 | 3.77 | 3.79 | 4.40 | -0.06 | 0.49 | 0.33 | 1.464 | 1.362 | 131.11 | 26.0 |
| 9.6 | 0.24 | 0.07 | -0.35 | 0.19 | -0.15 | -0.11 | 3.60 | 3.46 | 4.05 | 0.03 | 0.97 | 0.58 | 1.358 | 1.363 | 132.64 | 26.3 |
| 9.7 | -0.01 | 0.01 | -0.56 | 0.03 | -0.59 | -0.36 | 3.05 | 3.06 | 3.51 | -0.02 | 1.04 | 0.62 | 1.229 | 1.304 | 128.17 | 25.1 |
| 9.8 | 0.30 | 0.27 | -0.40 | 0.07 | -0.85 | -0.52 | 2.57 | 2.76 | 3.06 | -0.20 | 0.92 | 0.54 | 1.194 | 1.171 | 116.29 | 22.0 |
| 9.9 | 0.64 | 0.46 | -0.19 | 0.24 | -1.07 | -0.63 | 2.56 | 2.84 | 2.93 | -0.23 | 0.74 | 0.45 | 1.243 | 1.116 | 112.03 | 21.7 |
| 10.0 | 0.76 | 0.39 | -0.17 | 0.36 | -1.19 | -0.71 | 2.65 | 2.85 | 2.91 | -0.11 | 0.54 | 0.34 | 1.256 | 1.117 | 113.19 | 22.6 |
| 10.1 | 0.85 | 0.52 | -0.19 | 0.28 | -1.34 | -0.83 | 2.79 | 2.76 | 2.81 | 0.08 | 0.28 | 0.19 | 1.267 | 1.101 | 112.67 | 23.1 |
| 10.2 | 0.78 | 0.63 | -0.18 | 0.11 | -1.32 | -0.84 | 3.05 | 3.06 | 2.77 | 0.02 | -0.13 | -0.08 | 1.303 | 1.136 | 117.39 | 24.6 |
| 10.3 | 0.46 | 0.24 | -0.29 | 0.18 | -1.06 | -0.68 | 3.20 | 3.36 | 2.77 | -0.13 | -0.42 | -0.28 | 1.274 | 1.220 | 127.35 | 26.7 |
| 10.4 | 0.11 | -0.30 | -0.47 | 0.34 | -0.82 | -0.50 | 3.11 | 3.17 | 2.62 | -0.04 | -0.51 | -0.35 | 1.173 | 1.264 | 133.25 | 28.5 |
| 10.5 | -0.17 | -0.52 | -0.54 | 0.29 | -0.62 | -0.36 | 2.89 | 2.73 | 2.40 | 0.14 | -0.61 | -0.39 | 1.071 | 1.247 | 132.71 | 29.4 |
| 10.6 | -0.31 | -0.49 | -0.57 | 0.13 | -0.32 | -0.19 | 2.61 | 2.37 | 2.22 | 0.20 | -0.65 | -0.41 | 0.997 | 1.204 | 129.37 | 28.6 |
| 10.7 | -0.46 | -0.44 | -0.66 | -0.03 | 0.00 | 0.00 | 2.30 | 2.16 | 1.98 | 0.10 | -0.50 | -0.32 | 0.918 | 1.168 | 126.68 | 27.8 |
| 10.8 | -0.37 | -0.35 | -0.59 | -0.02 | 0.10 | 0.08 | 1.86 | 1.89 | 1.62 | -0.06 | -0.21 | -0.14 | 0.838 | 1.067 | 116.77 | 25.9 |
| 10.9 | -0.08 | -0.14 | -0.34 | 0.07 | 0.05 | 0.04 | 1.65 | 1.77 | 1.39 | -0.12 | -0.01 | -0.01 | 0.845 | 0.948 | 104.73 | 21.7 |
| 11.0 | 0.12 | -0.04 | -0.10 | 0.15 | -0.03 | -0.02 | 1.69 | 1.81 | 1.34 | -0.11 | 0.09 | 0.05 | 0.896 | 0.899 | 100.26 | 18.8 |
| 11.1 | 0.09 | -0.10 | 0.00 | 0.17 | -0.11 | -0.06 | 1.71 | 1.77 | 1.35 | -0.07 | 0.16 | 0.08 | 0.895 | 0.898 | 101.05 | 18.5 |
| 11.2 | 0.09 | -0.10 | 0.09 | 0.19 | -0.21 | -0.12 | 1.51 | 1.58 | 1.25 | -0.07 | 0.16 | 0.07 | 0.858 | 0.843 | 95.65 | 17.5 |
| 11.3 | 0.30 | 0.06 | 0.30 | 0.23 | -0.23 | -0.11 | 1.40 | 1.42 | 1.23 | -0.04 | 0.11 | 0.05 | 0.891 | 0.758 | 86.84 | 14.6 |
| 11.4 | 0.47 | 0.22 | 0.40 | 0.26 | -0.20 | -0.10 | 1.45 | 1.43 | 1.34 | 0.02 | 0.11 | 0.08 | 0.955 | 0.738 | 85.25 | 13.0 |
| 11.5 | 0.55 | 0.30 | 0.42 | 0.23 | -0.21 | -0.11 | 1.60 | 1.49 | 1.42 | 0.11 | 0.17 | 0.11 | 0.996 | 0.755 | 87.96 | 12.9 |
| 11.6 | 0.41 | 0.26 | 0.38 | 0.13 | -0.29 | -0.16 | 1.72 | 1.55 | 1.48 | 0.14 | 0.20 | 0.14 | 0.993 | 0.797 | 93.75 | 14.1 |
| 11.7 | 0.24 | 0.18 | 0.28 | 0.07 | -0.37 | -0.23 | 1.63 | 1.49 | 1.47 | 0.10 | 0.16 | 0.12 | 0.943 | 0.810 | 96.04 | 15.3 |
| 11.8 | 0.19 | 0.17 | 0.21 | 0.06 | -0.40 | -0.25 | 1.42 | 1.36 | 1.30 | 0.05 | 0.08 | 0.04 | 0.885 | 0.769 | 91.96 | 15.4 |
| 11.9 | 0.29 | 0.24 | 0.32 | 0.06 | -0.36 | -0.21 | 1.26 | 1.23 | 1.14 | 0.04 | 0.02 | 0.01 | 0.874 | 0.694 | 83.69 | 13.5 |
| 12.0 | 0.40 | 0.36 | 0.45 | 0.06 | -0.32 | -0.18 | 1.18 | 1.16 | 1.10 | 0.03 | 0.01 | 0.01 | 0.899 | 0.637 | 77.45 | 11.2 |
| 12.1 | 0.54 | 0.48 | 0.55 | 0.07 | -0.32 | -0.17 | 1.12 | 1.14 | 1.10 | 0.00 | 0.01 | 0.02 | 0.938 | 0.596 | 73.13 | 9.6 |
| 12.2 | 0.66 | 0.55 | 0.66 | 0.11 | -0.30 | -0.18 | 1.18 | 1.19 | 1.10 | 0.01 | 0.00 | 0.02 | 0.985 | 0.588 | 72.67 | 8.8 |
| 12.3 | 0.68 | 0.56 | 0.74 | 0.11 | -0.29 | -0.19 | 1.25 | 1.18 | 1.20 | 0.08 | 0.02 | 0.01 | 1.009 | 0.598 | 74.55 | 8.8 |
| 12.4 | 0.66 | 0.63 | 0.67 | 0.04 | -0.30 | -0.18 | 1.23 | 1.14 | 1.28 | 0.10 | 0.00 | 0.00 | 1.009 | 0.602 | 75.68 | 8.8 |
| 12.5 | 0.73 | 0.73 | 0.63 | -0.02 | -0.26 | -0.17 | 1.18 | 1.16 | 1.18 | 0.05 | 0.01 | 0.01 | 1.015 | 0.577 | 73.06 | 8.1 |
| 12.6 | 0.80 | 0.79 | 0.75 | 0.00 | -0.30 | -0.18 | 1.22 | 1.23 | 1.13 | 0.00 | 0.06 | 0.04 | 1.050 | 0.566 | 72.32 | 7.7 |
| 12.7 | 0.82 | 0.79 | 0.82 | -0.01 | -0.35 | -0.22 | 1.26 | 1.27 | 1.19 | 0.00 | 0.02 | 0.02 | 1.071 | 0.579 | 74.56 | 8.1 |
| 12.8 | 0.83 | 0.82 | 0.85 | -0.01 | -0.36 | -0.23 | 1.28 | 1.31 | 1.23 | -0.05 | -0.02 | -0.02 | 1.084 | 0.586 | 76.06 | 8.3 |
| 12.9 | 0.84 | 0.79 | 0.87 | 0.04 | -0.37 | -0.22 | 1.32 | 1.37 | 1.27 | -0.08 | -0.06 | -0.05 | 1.094 | 0.602 | 78.77 | 8.6 |
| 13.0 | 0.80 | 0.75 | 0.88 | 0.06 | -0.35 | -0.19 | 1.33 | 1.36 | 1.30 | -0.05 | -0.12 | -0.07 | 1.088 | 0.612 | 80.67 | 8.8 |
| 13.1 | 0.80 | 0.77 | 0.89 | 0.06 | -0.30 | -0.18 | 1.28 | 1.33 | 1.36 | -0.04 | -0.14 | -0.07 | 1.090 | 0.608 | 80.68 | 8.5 |
| 13.2 | 0.87 | 0.82 | 0.84 | 0.05 | -0.27 | -0.17 | 1.30 | 1.37 | 1.40 | -0.04 | -0.15 | -0.08 | 1.105 | 0.614 | 82.14 | 8.4 |
| 13.3 | 0.86 | 0.78 | 0.81 | 0.07 | -0.24 | -0.16 | 1.37 | 1.46 | 1.41 | -0.08 | -0.14 | -0.09 | 1.106 | 0.639 | 86.16 | 9.0 |
| 13.5 | 0.77 | 0.64 | 0.79 | 0.13 | -0.20 | -0.12 | 1.43 | 1.45 | 1.38 | -0.01 | -0.14 | -0.11 | 1.080 | 0.656 | 89.79 | 9.5 |
| 14.0 | 0.68 | 0.64 | 0.58 | 0.03 | -0.14 | -0.09 | 1.27 | 1.20 | 1.35 | 0.05 | -0.15 | -0.10 | 1.014 | 0.629 | 89.24 | 9.0 |
| 14.5 | 0.65 | 0.63 | 0.63 | 0.01 | -0.13 | -0.06 | 1.04 | 1.12 | 1.12 | -0.08 | -0.05 | -0.03 | 0.976 | 0.560 | 82.35 | 7.6 |
| 15.0 | 0.80 | 0.73 | 0.83 | 0.08 | -0.17 | -0.11 | 1.03 | 1.09 | 1.15 | -0.02 | -0.11 | -0.06 | 1.033 | 0.527 | 80.10 | 6.5 |
| 15.5 | 0.85 | 0.82 | 0.74 | 0.03 | -0.06 | -0.03 | 1.01 | 1.08 | 1.13 | -0.07 | -0.13 | -0.07 | 1.035 | 0.519 | 81.54 | 6.1 |
| 16.0 | 0.85 | 0.71 | 0.79 | 0.10 | 0.00 | 0.00 | 1.01 | 1.12 | 1.09 | -0.10 | -0.07 | -0.05 | 1.026 | 0.523 | 84.80 | 6.3 |
| 16.5 | 0.90 | 0.73 | 0.66 | 0.15 | -0.05 | -0.02 | 0.91 | 0.98 | 1.02 | -0.06 | -0.03 | -0.02 | 1.000 | 0.485 | 81.09 | 5.8 |
| 17.0 | 0.96 | 0.79 | 0.81 | 0.17 | -0.05 | -0.02 | 0.91 | 0.95 | 0.94 | -0.02 | -0.02 | -0.02 | 1.028 | 0.453 | 78.07 | 5.0 |
| 17.5 | 1.08 | 0.89 | 0.86 | 0.15 | -0.06 | -0.03 | 0.90 | 0.87 | 0.89 | 0.03 | -0.05 | -0.03 | 1.058 | 0.419 | 74.40 | 4.2 |
| 18.0 | 1.28 | 1.09 | 1.05 | 0.14 | -0.05 | -0.02 | 1.02 | 0.92 | 0.91 | 0.07 | 0.00 | 0.00 | 1.145 | 0.414 | 75.61 | 4.1 |
| 18.5 | 1.31 | 1.12 | 1.11 | 0.14 | 0.00 | 0.00 | 1.19 | 1.07 | 1.01 | 0.13 | -0.11 | -0.05 | 1.180 | 0.461 | 86.50 | 5.0 |
| 19.0 | 1.15 | 1.04 | 0.97 | 0.05 | -0.04 | -0.01 | 1.55 | 1.29 | 1.36 | 0.16 | 0.03 | 0.02 | 1.184 | 0.590 | 113.68 | 7.5 |
| 19.5 | 0.80 | 0.82 | 0.77 | 0.05 | -0.08 | -0.05 | 1.46 | 1.27 | 1.18 | 0.11 | -0.03 | 0.00 | 1.078 | 0.604 | 119.39 | 7.9 |
| 20.0 | 0.62 | 0.69 | 0.86 | 0.00 | 0.02 | -0.01 | 1.33 | 1.16 | 1.09 | 0.18 | -0.06 | -0.02 | 1.030 | 0.579 | 117.29 | 7.6 |
| 20.5 | 0.78 | 0.91 | 0.97 | -0.05 | -0.03 | -0.02 | 1.25 | 1.14 | 1.24 | 0.08 | 0.04 | 0.03 | 1.092 | 0.554 | 115.16 | 6.8 |
| 21.0 | 0.94 | 0.96 | 1.05 | 0.00 | -0.16 | -0.14 | 1.28 | 1.32 | 1.43 | 0.03 | 0.01 | 0.00 | 1.150 | 0.584 | 124.35 | 7.5 |
| 21.5 | 0.77 | 0.95 | 0.52 | -0.13 | 0.06 | 0.02 | 1.62 | 1.61 | 1.57 | 0.00 | -0.15 | -0.09 | 1.121 | 0.713 | 155.32 | 10.6 |
| 22.0 | 0.38 | 0.31 | 0.33 | 0.02 | 0.07 | -0.01 | 1.72 | 1.72 | 1.56 | 0.15 | -0.07 | -0.05 | 1.009 | 0.825 | 184.02 | 14.4 |
| 22.5 | 0.16 | 0.14 | 0.33 | -0.07 | 0.01 | 0.00 | 1.47 | 1.30 | 1.26 | 0.10 | -0.03 | -0.02 | 0.886 | 0.758 | 172.77 | 14.2 |
| 23.0 | 0.09 | 0.23 | 0.27 | -0.14 | 0.07 | 0.04 | 1.27 | 1.21 | 1.31 | 0.02 | 0.03 | 0.00 | 0.860 | 0.735 | 171.28 | 14.2 |
| 23.5 | 0.17 | 0.27 | 0.30 | -0.13 | -0.10 | -0.04 | 1.08 | 1.17 | 1.27 | -0.05 | 0.06 | 0.03 | 0.850 | 0.691 | 164.47 | 13.0 |

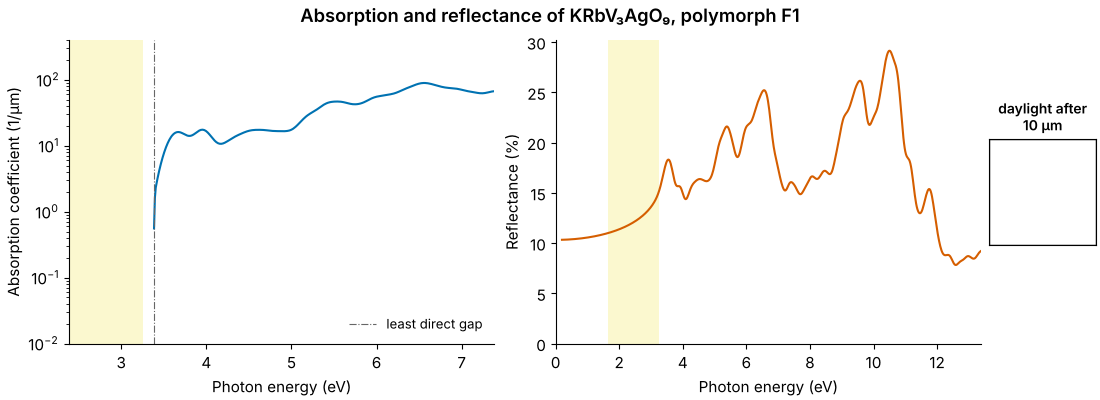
Ordering F1-3 (P1). The absorption coefficient of the mean permittivity (left), and the reflectance face on as a mean over polarisations, smoothed by 0.05 eV (middle), moved up by 1.20 eV to HSE06's gap. Yellow marks the visible range. The square is the colour of daylight after 10 µm of the crystal, with no loss to reflection.

Daylight that has passed 10 µm of the crystal has the CIELAB coordinates L* 100, a* 0, b* 0, which is colourless. With no shift it has L* 69, a* 65, b* 117, which is orange. Daylight and the eye are the CIE's standards, D65 and the observer of 1931. Excitons, which are left out, absorb below the gap, and so could colour it.

These are the most prominent peaks of the mean ε₂ between bands below 13 eV, after smoothing by 0.1 eV. The shares are those of the transitions within 0.25 eV of each, by the shells on which they start and end.

| Energy (eV) | ε₂ | Largest shares |
| --- | --- | --- |
| 3.72 | 1.79 | Ag d → V d 51%, O p → V d 17% and Ag d → O p 12% |
| 6.44 | 5.22 | O p → V d 46%, Ag d → V d 19% and O p → O p 12% |
| 9.18 | 4.20 | O p → V d 48%, O p → O p 16% and V d → V d 12% |

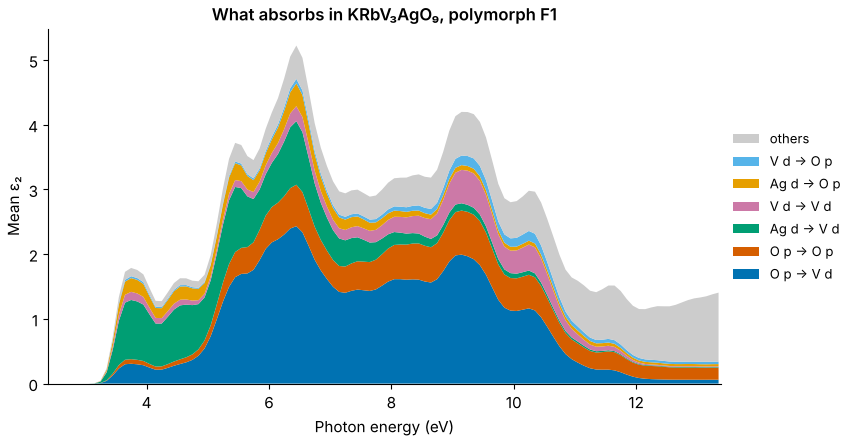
Ordering F1-3 (P1). The mean ε₂, moved up by 1.20 eV to HSE06's gap, smoothed by 0.1 eV and split by the shells on which its transitions start and end. The shares are those at the coarser mesh's points, by the states' weights in the atoms' spheres.

#### Energy loss and films

A fast electron loses energy in proportion to −Im(1/ε), which peaks at a plasmon, where ε₁ passes through zero. A peak at which ε₁ stays far from zero comes from transitions between bands, and the main plasmon can lie above the range shown. Local fields, which are left out, move such peaks, and transitions above 30 eV count here only by their static part. The curve is highest near the end of its range, and isn't reliable there, since local fields can damp such a rise strongly and the calculated bands are running out.

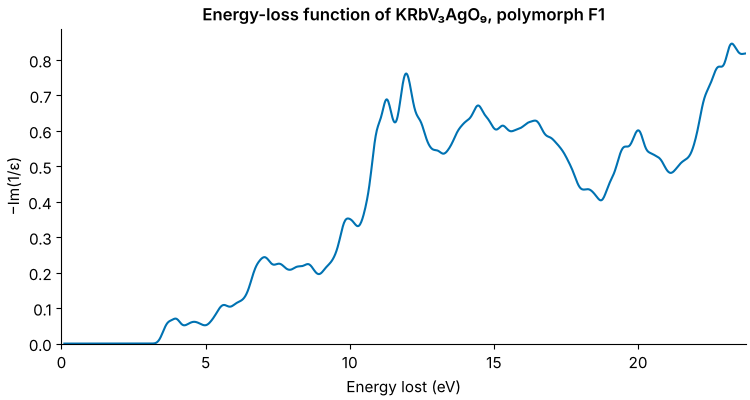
Ordering F1-3 (P1). The loss function of the mean permittivity, as fast electrons would see it at small angles, moved up by 1.20 eV to HSE06's gap, smoothed by 0.1 eV.

| Peak (eV) | −Im(1/ε) | ε₁ there | ε₂ there |
| --- | --- | --- | --- |
| 11.96 | 0.76 | 0.36 | 1.17 |
| 14.46 | 0.67 | 0.61 | 1.12 |
| 20.00 | 0.60 | 0.73 | 1.19 |

A free-standing film of thickness d passes the share |(1 − r²) e^(iδ) / (1 − r² e^(2iδ))|² of the light, with r = (√ε − 1)/(√ε + 1) and δ = 2π √ε d/λ. The table gives it in %, for the mean permittivity.

| Wavelength (nm) | 50 nm | 200 nm | 1000 nm |
| --- | --- | --- | --- |
| 193 | 1.3 | 0.0 | 0.0 |
| 248 | 33.7 | 2.1 | 0.0 |
| 355 | 44.5 | 17.0 | 0.1 |
| 405 | 57.4 | 84.1 | 84.3 |
| 486 | 62.1 | 71.8 | 62.1 |
| 589 | 68.4 | 66.2 | 94.1 |
| 656 | 72.1 | 80.3 | 91.2 |
| 1064 | 86.1 | 77.9 | 74.5 |
| 1550 | 92.7 | 65.6 | 65.8 |
| 2500 | 97.0 | 73.6 | 66.7 |

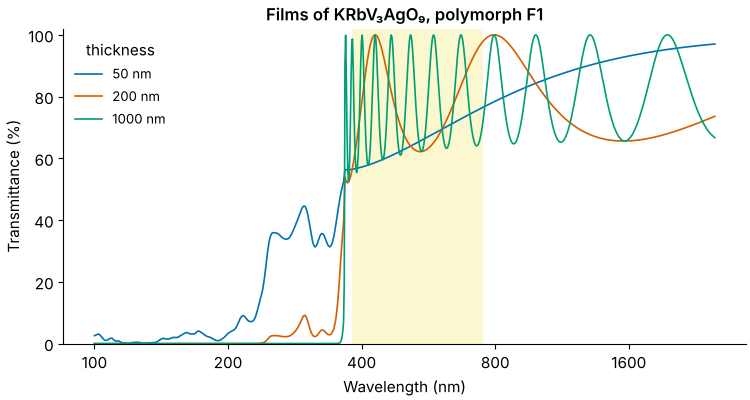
Ordering F1-3 (P1). The transmittance of free-standing films of fine grains, with their interference fringes, moved up by 1.20 eV to HSE06's gap. Yellow marks the visible range.

#### Refractive index

Under the gap the principal indices are the roots of the tensor's eigenvalues, and the birefringence is the greatest less the least. The lattice's part, which lowers the index in the infrared, is left out.

| Wavelength (nm) | Least | Middle | Greatest | Mean | Birefringence |
| --- | --- | --- | --- | --- | --- |
| 405 | 1.951 | 2.253 | 2.358 | 2.187 | 0.408 |
| 486 | 1.891 | 2.132 | 2.212 | 2.079 | 0.321 |
| 589 | 1.858 | 2.077 | 2.145 | 2.027 | 0.287 |
| 656 | 1.846 | 2.058 | 2.122 | 2.009 | 0.276 |
| 1064 | 1.818 | 2.014 | 2.071 | 1.968 | 0.253 |
| 1550 | 1.810 | 2.002 | 2.057 | 1.956 | 0.246 |
| 2500 | 1.806 | 1.995 | 2.049 | 1.950 | 0.243 |
| 5000 | 1.804 | 1.992 | 2.045 | 1.947 | 0.242 |

The Abbe number is (n₅₈₉ − 1)/(n₄₈₆ − n₆₅₆) = 1.0268/0.07000 = 15. Infrared phonons and excitons, which are missing, would both lower it.

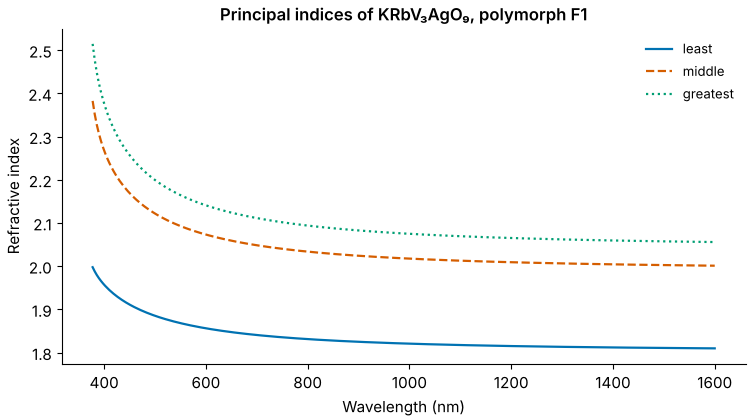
Ordering F1-3 (P1). The three principal refractive indices where the crystal doesn't absorb by direct transitions, moved up by 1.20 eV to HSE06's gap. The lattice's part is left out.

Up to 2.54 eV the mean permittivity fits Sellmeier's form n² = 2.4632 + 1.3353 λ²/(λ² − 0.06793), with λ in µm, and misses by 4.9e-04 as a root mean square. From it come the group index, n − λ dn/dλ, and the dispersion of the group velocity, λ³/(2πc²) d²n/dλ². The lattice's part, which turns the dispersion negative in the infrared, is left out.

| Wavelength (nm) | Index | Group index | Dispersion (fs²/mm) |
| --- | --- | --- | --- |
| 589 | 2.031 | 2.230 | 805 |
| 656 | 2.012 | 2.160 | 631 |
| 1064 | 1.971 | 2.017 | 280 |
| 1550 | 1.959 | 1.979 | 174 |
| 2500 | 1.953 | 1.960 | 102 |

#### Excitons

The gap is indirect, so this is the exciton between the two band edges, and not the one that light makes directly. The band structure's run gave the edges' curvatures along x, y and z, as inverse masses in units of the free electron's: 0.058, 0.031, 0.052 for holes and 0.168, 0.147, 0.315 for electrons. Their means are 0.047 and 0.210, so the reduced mass is μ = 1/(0.047 + 0.210) = 3.891. With the electronic permittivity ε = 3.80, the hydrogen model binds an exciton by 13.606 eV × μ/ε² = 3670 meV, at a radius of 0.529 Å × ε/μ = 0.5 Å. That radius is under 8 Å, the least at which the model is trusted here, so the number only says that the exciton is tightly bound.

#### As a solar absorber

A film of thickness d with a mirror behind it absorbs the share 1 − exp(−2αd) of each energy in the standard spectrum AM1.5G (ASTM G173, 1000 W/m²), which gives its short-circuit current J. Its dark current is taken as the emission of a perfect absorber with its gap of 3.3741 eV, without spin–orbit coupling, at 300 K: J₀ = 2πq (kT)³ (x² + 2x + 2) exp(−x)/(h³c²) = 9.83e-51 mA/cm², with q the electron's charge and x the gap over kT. So a weak edge lowers the current, and isn't allowed to raise the open-circuit voltage, V = kT ln(J/J₀ + 1)/q. The efficiency is the greatest power on the diode's curve, J × V × the fill factor, over the sunlight's. All the sunlight above the gap would give 0.7 mA/cm² and 1.9%, which is Shockley and Queisser's limit. Defects, reflection and transport are left out.

| Thickness (nm) | J (mA/cm²) | Share of the light above the gap (%) | V (V) | Fill factor | Efficiency (%) |
| --- | --- | --- | --- | --- | --- |
| 50 | 0.39 | 59 | 2.952 | 0.950 | 1.1 |
| 100 | 0.51 | 77 | 2.959 | 0.950 | 1.4 |
| 200 | 0.58 | 88 | 2.963 | 0.950 | 1.6 |
| 500 | 0.62 | 94 | 2.964 | 0.950 | 1.7 |
| 1000 | 0.63 | 96 | 2.965 | 0.950 | 1.8 |
| 2000 | 0.63 | 96 | 2.965 | 0.950 | 1.8 |
| 5000 | 0.63 | 96 | 2.965 | 0.950 | 1.8 |

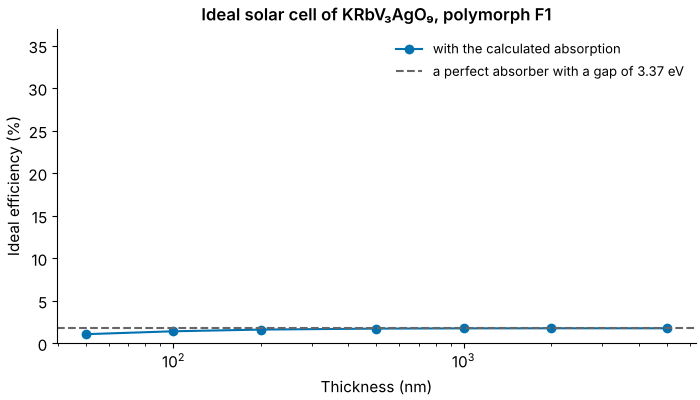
Ordering F1-3 (P1). An ideal solar cell's efficiency against the film's thickness, with two passes of the light and a perfect absorber's dark current.

#### Error bars

Each value was found again from the coarser mesh's spectrum, and with the gap raised by its own error bar. Its error bar is the root of the sum of the two changes' squares. That covers the sampling of the Brillouin zone alone. The last column has each value with r²SCAN+rVV10's own gap, and so shows how much it hangs on the functional. Neither covers excitons, local fields or the lattice's motion.

|  | Finer mesh | Coarser mesh | Gap raised by its error bar | ± | With no shift |
| --- | --- | --- | --- | --- | --- |
| Mean electronic permittivity after the shift | 3.798 | 3.796 | 3.798 | 0.002 | 4.355 |
| Least principal permittivity | 3.251 | 3.250 | 3.251 | 0.001 | 3.646 |
| Greatest principal permittivity | 4.179 | 4.172 | 4.179 | 0.007 | 4.858 |
| Mean index at 589 nm | 2.0268 | 2.0261 | 2.0268 | 0.0007 | – |
| Birefringence at 589 nm without local fields | 0.2868 | 0.2852 | 0.2868 | 0.0016 | – |
| Abbe number | 14.7 | 14.7 | 14.7 | 0.0 | – |
| Energy at which absorption first reaches 1 per µm (eV) | 3.390 | 3.390 | 3.390 | 0.000 | 2.196 |
| Absorption 0.5 eV above the least direct gap (1/µm) | 15.92 | 15.97 | 15.92 | 0.06 | 10.78 |
| Absorption 1 eV above the least direct gap (1/µm) | 14.72 | 15.52 | 14.72 | 0.80 | 10.50 |
| Ideal solar efficiency of a 500 nm film (%) | 1.74 | 1.74 | 1.74 | 0.00 | 18.28 |
| Ideal solar efficiency of a 2 µm film (%) | 1.78 | 1.78 | 1.78 | 0.00 | 18.71 |
| Solar limit of a perfect absorber with the same gap (%) | 1.85 | 1.85 | 1.85 | 0.00 | 19.06 |
| Reflectance at 589 nm (%) | 11.51 | 11.50 | 11.51 | 0.01 | 16.43 |

The error bar of HSE06's gaps is the 0.0005 eV between its two meshes, and covers the mesh alone.

### Means over the orderings

The weights are scaled to add to one: 0.850 and 0.150. The spread is the weighted standard deviation, and the error bar is the weighted mean of the orderings' own.

|  | F1-1 (C2/c) | F1-3 (P1) | Weighted mean | Spread |
| --- | --- | --- | --- | --- |
| Gap in r²SCAN+rVV10 (eV) | 2.15 | 2.18 | 2.16 | 0.01 |
| Least direct gap in r²SCAN+rVV10 (eV) | 2.16 | 2.19 | 2.16 | 0.01 |
| Gap in HSE06 (eV) | 3.34 | 3.37 | 3.35 ± 0.01 | 0.01 |
| Least direct gap after the shift (eV) | 3.34 | 3.39 | 3.35 ± 0.01 | 0.02 |
| Change of the gap by spin–orbit coupling (eV) | -0.04 | -0.04 | -0.04 | 0.00 |
| Gap in HSE06 with r²SCAN's spin–orbit change (eV) | 3.30 | 3.34 | 3.31 ± 0.01 | 0.01 |
| Mean electronic permittivity after the shift | 3.82 | 3.80 | 3.82 ± 0.01 | 0.01 |
| Most that the missing bands could add to it, by the sum rule | 0.81 | 0.81 | 0.81 | 0.00 |
| Least principal permittivity | 3.26 | 3.25 | 3.26 ± 0.01 | 0.00 |
| Greatest principal permittivity | 4.20 | 4.18 | 4.20 ± 0.01 | 0.01 |
| Mean permittivity with no shift | 4.38 | 4.35 | 4.38 | 0.01 |
| Mean index at 589 nm | 2.035 | 2.027 | 2.033 ± 0.003 | 0.003 |
| Birefringence at 589 nm without local fields | 0.291 | 0.287 | 0.290 ± 0.001 | 0.001 |
| Abbe number | 14 | 15 | 14 ± 1 | 0 |
| Energy at which absorption first reaches 1 per µm (eV) | 3.38 | 3.39 | 3.38 ± 0.01 | 0.00 |
| Absorption 0.5 eV above the least direct gap (1/µm) | 14.4 | 15.9 | 14.7 ± 0.5 | 0.5 |
| Absorption 1 eV above the least direct gap (1/µm) | 16.0 | 14.7 | 15.8 ± 1.9 | 0.5 |
| Ideal solar efficiency of a 500 nm film (%) | 1.8 | 1.7 | 1.8 ± 0.1 | 0.0 |
| Ideal solar efficiency of a 2 µm film (%) | 1.9 | 1.8 | 1.9 ± 0.1 | 0.0 |
| Solar limit of a perfect absorber with the same gap (%) | 2.0 | 1.9 | 2.0 ± 0.1 | 0.1 |
| Reflectance at 589 nm (%) | 11.6 | 11.5 | 11.6 ± 0.1 | 0.0 |

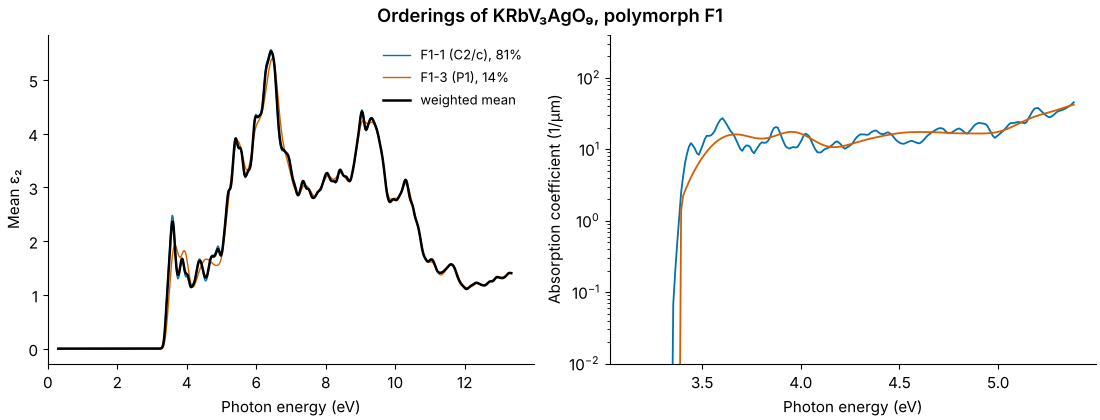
The mean ε₂ of each ordering, with the weight that it stands for at 300 K, and their weighted mean, smoothed by 0.05 eV (left), and each one's absorption near its edge (right). Any shift is each ordering's own.

### Limits

The shift rests on HSE06. Another hybrid can give another gap, which the error bars don't cover.

The exciton's radius is too small for the hydrogen model, so its binding is only a rough size.

Local fields differ between the axes, so they can change the birefringence by far more than its error bar here. A self-consistent response to a field includes them, and this spectrum doesn't.

Gaussians at a few k-points give the absorption just above the edge as separate bumps, and what they spill under the least direct gap is cut from ε₂ but kept in ε₁. So the onset and any thin film's efficiency are rough.



Further known sources of error: the limited number of empty bands.

## The gap against temperature of KRbV3AgO9 in polymorph F1

Structure: F1-1 (C2/c), 60 atoms, which stands for 81% of the polymorph's weight at 300 K; these results are for that ordering alone

Atoms move even at 0 K, and that moves the band edges. The shift is found here by freezing the motion. In a supercell every phonon is given its root mean square amplitude at a temperature, with a random sign, and DFT gives the levels of that one arrangement. Each pattern of signs is calculated forward and reversed, which cancels every term that is odd in the displacements, and several patterns show how much is left of the cross terms between modes. The same signs serve at every temperature. Freezing the atoms is sound between levels that lie far more than a phonon's energy apart, and is rough for closer ones.

The levels are from VASP with r²SCAN+rVV10 at a cutoff of 500 eV. The density is summed at the one wave vector (¼, ¼, ¼) of the supercell, which can split degenerate levels a little, and the wave vectors of the band edges are added with no weight. The weighted point alone sets the Fermi level, so the occupations that VASP prints at the others mean nothing, and the edges are found by counting bands. Only differences from the same supercell at rest are used. A single edge's shift is measured from the cell's mean electrostatic potential, and only the gap's is free of that reference.

### The supercells and their phonons

A displaced supercell samples only the phonons whose waves fit it, so it should be wide in every direction. Among the multiples of the cell of its size, the roundest was taken, and a smaller one to show how much the size matters.

| Supercell | Atoms | Rows, in the cell's vectors | Lengths (Å) | Volume (Å³) |
| --- | --- | --- | --- | --- |
| Main | 120 | −1 1 0; −1 0 −1; 0 −1 1 | 10.34, 12.82, 16.87 | 1876 |
| Small | 60 | 1 0 0; 0 1 0; 0 0 1 | 10.00, 10.00, 11.16 | 938 |

The phonons come from PET-MAD, a potential learned from r²SCAN, which is the one meant here unless another is named, by displacements of 0.02 Å at DFT's lattice. Its atoms were first relaxed, and moved by at most 0.049 Å. The modes are then laid on DFT's own positions. All of that took 79 s of wall time on 16 virtual x86-64 CPUs (Intel(R) Xeon(R) Processor), loading included. The main supercell has 357 modes besides the translations, all real. Their frequencies in THz are:

```
0.84 1.01 1.01 1.10 1.10 1.24 1.25 1.26 1.29 1.44 1.46 1.47 1.55 1.56 1.65 1.66
1.71 1.76 1.77 1.80 1.80 1.82 1.83 1.87 1.91 1.93 1.96 1.96 1.97 1.99 2.04 2.04
2.05 2.06 2.14 2.14 2.18 2.23 2.28 2.29 2.31 2.34 2.35 2.35 2.36 2.42 2.43 2.43
2.44 2.47 2.48 2.49 2.51 2.60 2.60 2.61 2.62 2.67 2.69 2.71 2.74 2.75 2.77 2.77
2.78 2.83 2.85 2.86 2.86 2.92 2.94 2.97 3.05 3.06 3.06 3.07 3.07 3.13 3.15 3.16
3.18 3.25 3.26 3.29 3.30 3.32 3.36 3.38 3.38 3.41 3.50 3.50 3.60 3.65 3.67 3.68
3.69 3.78 3.79 3.85 3.86 3.90 3.91 3.94 3.94 3.96 3.96 4.19 4.20 4.21 4.28 4.31
4.32 4.44 4.44 4.51 4.52 4.52 4.53 4.62 4.63 4.73 4.76 4.77 4.77 4.83 4.94 4.96
5.01 5.02 5.02 5.04 5.07 5.15 5.18 5.19 5.27 5.28 5.37 5.40 5.54 5.54 5.57 5.62
5.62 5.63 5.68 5.69 5.73 5.81 5.82 5.92 5.93 6.02 6.04 6.04 6.07 6.16 6.17 6.18
6.30 6.35 6.39 6.40 6.42 6.42 6.52 6.58 6.60 6.60 6.62 6.63 6.64 6.65 6.67 6.69
6.76 6.77 6.78 6.79 6.89 6.90 6.90 6.91 6.97 6.98 7.05 7.06 7.18 7.22 7.23 7.24
7.30 7.33 7.43 7.43 7.45 7.57 7.91 7.91 7.98 8.20 8.20 8.64 8.71 8.96 9.00 9.12
9.12 9.27 9.28 9.50 9.51 9.52 9.55 9.56 9.59 9.61 9.62 9.71 9.77 9.85 9.85 9.85
9.94 9.96 10.04 10.05 10.09 10.09 10.10 10.12 10.19 10.23 10.24 10.26 10.27 10.31 10.40 10.42
10.58 10.58 10.61 10.64 10.65 10.66 10.67 10.72 10.73 10.74 10.77 10.79 10.83 10.83 10.85 10.88
10.99 10.99 11.01 11.05 11.11 14.21 14.35 14.35 14.36 14.51 14.63 14.65 14.72 15.04 15.14 15.14
15.24 15.40 15.41 15.43 15.46 16.02 16.02 16.03 16.03 16.07 16.18 16.18 16.30 19.11 19.18 19.83
19.84 20.40 20.40 21.17 21.36 21.66 21.81 22.17 22.20 23.13 23.19 23.20 23.31 23.62 23.72 23.77
23.83 23.89 23.92 24.09 24.11 26.04 26.04 26.08 26.15 26.25 26.43 26.43 26.43 26.67 26.80 26.81
26.82 26.83 26.89 26.92 26.94 26.96 27.12 27.15 27.16 27.17 27.19 27.26 27.31 27.36 27.39 27.41
27.44 27.45 27.58 27.65 27.67 27.75 27.77 27.78 27.95 28.04 28.19 28.23 28.25 28.36 28.45 28.46
28.47 28.57 28.83 28.92 28.94
```

A mode of angular frequency ω has the mean square amplitude σ² = (ħ/2ω) coth(ħω/2kT), in coordinates weighted by the square root of the mass. Summed over the modes, that gives each element's root mean square displacement along one axis, in pm:

| T (K) | O | K | V | Rb | Ag |
| --- | --- | --- | --- | --- | --- |
| 0 | 6.9 | 6.0 | 4.3 | 5.0 | 4.7 |
| 75 | 8.0 | 7.2 | 5.3 | 6.7 | 6.7 |
| 150 | 9.8 | 9.3 | 6.9 | 9.1 | 9.1 |
| 300 | 13.2 | 12.8 | 9.4 | 12.6 | 12.7 |
| 600 | 18.4 | 18.0 | 13.1 | 17.8 | 17.9 |

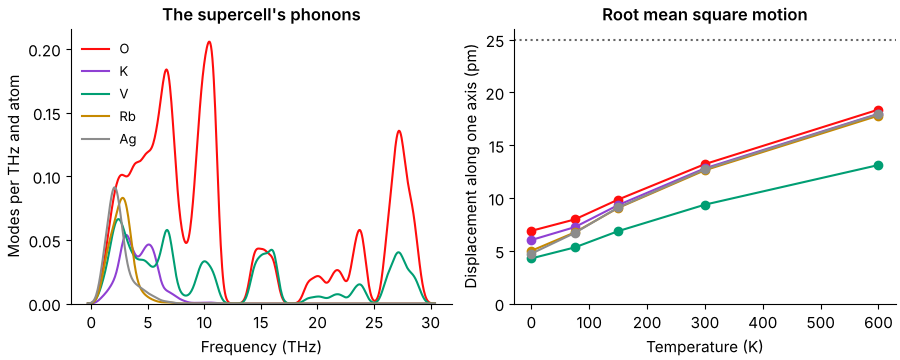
The phonons from which the supercell of 120 atoms is displaced, divided among the elements by their shares of each mode's kinetic energy (left), and each element's harmonic motion (right). Temperatures at which any element passes the dotted line aren't used.

Harmonic motion is taken as a guide only up to 25 pm, and the supercells are displaced as at 0, 300 and 600 K.

### The main supercell, of 120 atoms

At rest its 1040 electrons fill 520 bands. VASP's settings, its cycles and its levels round the gap were:

```
ENCUT = 500
EDIFF = 3.6e-05
NBANDS = 628
ISMEAR = 0
SIGMA = 0.02
METAGGA = R2SCAN
LUSE_VDW = True
BPARAM = 11.95
CPARAM = 0.0093
ISYM = -1
```

```
       N       E                     dE             d eps       ncg     rms          rms(c)
DAV:   1    -0.142080431337E+04   -0.14208E+04   -0.27972E+01  6870   0.296E+01    0.171E+01
DAV:   2    -0.142166148216E+04   -0.85717E+00   -0.19040E+01  7065   0.392E+01    0.191E+01
DAV:   3    -0.141745842929E+04    0.42031E+01   -0.54354E+00  7170   0.232E+01    0.920E+00
DAV:   4    -0.141764740951E+04   -0.18898E+00   -0.17793E+00  7305   0.727E+00    0.681E+00
DAV:   5    -0.141752335986E+04    0.12405E+00   -0.64358E-01  7245   0.503E+00    0.646E+00
DAV:   6    -0.141748934944E+04    0.34010E-01   -0.18651E-01  7365   0.276E+00    0.105E+00
DAV:   7    -0.141749251349E+04   -0.31640E-02   -0.67686E-02  7560   0.102E+00    0.165E+00
DAV:   8    -0.141749500772E+04   -0.24942E-02   -0.14664E-02  7515   0.696E-01    0.750E-01
DAV:   9    -0.141749680468E+04   -0.17970E-02   -0.91493E-03  7515   0.646E-01    0.897E-01
DAV:  10    -0.141749439103E+04    0.24136E-02   -0.54103E-03  7560   0.463E-01    0.171E+00
DAV:  11    -0.141749375720E+04    0.63383E-03   -0.38366E-03  7425   0.248E-01    0.114E+00
DAV:  12    -0.141749352459E+04    0.23262E-03   -0.15501E-03  7260   0.190E-01    0.900E-01
DAV:  13    -0.141749331777E+04    0.20682E-03   -0.95778E-04  7185   0.121E-01    0.581E-01
DAV:  14    -0.141749332598E+04   -0.82038E-05   -0.38023E-04  5550   0.110E-01    0.530E-01
DAV:  15    -0.141749314662E+04    0.17936E-03   -0.94815E-04  6735   0.122E-01    0.303E-01
DAV:  16    -0.141749317106E+04   -0.24442E-04   -0.22465E-04  4560   0.849E-02
   1 F= -.14174932E+04 E0= -.14174932E+04  d E =-.661916-129
```

```
 k-point     2 :      -0.3334    0.3333   -0.3333
  band No.  band energies     occupation
    515       2.0406      2.00000
    516       2.0411      2.00000
    517       2.0990      2.00000
    518       2.1042      2.00000
    519       2.1048      2.00000
    520       2.1190      2.00000
    521       4.3506      0.00000
    522       4.3547      0.00000
    523       4.3573      0.00000
    524       4.3574      0.00000
    525       4.4279      0.00000
    526       4.4634      0.00000
 k-point     3 :       0.0000    0.0000    0.0000
  band No.  band energies     occupation
    515       2.0621      2.00000
    516       2.0622      2.00000
    517       2.0820      2.00000
    518       2.1111      2.00000
    519       2.1113      2.00000
    520       2.1175      2.00000
    521       4.2736      0.00000
    522       4.3228      0.00000
    523       4.3230      0.00000
    524       4.3637      0.00000
    525       4.4158      0.00000
    526       4.4378      0.00000
```
The first 8 valence levels, from the gap outwards: 2.1190 2.1048 2.1042 2.0990 2.0411 2.0406 2.0327 2.0094
The first 15 conduction levels, from the gap outwards: 4.2736 4.3228 4.3230 4.3637 4.4158 4.4378 4.4378 4.4856 4.5237 4.5239 4.5378 4.5467 4.5749 4.5869 4.5870

In the supercell's zone the valence edge lies at (−0.333, 0.333, −0.333), and the conduction edge at Γ. The gap at rest is 4.2736 − 2.1190 = 2.1546 eV, the energy is −1417.4932 eV, and the root mean square force 0.008 eV/Å.

Vibrations mix levels that are closer than a phonon's energy, which here reaches 120 meV. So each edge is followed as the mean of a group of levels, cut off at the widest spacing that starts within 100 meV of the edge and ends beyond 35 meV. That is the mean of 4 levels within 0.020 eV for the valence edge, at 2.1068 eV, and the mean of 4 levels within 0.090 eV for the conduction edge, at 4.3208 eV. Their separation at rest is 2.2140 eV, and its change is taken as the gap's shift.

#### Main supercell at 0 K

Pattern 1, forward: 15 cycles, energy −1413.4130 eV, root mean square force 1.002 eV/Å.

```
 k-point     2 :      -0.3334    0.3333   -0.3333
  band No.  band energies     occupation
    515       2.0335      2.00000
    516       2.0423      2.00000
    517       2.0980      2.00000
    518       2.2160      2.00000
    519       2.3632      2.00000
    520       2.4743      2.00000
    521       4.0479      0.00000
    522       4.0733      0.00000
    523       4.1319      0.00000
    524       4.2035      0.00000
    525       4.2814      0.00000
    526       4.3327      0.00000
 k-point     3 :       0.0000    0.0000    0.0000
  band No.  band energies     occupation
    515       2.0391      2.00000
    516       2.0648      2.00000
    517       2.0813      2.00000
    518       2.2236      2.00000
    519       2.3807      2.00000
    520       2.4650      2.00000
    521       4.0221      0.00000
    522       4.0625      0.00000
    523       4.1211      0.00000
    524       4.1924      0.00000
    525       4.2877      0.00000
    526       4.3246      0.00000
```
The first 8 valence levels, from the gap outwards: 2.4743 2.3632 2.2160 2.0980 2.0423 2.0335 1.9821 1.9369
The first 15 conduction levels, from the gap outwards: 4.0221 4.0625 4.1211 4.1924 4.2877 4.3246 4.3812 4.4006 4.4253 4.4674 4.5019 4.5509 4.5701 4.5844 4.5954

Pattern 1, reversed: 14 cycles, energy −1413.4286 eV, root mean square force 0.961 eV/Å.

```
 k-point     2 :      -0.3334    0.3333   -0.3333
  band No.  band energies     occupation
    515       1.9960      2.00000
    516       2.0359      2.00000
    517       2.0830      2.00000
    518       2.1530      2.00000
    519       2.1830      2.00000
    520       2.3534      2.00000
    521       4.0470      0.00000
    522       4.0789      0.00000
    523       4.1092      0.00000
    524       4.1746      0.00000
    525       4.1993      0.00000
    526       4.2981      0.00000
 k-point     3 :       0.0000    0.0000    0.0000
  band No.  band energies     occupation
    515       2.0005      2.00000
    516       2.0474      2.00000
    517       2.0885      2.00000
    518       2.1568      2.00000
    519       2.1847      2.00000
    520       2.3551      2.00000
    521       4.0383      0.00000
    522       4.0565      0.00000
    523       4.1126      0.00000
    524       4.1675      0.00000
    525       4.1827      0.00000
    526       4.3050      0.00000
```
The first 8 valence levels, from the gap outwards: 2.3534 2.1830 2.1530 2.0830 2.0359 1.9960 1.9750 1.8553
The first 15 conduction levels, from the gap outwards: 4.0383 4.0565 4.1126 4.1675 4.1827 4.3050 4.3198 4.3498 4.4016 4.4318 4.4501 4.4708 4.5014 4.5199 4.5516

Pattern 2, forward: 14 cycles, energy −1413.4247 eV, root mean square force 0.972 eV/Å.

```
 k-point     2 :      -0.3334    0.3333   -0.3333
  band No.  band energies     occupation
    515       2.0710      2.00000
    516       2.0911      2.00000
    517       2.1258      2.00000
    518       2.1735      2.00000
    519       2.2426      2.00000
    520       2.3208      2.00000
    521       3.9300      0.00000
    522       4.1036      0.00000
    523       4.1950      0.00000
    524       4.2356      0.00000
    525       4.2431      0.00000
    526       4.2837      0.00000
 k-point     3 :       0.0000    0.0000    0.0000
  band No.  band energies     occupation
    515       2.0848      2.00000
    516       2.1017      2.00000
    517       2.1348      2.00000
    518       2.1638      2.00000
    519       2.2525      2.00000
    520       2.3276      2.00000
    521       3.9170      0.00000
    522       4.0821      0.00000
    523       4.1736      0.00000
    524       4.2120      0.00000
    525       4.2372      0.00000
    526       4.2541      0.00000
```
The first 8 valence levels, from the gap outwards: 2.3208 2.2426 2.1735 2.1258 2.0911 2.0710 2.0290 1.9315
The first 15 conduction levels, from the gap outwards: 3.9170 4.0821 4.1736 4.2120 4.2372 4.2541 4.3291 4.3742 4.3963 4.4373 4.4431 4.4932 4.5062 4.5425 4.5495

Pattern 2, reversed: 14 cycles, energy −1413.4776 eV, root mean square force 1.006 eV/Å.

```
 k-point     2 :      -0.3334    0.3333   -0.3333
  band No.  band energies     occupation
    515       1.9767      2.00000
    516       2.0262      2.00000
    517       2.0551      2.00000
    518       2.0721      2.00000
    519       2.1159      2.00000
    520       2.2448      2.00000
    521       4.1054      0.00000
    522       4.2316      0.00000
    523       4.2573      0.00000
    524       4.2829      0.00000
    525       4.3180      0.00000
    526       4.3575      0.00000
 k-point     3 :       0.0000    0.0000    0.0000
  band No.  band energies     occupation
    515       1.9980      2.00000
    516       2.0181      2.00000
    517       2.0810      2.00000
    518       2.0845      2.00000
    519       2.1105      2.00000
    520       2.2400      2.00000
    521       4.0940      0.00000
    522       4.2074      0.00000
    523       4.2337      0.00000
    524       4.2759      0.00000
    525       4.2935      0.00000
    526       4.3785      0.00000
```
The first 8 valence levels, from the gap outwards: 2.2448 2.1159 2.0721 2.0551 2.0262 1.9767 1.9210 1.8025
The first 15 conduction levels, from the gap outwards: 4.0940 4.2074 4.2337 4.2759 4.2935 4.3785 4.4196 4.4230 4.4643 4.5365 4.5754 4.5963 4.6218 4.6290 4.6727

Pattern 3, forward: 14 cycles, energy −1413.3226 eV, root mean square force 0.995 eV/Å.

```
 k-point     2 :      -0.3334    0.3333   -0.3333
  band No.  band energies     occupation
    515       2.0828      2.00000
    516       2.1331      2.00000
    517       2.1557      2.00000
    518       2.1812      2.00000
    519       2.2043      2.00000
    520       2.3731      2.00000
    521       3.9878      0.00000
    522       4.0515      0.00000
    523       4.0830      0.00000
    524       4.1923      0.00000
    525       4.2439      0.00000
    526       4.3222      0.00000
 k-point     3 :       0.0000    0.0000    0.0000
  band No.  band energies     occupation
    515       2.0921      2.00000
    516       2.1170      2.00000
    517       2.1571      2.00000
    518       2.1989      2.00000
    519       2.2164      2.00000
    520       2.3750      2.00000
    521       3.9675      0.00000
    522       4.0588      0.00000
    523       4.0699      0.00000
    524       4.1763      0.00000
    525       4.2226      0.00000
    526       4.3076      0.00000
```
The first 8 valence levels, from the gap outwards: 2.3731 2.2043 2.1812 2.1557 2.1331 2.0828 1.9646 1.9213
The first 15 conduction levels, from the gap outwards: 3.9675 4.0588 4.0699 4.1763 4.2226 4.3076 4.3401 4.3778 4.3842 4.4160 4.4584 4.5147 4.5341 4.5693 4.5879

Pattern 3, reversed: 14 cycles, energy −1413.5691 eV, root mean square force 0.920 eV/Å.

```
 k-point     2 :      -0.3334    0.3333   -0.3333
  band No.  band energies     occupation
    515       1.9466      2.00000
    516       1.9691      2.00000
    517       2.0097      2.00000
    518       2.0549      2.00000
    519       2.2091      2.00000
    520       2.2710      2.00000
    521       4.0194      0.00000
    522       4.1340      0.00000
    523       4.1758      0.00000
    524       4.2385      0.00000
    525       4.2792      0.00000
    526       4.3191      0.00000
 k-point     3 :       0.0000    0.0000    0.0000
  band No.  band energies     occupation
    515       1.9530      2.00000
    516       1.9940      2.00000
    517       2.0304      2.00000
    518       2.0385      2.00000
    519       2.2117      2.00000
    520       2.2790      2.00000
    521       3.9911      0.00000
    522       4.1404      0.00000
    523       4.1692      0.00000
    524       4.2296      0.00000
    525       4.2795      0.00000
    526       4.2983      0.00000
```
The first 8 valence levels, from the gap outwards: 2.2710 2.2091 2.0549 2.0097 1.9691 1.9466 1.9328 1.8425
The first 15 conduction levels, from the gap outwards: 3.9911 4.1404 4.1692 4.2296 4.2795 4.2983 4.3082 4.3425 4.3951 4.4165 4.5029 4.5298 4.5393 4.5834 4.5903

| Pattern | Separation, forward (eV) | Reversed (eV) | Their mean (eV) | Less that at rest (meV) | Valence edge's shift (meV) | Conduction edge's shift (meV) |
| --- | --- | --- | --- | --- | --- | --- |
| 1 | 1.8116 | 1.9006 | 1.8561 | −357.9 | +133.7 | −224.1 |
| 2 | 1.8805 | 2.0808 | 1.9806 | −233.4 | +62.1 | −171.3 |
| 3 | 1.8396 | 1.9964 | 1.9180 | −296.0 | +75.6 | −220.4 |

The mean shift of the gap is −295.8 meV, with a standard error of 35.9 meV over the 3 patterns.

#### Main supercell at 300 K

Pattern 1, forward: 15 cycles, energy −1410.8135 eV, root mean square force 1.073 eV/Å.

```
 k-point     2 :      -0.3334    0.3333   -0.3333
  band No.  band energies     occupation
    515       1.9804      2.00000
    516       2.0234      2.00000
    517       2.0788      2.00000
    518       2.2528      2.00000
    519       2.4562      2.00000
    520       2.5992      2.00000
    521       3.9288      0.00000
    522       3.9704      0.00000
    523       4.0393      0.00000
    524       4.1597      0.00000
    525       4.1975      0.00000
    526       4.2875      0.00000
 k-point     3 :       0.0000    0.0000    0.0000
  band No.  band energies     occupation
    515       2.0092      2.00000
    516       2.0349      2.00000
    517       2.0545      2.00000
    518       2.2607      2.00000
    519       2.4752      2.00000
    520       2.5855      2.00000
    521       3.9051      0.00000
    522       3.9741      0.00000
    523       4.0251      0.00000
    524       4.1543      0.00000
    525       4.1987      0.00000
    526       4.2831      0.00000
```
The first 8 valence levels, from the gap outwards: 2.5992 2.4562 2.2528 2.0788 2.0234 1.9804 1.9555 1.9112
The first 15 conduction levels, from the gap outwards: 3.9051 3.9741 4.0251 4.1543 4.1987 4.2831 4.3342 4.3527 4.3987 4.4173 4.4325 4.4564 4.5212 4.5420 4.5654

Pattern 1, reversed: 15 cycles, energy −1410.6659 eV, root mean square force 1.008 eV/Å.

```
 k-point     2 :      -0.3334    0.3333   -0.3333
  band No.  band energies     occupation
    515       2.0110      2.00000
    516       2.0210      2.00000
    517       2.0332      2.00000
    518       2.1377      2.00000
    519       2.1913      2.00000
    520       2.3018      2.00000
    521       3.9161      0.00000
    522       3.9969      0.00000
    523       4.0467      0.00000
    524       4.0793      0.00000
    525       4.1119      0.00000
    526       4.2101      0.00000
 k-point     3 :       0.0000    0.0000    0.0000
  band No.  band energies     occupation
    515       2.0058      2.00000
    516       2.0267      2.00000
    517       2.0427      2.00000
    518       2.1449      2.00000
    519       2.1797      2.00000
    520       2.3051      2.00000
    521       3.9131      0.00000
    522       3.9811      0.00000
    523       4.0532      0.00000
    524       4.0774      0.00000
    525       4.0949      0.00000
    526       4.1900      0.00000
```
The first 8 valence levels, from the gap outwards: 2.3018 2.1913 2.1377 2.0332 2.0210 2.0110 1.9597 1.7712
The first 15 conduction levels, from the gap outwards: 3.9131 3.9811 4.0532 4.0774 4.0949 4.1900 4.2505 4.2838 4.2999 4.3398 4.3997 4.4248 4.4631 4.4860 4.4913

Pattern 2, forward: 14 cycles, energy −1410.6067 eV, root mean square force 1.032 eV/Å.

```
 k-point     2 :      -0.3334    0.3333   -0.3333
  band No.  band energies     occupation
    515       2.0175      2.00000
    516       2.0652      2.00000
    517       2.0948      2.00000
    518       2.1283      2.00000
    519       2.2306      2.00000
    520       2.2874      2.00000
    521       3.7540      0.00000
    522       4.0331      0.00000
    523       4.1006      0.00000
    524       4.1676      0.00000
    525       4.1875      0.00000
    526       4.2263      0.00000
 k-point     3 :       0.0000    0.0000    0.0000
  band No.  band energies     occupation
    515       2.0302      2.00000
    516       2.0776      2.00000
    517       2.1047      2.00000
    518       2.1253      2.00000
    519       2.2180      2.00000
    520       2.3056      2.00000
    521       3.7429      0.00000
    522       4.0148      0.00000
    523       4.0796      0.00000
    524       4.1560      0.00000
    525       4.1762      0.00000
    526       4.1986      0.00000
```
The first 8 valence levels, from the gap outwards: 2.2874 2.2306 2.1283 2.0948 2.0652 2.0175 1.9378 1.8997
The first 15 conduction levels, from the gap outwards: 3.7429 4.0148 4.0796 4.1560 4.1762 4.1986 4.2567 4.3017 4.3633 4.3905 4.4038 4.4280 4.4533 4.4885 4.5014

Pattern 2, reversed: 15 cycles, energy −1411.2466 eV, root mean square force 1.038 eV/Å.

```
 k-point     2 :      -0.3334    0.3333   -0.3333
  band No.  band energies     occupation
    515       1.8867      2.00000
    516       1.9396      2.00000
    517       2.0456      2.00000
    518       2.0590      2.00000
    519       2.1355      2.00000
    520       2.2230      2.00000
    521       4.0511      0.00000
    522       4.1682      0.00000
    523       4.2117      0.00000
    524       4.2401      0.00000
    525       4.2551      0.00000
    526       4.3134      0.00000
 k-point     3 :       0.0000    0.0000    0.0000
  band No.  band energies     occupation
    515       1.9021      2.00000
    516       1.9575      2.00000
    517       2.0494      2.00000
    518       2.0604      2.00000
    519       2.1386      2.00000
    520       2.2193      2.00000
    521       4.0445      0.00000
    522       4.1593      0.00000
    523       4.1852      0.00000
    524       4.2140      0.00000
    525       4.2352      0.00000
    526       4.3408      0.00000
```
The first 8 valence levels, from the gap outwards: 2.2230 2.1355 2.0590 2.0456 1.9396 1.8867 1.8312 1.7309
The first 15 conduction levels, from the gap outwards: 4.0445 4.1593 4.1852 4.2140 4.2352 4.3408 4.3760 4.4032 4.4330 4.4936 4.5324 4.5484 4.5716 4.6070 4.6413

Pattern 3, forward: 15 cycles, energy −1410.5682 eV, root mean square force 1.052 eV/Å.

```
 k-point     2 :      -0.3334    0.3333   -0.3333
  band No.  band energies     occupation
    515       2.0801      2.00000
    516       2.1034      2.00000
    517       2.1530      2.00000
    518       2.1892      2.00000
    519       2.2543      2.00000
    520       2.4598      2.00000
    521       3.8468      0.00000
    522       4.0357      0.00000
    523       4.0512      0.00000
    524       4.0770      0.00000
    525       4.1134      0.00000
    526       4.2579      0.00000
 k-point     3 :       0.0000    0.0000    0.0000
  band No.  band energies     occupation
    515       2.0803      2.00000
    516       2.1037      2.00000
    517       2.1587      2.00000
    518       2.2070      2.00000
    519       2.2581      2.00000
    520       2.4665      2.00000
    521       3.8341      0.00000
    522       4.0215      0.00000
    523       4.0447      0.00000
    524       4.0841      0.00000
    525       4.0997      0.00000
    526       4.2409      0.00000
```
The first 8 valence levels, from the gap outwards: 2.4598 2.2543 2.1892 2.1530 2.1034 2.0801 2.0421 1.9579
The first 15 conduction levels, from the gap outwards: 3.8341 4.0215 4.0447 4.0841 4.0997 4.2409 4.2686 4.2893 4.3608 4.3800 4.4251 4.4556 4.4759 4.4886 4.5341

Pattern 3, reversed: 14 cycles, energy −1410.9518 eV, root mean square force 0.944 eV/Å.

```
 k-point     2 :      -0.3334    0.3333   -0.3333
  band No.  band energies     occupation
    515       1.9160      2.00000
    516       1.9698      2.00000
    517       2.0151      2.00000
    518       2.0304      2.00000
    519       2.1655      2.00000
    520       2.4159      2.00000
    521       3.9901      0.00000
    522       4.0854      0.00000
    523       4.1076      0.00000
    524       4.2002      0.00000
    525       4.2377      0.00000
    526       4.2701      0.00000
 k-point     3 :       0.0000    0.0000    0.0000
  band No.  band energies     occupation
    515       1.9179      2.00000
    516       1.9741      2.00000
    517       2.0115      2.00000
    518       2.0409      2.00000
    519       2.1686      2.00000
    520       2.4220      2.00000
    521       3.9595      0.00000
    522       4.0966      0.00000
    523       4.1120      0.00000
    524       4.1879      0.00000
    525       4.2378      0.00000
    526       4.2494      0.00000
```
The first 8 valence levels, from the gap outwards: 2.4159 2.1655 2.0304 2.0151 1.9698 1.9160 1.8649 1.8311
The first 15 conduction levels, from the gap outwards: 3.9595 4.0966 4.1120 4.1879 4.2378 4.2494 4.2643 4.3078 4.3454 4.3874 4.4623 4.5022 4.5107 4.5596 4.5748

| Pattern | Separation, forward (eV) | Reversed (eV) | Their mean (eV) | Less that at rest (meV) | Valence edge's shift (meV) | Conduction edge's shift (meV) |
| --- | --- | --- | --- | --- | --- | --- |
| 1 | 1.6679 | 1.8402 | 1.7540 | −460.0 | +149.6 | −310.3 |
| 2 | 1.8130 | 2.0350 | 1.9240 | −290.0 | +43.8 | −246.2 |
| 3 | 1.7320 | 1.9323 | 1.8321 | −381.9 | +103.6 | −278.2 |

The mean shift of the gap is −377.3 meV, with a standard error of 49.1 meV over the 3 patterns.

#### Main supercell at 600 K

Pattern 1, forward: 15 cycles, energy −1405.9640 eV, root mean square force 1.295 eV/Å.

```
 k-point     2 :      -0.3334    0.3333   -0.3333
  band No.  band energies     occupation
    515       1.9875      2.00000
    516       2.0128      2.00000
    517       2.0884      2.00000
    518       2.3207      2.00000
    519       2.5606      2.00000
    520       2.7226      2.00000
    521       3.7269      0.00000
    522       3.8547      0.00000
    523       3.9215      0.00000
    524       4.0747      0.00000
    525       4.1008      0.00000
    526       4.2122      0.00000
 k-point     3 :       0.0000    0.0000    0.0000
  band No.  band energies     occupation
    515       2.0135      2.00000
    516       2.0159      2.00000
    517       2.0566      2.00000
    518       2.3262      2.00000
    519       2.5788      2.00000
    520       2.7073      2.00000
    521       3.7162      0.00000
    522       3.8542      0.00000
    523       3.9078      0.00000
    524       4.0657      0.00000
    525       4.1041      0.00000
    526       4.2142      0.00000
```
The first 8 valence levels, from the gap outwards: 2.7226 2.5606 2.3207 2.0884 2.0128 1.9875 1.9475 1.9020
The first 15 conduction levels, from the gap outwards: 3.7162 3.8542 3.9078 4.0657 4.1041 4.2142 4.2346 4.2756 4.3032 4.3163 4.3589 4.4017 4.4292 4.4666 4.4903

Pattern 1, reversed: 15 cycles, energy −1405.4151 eV, root mean square force 1.204 eV/Å.

```
 k-point     2 :      -0.3334    0.3333   -0.3333
  band No.  band energies     occupation
    515       1.9908      2.00000
    516       2.0102      2.00000
    517       2.0291      2.00000
    518       2.1366      2.00000
    519       2.2158      2.00000
    520       2.2950      2.00000
    521       3.6959      0.00000
    522       3.8480      0.00000
    523       3.9267      0.00000
    524       3.9386      0.00000
    525       3.9808      0.00000
    526       3.9930      0.00000
 k-point     3 :       0.0000    0.0000    0.0000
  band No.  band energies     occupation
    515       1.9875      2.00000
    516       2.0212      2.00000
    517       2.0378      2.00000
    518       2.1426      2.00000
    519       2.1979      2.00000
    520       2.2989      2.00000
    521       3.6952      0.00000
    522       3.8455      0.00000
    523       3.9205      0.00000
    524       3.9540      0.00000
    525       3.9649      0.00000
    526       3.9726      0.00000
```
The first 8 valence levels, from the gap outwards: 2.2950 2.2158 2.1366 2.0291 2.0102 1.9908 1.8875 1.7238
The first 15 conduction levels, from the gap outwards: 3.6952 3.8455 3.9205 3.9540 3.9649 3.9726 4.0534 4.2014 4.2269 4.2595 4.2962 4.3528 4.3834 4.4035 4.4344

Pattern 2, forward: 14 cycles, energy −1405.4266 eV, root mean square force 1.219 eV/Å.

```
 k-point     2 :      -0.3334    0.3333   -0.3333
  band No.  band energies     occupation
    515       2.0268      2.00000
    516       2.0661      2.00000
    517       2.0837      2.00000
    518       2.1150      2.00000
    519       2.2117      2.00000
    520       2.2882      2.00000
    521       3.5487      0.00000
    522       3.9118      0.00000
    523       3.9453      0.00000
    524       4.0762      0.00000
    525       4.0885      0.00000
    526       4.1166      0.00000
 k-point     3 :       0.0000    0.0000    0.0000
  band No.  band energies     occupation
    515       2.0292      2.00000
    516       2.0595      2.00000
    517       2.0866      2.00000
    518       2.1261      2.00000
    519       2.1920      2.00000
    520       2.3077      2.00000
    521       3.5402      0.00000
    522       3.8968      0.00000
    523       3.9301      0.00000
    524       4.0621      0.00000
    525       4.0802      0.00000
    526       4.0977      0.00000
```
The first 8 valence levels, from the gap outwards: 2.2882 2.2117 2.1150 2.0837 2.0661 2.0268 1.9678 1.8418
The first 15 conduction levels, from the gap outwards: 3.5402 3.8968 3.9301 4.0621 4.0802 4.0977 4.1560 4.1898 4.2862 4.3002 4.3165 4.3425 4.3713 4.4040 4.4198

Pattern 2, reversed: 14 cycles, energy −1407.0207 eV, root mean square force 1.216 eV/Å.

```
 k-point     2 :      -0.3334    0.3333   -0.3333
  band No.  band energies     occupation
    515       1.7818      2.00000
    516       1.8318      2.00000
    517       1.9758      2.00000
    518       2.0864      2.00000
    519       2.1491      2.00000
    520       2.2124      2.00000
    521       3.9651      0.00000
    522       4.0437      0.00000
    523       4.1137      0.00000
    524       4.1596      0.00000
    525       4.1999      0.00000
    526       4.2434      0.00000
 k-point     3 :       0.0000    0.0000    0.0000
  band No.  band energies     occupation
    515       1.8035      2.00000
    516       1.8502      2.00000
    517       1.9795      2.00000
    518       2.0830      2.00000
    519       2.1534      2.00000
    520       2.2100      2.00000
    521       3.9611      0.00000
    522       4.0404      0.00000
    523       4.0904      0.00000
    524       4.1343      0.00000
    525       4.1857      0.00000
    526       4.2747      0.00000
```
The first 8 valence levels, from the gap outwards: 2.2124 2.1491 2.0864 1.9758 1.8318 1.7818 1.7685 1.6692
The first 15 conduction levels, from the gap outwards: 3.9611 4.0404 4.0904 4.1343 4.1857 4.2747 4.2950 4.3521 4.3746 4.4349 4.4651 4.4941 4.5039 4.5599 4.5764

Pattern 3, forward: 16 cycles, energy −1405.2885 eV, root mean square force 1.273 eV/Å.

```
 k-point     2 :      -0.3334    0.3333   -0.3333
  band No.  band energies     occupation
    515       2.0710      2.00000
    516       2.0928      2.00000
    517       2.1828      2.00000
    518       2.2566      2.00000
    519       2.3712      2.00000
    520       2.5457      2.00000
    521       3.6606      0.00000
    522       3.8732      0.00000
    523       3.9330      0.00000
    524       4.0032      0.00000
    525       4.0203      0.00000
    526       4.1530      0.00000
 k-point     3 :       0.0000    0.0000    0.0000
  band No.  band energies     occupation
    515       2.0668      2.00000
    516       2.0841      2.00000
    517       2.1994      2.00000
    518       2.2620      2.00000
    519       2.3755      2.00000
    520       2.5570      2.00000
    521       3.6512      0.00000
    522       3.8674      0.00000
    523       3.9264      0.00000
    524       3.9953      0.00000
    525       4.0216      0.00000
    526       4.1382      0.00000
```
The first 8 valence levels, from the gap outwards: 2.5457 2.3712 2.2566 2.1828 2.0928 2.0710 2.0221 1.9393
The first 15 conduction levels, from the gap outwards: 3.6512 3.8674 3.9264 3.9953 4.0216 4.1382 4.1588 4.1780 4.2058 4.3164 4.3360 4.3408 4.3571 4.4444 4.4580

Pattern 3, reversed: 14 cycles, energy −1405.9980 eV, root mean square force 1.108 eV/Å.

```
 k-point     2 :      -0.3334    0.3333   -0.3333
  band No.  band energies     occupation
    515       1.8823      2.00000
    516       1.9702      2.00000
    517       1.9981      2.00000
    518       2.0256      2.00000
    519       2.1414      2.00000
    520       2.4864      2.00000
    521       3.8932      0.00000
    522       3.9749      0.00000
    523       3.9997      0.00000
    524       4.1274      0.00000
    525       4.1390      0.00000
    526       4.1891      0.00000
 k-point     3 :       0.0000    0.0000    0.0000
  band No.  band energies     occupation
    515       1.8738      2.00000
    516       1.9824      2.00000
    517       1.9867      2.00000
    518       2.0401      2.00000
    519       2.1345      2.00000
    520       2.4920      2.00000
    521       3.8652      0.00000
    522       3.9895      0.00000
    523       4.0086      0.00000
    524       4.1136      0.00000
    525       4.1347      0.00000
    526       4.1715      0.00000
```
The first 8 valence levels, from the gap outwards: 2.4864 2.1414 2.0256 1.9981 1.9702 1.8823 1.8549 1.8374
The first 15 conduction levels, from the gap outwards: 3.8652 3.9895 4.0086 4.1136 4.1347 4.1715 4.1789 4.2347 4.2626 4.3418 4.3889 4.4280 4.4577 4.4855 4.5152

| Pattern | Separation, forward (eV) | Reversed (eV) | Their mean (eV) | Less that at rest (meV) | Valence edge's shift (meV) | Conduction edge's shift (meV) |
| --- | --- | --- | --- | --- | --- | --- |
| 1 | 1.4629 | 1.6847 | 1.5738 | −640.2 | +189.3 | −450.9 |
| 2 | 1.6826 | 1.9506 | 1.8166 | −397.4 | +33.5 | −363.8 |
| 3 | 1.5210 | 1.8314 | 1.6762 | −537.8 | +144.2 | −393.6 |

The mean shift of the gap is −525.2 meV, with a standard error of 70.4 meV over the 3 patterns.

### The small supercell, of 60 atoms

At rest its 520 electrons fill 260 bands. VASP's settings, its cycles and its levels round the gap were:

```
ENCUT = 500
EDIFF = 1.8e-05
NBANDS = 314
ISMEAR = 0
SIGMA = 0.02
METAGGA = R2SCAN
LUSE_VDW = True
BPARAM = 11.95
CPARAM = 0.0093
ISYM = -1
```

```
       N       E                     dE             d eps       ncg     rms          rms(c)
DAV:   1    -0.709757221700E+03   -0.70976E+03   -0.14140E+01  3450   0.265E+01    0.116E+01
DAV:   2    -0.709749145559E+03    0.80761E-02   -0.62258E+00  3600   0.304E+01    0.123E+01
DAV:   3    -0.708720803425E+03    0.10283E+01   -0.18759E+00  3570   0.175E+01    0.914E+00
DAV:   4    -0.708738731927E+03   -0.17929E-01   -0.41683E-01  3765   0.304E+00    0.721E+00
DAV:   5    -0.708803510954E+03   -0.64779E-01   -0.30119E-01  3555   0.525E+00    0.261E+00
DAV:   6    -0.708741854733E+03    0.61656E-01   -0.16470E-01  3510   0.494E+00    0.167E+00
DAV:   7    -0.708733296099E+03    0.85586E-02   -0.46185E-02  3735   0.177E+00    0.126E+00
DAV:   8    -0.708733737942E+03   -0.44184E-03   -0.11514E-02  3780   0.618E-01    0.541E-01
DAV:   9    -0.708733863587E+03   -0.12564E-03   -0.26460E-03  3780   0.298E-01    0.357E-01
DAV:  10    -0.708734014776E+03   -0.15119E-03   -0.11377E-03  3780   0.202E-01    0.497E-01
DAV:  11    -0.708733914168E+03    0.10061E-03   -0.83338E-04  3735   0.217E-01    0.813E-02
DAV:  12    -0.708733865660E+03    0.48508E-04   -0.35817E-04  3555   0.126E-01    0.136E-01
DAV:  13    -0.708733865810E+03   -0.15004E-06   -0.11496E-04  2505   0.715E-02
   1 F= -.70873387E+03 E0= -.70873387E+03  d E =-.309368-108
```

```
 k-point     1 :       0.2500    0.2500    0.2500
  band No.  band energies     occupation
    255       1.6826      2.00000
    256       1.7033      2.00000
    257       2.0363      2.00000
    258       2.0655      2.00000
    259       2.0707      2.00000
    260       2.1206      2.00000
    261       4.3334      0.00000
    262       4.3800      0.00000
    263       4.4175      0.00000
    264       4.4555      0.00000
    265       4.5013      0.00000
    266       4.5403      0.00000
 k-point     3 :       0.0000    0.0000    0.0000
  band No.  band energies     occupation
    255       1.7086      2.00000
    256       1.7423      2.00000
    257       2.0190      2.00000
    258       2.0447      2.00000
    259       2.0798      2.00000
    260       2.1153      2.00000
    261       4.2739      0.00000
    262       4.3639      0.00000
    263       4.4161      0.00000
    264       4.4857      0.00000
    265       4.5381      0.00000
    266       4.5471      0.00000
```

In the supercell's zone the valence edge lies at (0.25, 0.25, 0.25), and the conduction edge at Γ. The gap at rest is 4.2739 − 2.1206 = 2.1533 eV, the energy is −708.7339 eV, and the root mean square force 0.010 eV/Å.

Vibrations mix levels that are closer than a phonon's energy, which here reaches 119 meV. So each edge is followed as the mean of a group of levels, cut off at the widest spacing that starts within 100 meV of the edge and ends beyond 35 meV. That is the mean of 4 levels within 0.084 eV for the valence edge, at 2.0733 eV, and one level for the conduction edge, at 4.2739 eV. Their separation at rest is 2.2006 eV, and its change is taken as the gap's shift.

#### Small supercell at 300 K

Pattern 1, forward: 14 cycles, energy −705.3849 eV, root mean square force 1.016 eV/Å.

```
 k-point     1 :       0.2500    0.2500    0.2500
  band No.  band energies     occupation
    255       1.7369      2.00000
    256       1.8389      2.00000
    257       1.9407      2.00000
    258       1.9769      2.00000
    259       2.0864      2.00000
    260       2.1341      2.00000
    261       4.0122      0.00000
    262       4.0809      0.00000
    263       4.1899      0.00000
    264       4.3677      0.00000
    265       4.4045      0.00000
    266       4.4432      0.00000
 k-point     3 :       0.0000    0.0000    0.0000
  band No.  band energies     occupation
    255       1.7616      2.00000
    256       1.8583      2.00000
    257       1.9430      2.00000
    258       1.9526      2.00000
    259       2.0624      2.00000
    260       2.1392      2.00000
    261       4.0139      0.00000
    262       4.0715      0.00000
    263       4.1933      0.00000
    264       4.3431      0.00000
    265       4.4027      0.00000
    266       4.4551      0.00000
```

Pattern 1, reversed: 14 cycles, energy −705.5507 eV, root mean square force 1.029 eV/Å.

```
 k-point     1 :       0.2500    0.2500    0.2500
  band No.  band energies     occupation
    255       1.6385      2.00000
    256       1.7267      2.00000
    257       1.8508      2.00000
    258       2.0026      2.00000
    259       2.1433      2.00000
    260       2.2674      2.00000
    261       4.1735      0.00000
    262       4.2705      0.00000
    263       4.3621      0.00000
    264       4.4056      0.00000
    265       4.4576      0.00000
    266       4.5277      0.00000
 k-point     3 :       0.0000    0.0000    0.0000
  band No.  band energies     occupation
    255       1.6492      2.00000
    256       1.7397      2.00000
    257       1.8443      2.00000
    258       1.9887      2.00000
    259       2.1500      2.00000
    260       2.2588      2.00000
    261       4.1552      0.00000
    262       4.2404      0.00000
    263       4.3769      0.00000
    264       4.4236      0.00000
    265       4.4594      0.00000
    266       4.5275      0.00000
```

Pattern 2, forward: 14 cycles, energy −705.3210 eV, root mean square force 1.076 eV/Å.

```
 k-point     1 :       0.2500    0.2500    0.2500
  band No.  band energies     occupation
    255       1.5556      2.00000
    256       1.7608      2.00000
    257       1.8732      2.00000
    258       2.0391      2.00000
    259       2.1108      2.00000
    260       2.2606      2.00000
    261       4.0363      0.00000
    262       4.2655      0.00000
    263       4.3118      0.00000
    264       4.3484      0.00000
    265       4.3730      0.00000
    266       4.4641      0.00000
 k-point     3 :       0.0000    0.0000    0.0000
  band No.  band energies     occupation
    255       1.5765      2.00000
    256       1.7796      2.00000
    257       1.8650      2.00000
    258       2.0326      2.00000
    259       2.1106      2.00000
    260       2.2555      2.00000
    261       4.0167      0.00000
    262       4.2606      0.00000
    263       4.2902      0.00000
    264       4.3668      0.00000
    265       4.4051      0.00000
    266       4.4384      0.00000
```

Pattern 2, reversed: 13 cycles, energy −705.4832 eV, root mean square force 1.044 eV/Å.

```
 k-point     1 :       0.2500    0.2500    0.2500
  band No.  band energies     occupation
    255       1.7151      2.00000
    256       1.8163      2.00000
    257       1.8872      2.00000
    258       2.0119      2.00000
    259       2.0515      2.00000
    260       2.2382      2.00000
    261       4.1007      0.00000
    262       4.1179      0.00000
    263       4.2485      0.00000
    264       4.3406      0.00000
    265       4.3618      0.00000
    266       4.5117      0.00000
 k-point     3 :       0.0000    0.0000    0.0000
  band No.  band energies     occupation
    255       1.7415      2.00000
    256       1.8211      2.00000
    257       1.8892      2.00000
    258       2.0080      2.00000
    259       2.0377      2.00000
    260       2.2311      2.00000
    261       4.0485      0.00000
    262       4.1796      0.00000
    263       4.2434      0.00000
    264       4.3111      0.00000
    265       4.3809      0.00000
    266       4.5400      0.00000
```

| Pattern | Separation, forward (eV) | Reversed (eV) | Their mean (eV) | Less that at rest (meV) | Valence edge's shift (meV) | Conduction edge's shift (meV) |
| --- | --- | --- | --- | --- | --- | --- |
| 1 | 1.9794 | 2.0892 | 2.0343 | −166.4 | −23.0 | −189.4 |
| 2 | 1.9458 | 2.0013 | 1.9735 | −227.1 | −14.2 | −241.3 |

The mean shift of the gap is −196.7 meV, with a standard error of 30.4 meV over the 2 patterns.

### Wider groups of levels

Displacements also make the edge's levels repel those a little further out. That narrows the gap in the real crystal too, but a supercell holds only a few of those levels, and one that happens to lie close can push far too hard. In a flat band the outermost level is also just that of the site which the displacements favour most. The mean of a wider group, cut off at the widest spacing between 0.15 and 0.35 eV from the edge, has none of these effects among its own levels, real or not, though it keeps those with deeper ones, and may take in other bands that move differently. Its difference from the edge's own shift is counted as an error. In the main supercell the wide groups have 8 and 15 of the valence and conduction levels, whose means lie 2.3939 eV apart at rest. In the small supercell the wide groups have 4 and 3 of the valence and conduction levels, whose means lie 2.2780 eV apart at rest.

| Supercell | T (K) | Pattern | Separation, forward (eV) | Reversed (eV) | Their mean less that at rest (meV) |
| --- | --- | --- | --- | --- | --- |
| Main | 0 | 1 | 2.2226 | 2.2446 | −160.3 |
| Main | 0 | 2 | 2.2067 | 2.4013 | −89.9 |
| Main | 0 | 3 | 2.2053 | 2.3249 | −128.7 |
| Main | 300 | 1 | 2.1469 | 2.1965 | −222.2 |
| Main | 300 | 2 | 2.1810 | 2.4043 | −101.2 |
| Main | 300 | 3 | 2.1119 | 2.2911 | −192.4 |
| Main | 600 | 1 | 2.0165 | 2.0948 | −338.2 |
| Main | 600 | 2 | 2.0844 | 2.3818 | −160.8 |
| Main | 600 | 3 | 1.9745 | 2.2139 | −299.7 |
| Small | 300 | 1 | 2.0584 | 2.1915 | −153.1 |
| Small | 300 | 2 | 2.1182 | 2.1100 | −163.9 |

### The amplitudes against DFT's forces

The displaced supercells also test the amplitudes. DFT's forces F do the work W = −F·u against the displacements u, which for harmonic motion is twice the energy E above rest. So 2E − W/2 is the quadratic part of DFT's energy, which should equal the potential's harmonic energy, and W/2 − E is the quartic part.

| T (K) | Pattern | Potential's harmonic energy (eV) | E, mean of the pair (eV) | W, mean of the pair (eV) | Quadratic part (eV) | Quartic part (eV) |
| --- | --- | --- | --- | --- | --- | --- |
| 0 | 1 | 3.775 | 4.072 | 8.165 | 4.062 | 0.010 |
| 0 | 2 | 3.775 | 4.042 | 8.104 | 4.032 | 0.010 |
| 0 | 3 | 3.775 | 4.047 | 8.096 | 4.047 | 0.001 |
| 300 | 1 | 6.078 | 6.753 | 14.021 | 6.496 | 0.257 |
| 300 | 2 | 6.078 | 6.566 | 13.446 | 6.410 | 0.156 |
| 300 | 3 | 6.078 | 6.733 | 13.978 | 6.477 | 0.256 |
| 600 | 1 | 10.062 | 11.804 | 25.666 | 10.774 | 1.029 |
| 600 | 2 | 10.062 | 11.270 | 23.877 | 10.601 | 0.669 |
| 600 | 3 | 10.062 | 11.850 | 25.963 | 10.718 | 1.132 |

The mean work over twice the potential's mean harmonic energy is r = 1.076 at 0 K, r = 1.136 at 300 K and r = 1.251 at 600 K. A ratio above 1, from either part, means that DFT's own amplitudes would be smaller. Their squares, and with them the shift, go as 1/√r at 0 K and nearer to 1/r when warm.

### Polar waves longer than the supercell

A periodic supercell holds no wave longer than itself, and so misses the long-range field of those longitudinal optical phonons, which binds a free electron and a free hole. That part is added by Fröhlich's model, to lowest order, over a sphere of wave vectors with the volume of the supercell's zone. Its radius is q = (6π²/1876)^(1/3) = 0.3160 Å⁻¹. A phonon of energy ħω and strength s moves an edge of mass m into the gap by s (e²k/π) [(n + 1) arctan(q/k) + (n/2) ln|(q − k)/(q + k)|], where k = √(2mω/ħ), n is its Bose occupation and e² = 14.400 eV Å. The second term, for absorption, works against the first, so this part need not grow on warming. Its singularity at q = k is rounded off over a tenth of k.

The phonons and strengths are the poles of the inverse of the direction-averaged permittivity, from this structure's Born charges, modes at Γ and electronic permittivity, ε∞ = 3.744. Those three are taken from the calculation of the permittivity and Born charges, by perturbation theory and finite displacements. The strengths add up to 0.1369, which is 1/ε∞ less the inverse of the static permittivity. The bands' curvatures are second differences of VASP's r²SCAN levels in the relaxed structure, at each edge and 0.05 Å⁻¹ to either side of it:

| Inverse mass (1/mₑ) | Along x | Along y | Along z |
| --- | --- | --- | --- |
| Holes | 0.021 | 0.089 | −0.094 |
| Electrons | 0.157 | 0.168 | 0.304 |

The masses are the inverses of these, and are capped at 50 electron masses. An inverse mass under 0.1 means that the level moves by under 1 meV over that step, or the wrong way, so it shows little more than that the band is flat there. The formula is averaged over 400 directions d, along each of which the inverse mass is the sum of d²/m over x, y and z.

| Phonon (meV) | Strength s | Hole at 0 K (meV) | Electron at 0 K (meV) | Hole at 300 K (meV) | Electron at 300 K (meV) | Hole at 600 K (meV) | Electron at 600 K (meV) |
| --- | --- | --- | --- | --- | --- | --- | --- |
| 4.04 | 0.0108 | 8.9 | 4.8 | 29.3 | 28.2 | 51.3 | 53.6 |
| 6.04 | 0.0006 | 0.6 | 0.3 | 0.8 | 1.3 | 1.0 | 2.4 |
| 7.95 | 0.0013 | 1.3 | 0.8 | 0.6 | 2.3 | −0.2 | 4.1 |
| 8.76 | 0.0061 | 6.2 | 3.7 | 2.0 | 10.3 | −2.9 | 18.0 |
| 9.40 | 0.0005 | 0.5 | 0.3 | 0.1 | 0.8 | −0.3 | 1.3 |
| 9.95 | 0.0001 | 0.1 | 0.1 | 0.0 | 0.2 | −0.1 | 0.3 |
| 10.00 | 0.0003 | 0.3 | 0.2 | 0.1 | 0.5 | −0.2 | 0.9 |
| 11.18 | 0.0001 | 0.1 | 0.1 | 0.0 | 0.2 | −0.1 | 0.3 |
| 11.73 | 0.0001 | 0.1 | 0.1 | 0.0 | 0.2 | −0.1 | 0.3 |
| 11.94 | 0.0021 | 2.2 | 1.4 | 0.7 | 2.9 | −1.3 | 4.9 |
| 12.74 | 0.0008 | 0.9 | 0.5 | 0.3 | 1.1 | −0.5 | 1.8 |
| 13.20 | 0.0001 | 0.1 | 0.1 | 0.0 | 0.1 | −0.1 | 0.2 |
| 14.21 | 0.0044 | 4.9 | 3.2 | 1.9 | 5.8 | −2.1 | 9.2 |
| 14.40 | 0.0011 | 1.3 | 0.8 | 0.5 | 1.5 | −0.5 | 2.4 |
| 15.33 | 0.0011 | 1.3 | 0.8 | 0.5 | 1.5 | −0.5 | 2.3 |
| 15.75 | 0.0034 | 3.9 | 2.5 | 1.7 | 4.2 | −1.3 | 6.6 |
| 18.32 | 0.0012 | 1.4 | 0.9 | 0.7 | 1.4 | −0.2 | 2.0 |
| 18.65 | 0.0067 | 7.9 | 5.3 | 4.2 | 7.9 | −1.0 | 11.6 |
| 19.90 | 0.0079 | 9.4 | 6.4 | 5.4 | 9.0 | −0.5 | 13.0 |
| 20.33 | 0.0019 | 2.3 | 1.6 | 1.3 | 2.2 | −0.1 | 3.1 |
| 21.04 | 0.0003 | 0.4 | 0.3 | 0.2 | 0.4 | 0.0 | 0.5 |
| 21.20 | 0.0012 | 1.4 | 1.0 | 0.9 | 1.3 | 0.0 | 1.8 |
| 22.98 | 0.0008 | 1.0 | 0.7 | 0.6 | 0.9 | 0.1 | 1.2 |
| 23.65 | 0.0038 | 4.6 | 3.2 | 3.1 | 4.1 | 0.7 | 5.5 |
| 24.23 | 0.0013 | 1.5 | 1.1 | 1.0 | 1.3 | 0.3 | 1.8 |
| 26.04 | 0.0014 | 1.7 | 1.2 | 1.2 | 1.4 | 0.5 | 1.8 |
| 26.92 | 0.0002 | 0.2 | 0.1 | 0.1 | 0.2 | 0.1 | 0.2 |
| 28.09 | 0.0001 | 0.2 | 0.1 | 0.1 | 0.1 | 0.1 | 0.2 |
| 28.27 | 0.0004 | 0.5 | 0.4 | 0.4 | 0.4 | 0.2 | 0.5 |
| 29.95 | 0.0001 | 0.2 | 0.1 | 0.1 | 0.1 | 0.1 | 0.2 |
| 30.84 | 0.0002 | 0.2 | 0.2 | 0.2 | 0.2 | 0.1 | 0.2 |
| 31.85 | 0.0016 | 2.0 | 1.5 | 1.7 | 1.6 | 1.0 | 1.9 |
| 40.58 | 0.0036 | 4.6 | 3.5 | 4.3 | 3.6 | 3.4 | 3.6 |
| 40.97 | 0.0017 | 2.3 | 1.7 | 2.1 | 1.7 | 1.7 | 1.7 |
| 41.72 | 0.0004 | 0.5 | 0.4 | 0.5 | 0.4 | 0.4 | 0.4 |
| 43.00 | 0.0001 | 0.1 | 0.1 | 0.1 | 0.1 | 0.1 | 0.1 |
| 44.06 | 0.0002 | 0.2 | 0.2 | 0.2 | 0.2 | 0.2 | 0.2 |
| 47.59 | 0.0015 | 2.0 | 1.6 | 1.9 | 1.5 | 1.7 | 1.4 |
| 61.36 | 0.0008 | 1.0 | 0.8 | 1.0 | 0.8 | 0.9 | 0.6 |
| 89.70 | 0.0195 | 26.8 | 22.7 | 26.7 | 22.2 | 26.1 | 19.1 |
| 91.94 | 0.0030 | 4.1 | 3.5 | 4.1 | 3.4 | 4.0 | 3.0 |
| 94.65 | 0.0010 | 1.3 | 1.2 | 1.3 | 1.1 | 1.3 | 1.0 |
| 103.55 | 0.0003 | 0.5 | 0.4 | 0.5 | 0.4 | 0.5 | 0.4 |
| 104.94 | 0.0085 | 11.7 | 10.1 | 11.7 | 10.0 | 11.6 | 9.1 |
| 111.03 | 0.0002 | 0.2 | 0.2 | 0.2 | 0.2 | 0.2 | 0.2 |
| 112.79 | 0.0008 | 1.1 | 0.9 | 1.1 | 0.9 | 1.1 | 0.9 |
| 114.79 | 0.0007 | 0.9 | 0.8 | 0.9 | 0.8 | 0.9 | 0.8 |
| 116.34 | 0.0007 | 0.9 | 0.8 | 0.9 | 0.8 | 0.9 | 0.7 |
| 116.98 | 0.0003 | 0.5 | 0.4 | 0.5 | 0.4 | 0.4 | 0.4 |
| 119.57 | 0.0026 | 3.7 | 3.2 | 3.7 | 3.2 | 3.6 | 3.0 |
| 119.91 | 0.0010 | 1.4 | 1.2 | 1.4 | 1.2 | 1.4 | 1.1 |
| 121.29 | 0.0111 | 15.4 | 13.5 | 15.4 | 13.5 | 15.3 | 12.7 |
| 122.55 | 0.0169 | 23.4 | 20.6 | 23.4 | 20.5 | 23.3 | 19.4 |
| Sum | 0.1369 | 170.3 | 131.6 | 162.0 | 180.6 | 142.8 | 233.9 |

Both edges move into the gap, so its shift is minus their sum. A band isn't parabolic over the whole sphere, so the sum is repeated with every mass halved and doubled, and the larger change is its error bar.

| T (K) | Shift of the gap (meV) | With the masses halved | Doubled | Error bar |
| --- | --- | --- | --- | --- |
| 0 | −302.0 | −267.3 | −331.1 | 34.7 |
| 300 | −342.6 | −335.3 | −325.2 | 17.4 |
| 600 | −376.7 | −407.3 | −307.6 | 69.1 |

Fröhlich's coupling constant, the sum of s e²k/2ħω averaged over directions, is 15.79 for holes and 6.71 for electrons with these masses. The carriers' calculation uses its own bands' thermally averaged masses and one effective phonon, so its constants differ.

### Thermal expansion

The supercells keep the static lattice. In the calculation of compression and biaxial strain, VASP's relaxations under pressure changed this polymorph's gap by dE/d ln V = 3.16 eV. The calculation of thermal expansion and heat capacity works to first order in the phonons' Grüneisen tensors, in the structure search's learned potential, which isn't PET-MAD. It gave the volume's expansion coefficient, in 10⁻⁶/K, as 35.8 at 100 K, 46.0 at 200 K, 49.5 at 300 K, 51.2 at 400 K and 52.8 at 600 K. That is joined by straight lines from zero at 0 K and integrated. This leaves out the expansion by zero-point motion, and takes the cell to swell in the shape in which it shrinks under pressure.

| T (K) | ΔV/V | Shift of the gap (meV) |
| --- | --- | --- |
| 300 | 0.01065 | 3.16 eV × 0.01065 = +33.7 |
| 600 | 0.02609 | 3.16 eV × 0.02609 = +82.6 |

### Error bars and the sum

The sampling error is the standard error over the patterns. The error from the choice of levels is the difference from the wide groups' mean shifts, of −126.3 meV at 0 K, −171.9 meV at 300 K and −266.2 meV at 600 K. The error from the size is the difference between the two supercells' wide groups at 300 K, |−171.9 − (−158.5)| = 13.4 meV, or that difference's standard error of 36.8 meV if it is more. It includes the smaller supercell's sampling noise and its coarser sum over the electrons' wave vectors, and tests no direction in which the two are equally long. At another temperature it is multiplied by the ratio of the wide groups' shifts, capped at 2. The error from the amplitudes is the shift times |1/√r − 1| at 0 K, and times |1/r − 1| above.

| T (K) | Sampling (meV) | Choice of levels (meV) | Supercell's size, by the wider groups (meV) | Amplitudes (meV) | In quadrature (meV) | DFT's restoring work over the harmonic one |
| --- | --- | --- | --- | --- | --- | --- |
| 0 | 35.9 | 169.5 | 27.0 | 10.6 | 175.7 | 1.08 |
| 300 | 49.1 | 205.4 | 36.8 | 45.3 | 219.1 | 1.14 |
| 600 | 70.4 | 258.9 | 56.9 | 105.2 | 293.8 | 1.25 |

The parts add up as follows, and their bars in quadrature.

| T (K) | In the supercell (meV) | By longer polar waves (meV) | By expansion (meV) | In all (meV) |
| --- | --- | --- | --- | --- |
| 0 | −296 ± 176 | −302 ± 35 | 0 | −598 ± 179 |
| 300 | −377 ± 219 | −343 ± 17 | +34 | −686 ± 220 |
| 600 | −525 ± 294 | −377 ± 69 | +83 | −819 ± 302 |

Between 300 and 600 K the slope is (−819 − (−686))/300 = −0.443 meV/K. The patterns' own slopes in the supercell are −0.601, −0.358 and −0.520 meV/K, with a standard error of 0.071. The errors from the levels, the size and the amplitudes change between those temperatures by 0.179, 0.067 and 0.200 meV/K, and all four in quadrature give ±0.285 meV/K.

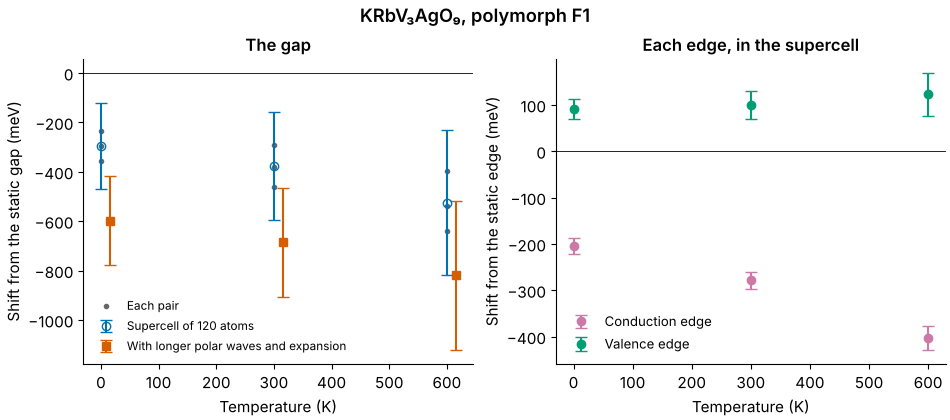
The gap's shift from its value with the atoms at rest, with its error bars (left), and each edge's shift in the main supercell, with its standard error (right). Points of one temperature are set a little apart.

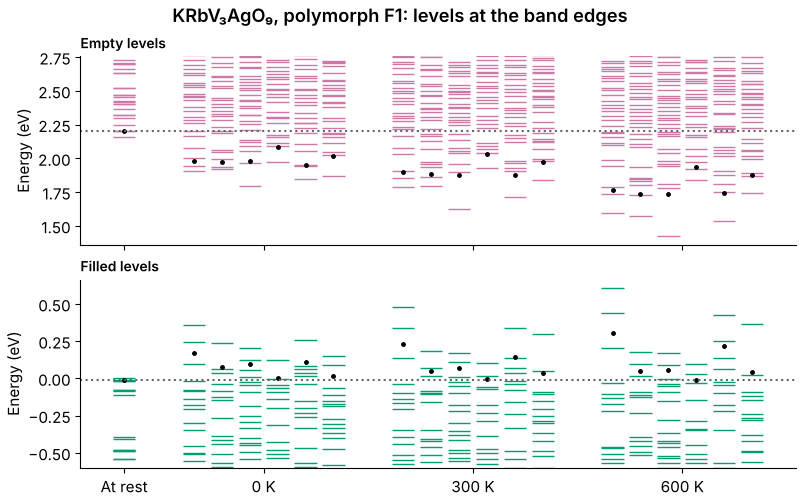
The levels at each band edge's wave vector in the main supercell, at rest and in each displaced arrangement that is used, measured from the highest filled level at rest. Black dots are the means that stand for the edges, and the dotted lines are those at rest.

### Limits

No bar covers the functional's error in the coupling, or the error of the expansion's part. Self-trapping and spin–orbit coupling are left out. Each edge is followed at one wave vector, and another may pass it.

The valence edge lies among many close levels, so its outermost ones pick out whichever sites the displacements favour. Reversal doesn't cancel that, and it grows with the supercell. Its wider group moves by +19, +7 and +6 meV, which that edge's standard errors don't cover, and the error from the choice of levels is one-sided, towards a smaller shift.

At 600 K DFT's restoring work is over 1.25 times the harmonic one. The amplitudes' error is then one-sided, towards a smaller shift.

Fröhlich's coupling constant is 15.8 for holes and 6.7 for electrons, from the masses at the very edges and summed over all polar phonons (thermally averaged masses and one effective phonon, as used for mobility, give other values). The longer polar waves are taken only to lowest order, which no bar covers.

The longer polar waves' part is for a free electron and a free hole, and would be smaller for a bound pair. Its bar is from halving and doubling the masses.

The expansion by zero-point motion is left out.

### Wall time and hardware

Phonons by finite displacements in PET-MAD, supercells of 120 and 60 atoms: 79 s of wall time on 16 virtual x86-64 CPUs (Intel(R) Xeon(R) Processor), loading included
VASP, r²SCAN+rVV10, self-consistent supercell of 120 atoms: a median of 51 min of wall time each (28 to 81 over 19 runs, to the nearest minute), on 60 virtual x86-64 CPUs of shared hosts
VASP, r²SCAN+rVV10, self-consistent supercell of 60 atoms: a median of 8 min of wall time each (4 to 23 over 5 runs, to the nearest minute), on 60 virtual x86-64 CPUs of shared hosts

## Molecular dynamics of KRbV3AgO9, polymorph F1

Classical molecular dynamics in a learned interatomic potential, by velocity Verlet with stochastic rescaling of the velocities and of the cell, which sample the constant-temperature, constant-pressure ensemble. It asks whether the structure survives heat, where it melts, and how its atoms move. The nuclei are classical, which overstates the heat capacity and the expansion of light or stiffly bound atoms near room temperature, and understates their motion. The potential has no explicit electrons. The runs last tens of picoseconds in small boxes, so surviving them shows that nothing happens quickly, and says nothing of slow decomposition.

Polymorph F1 has several orderings. Only F1-1 was run, and it stands for orderings that have 81% of the weight at 300 K. No run is long enough for the orderings to come to equilibrium, so each keeps the one that it began with unless atoms are seen to move.

### The box

Relaxed again in the learned potential, the cell has 60 atoms, with a = 10.045, b = 10.045 and c = 11.239 Å, α = 105.6°, β = 105.6° and γ = 62.6°. Its volume is 15.933 Å³ per atom, 1.9% more than in r²SCAN+rVV10. This is the smallest cell with its shortest edges, and all directions below refer to it.

| Atom | Element | x | y | z |
| --- | --- | --- | --- | --- |
| 1 | O | 0.8727 | 0.8993 | 0.9966 |
| 2 | O | 0.7462 | 0.7812 | 0.1803 |
| 3 | O | 0.4730 | 0.4077 | 0.3497 |
| 4 | O | 0.2538 | 0.2188 | 0.8197 |
| 5 | O | 0.5590 | 0.0287 | 0.8903 |
| 6 | O | 0.6466 | 0.0977 | 0.2752 |
| 7 | O | 0.4410 | 0.9713 | 0.1097 |
| 8 | O | 0.7107 | 0.2134 | 0.0523 |
| 9 | O | 0.7836 | 0.0618 | 0.8097 |
| 10 | O | 0.5654 | 0.9023 | 0.3559 |
| 11 | O | 0.2164 | 0.9382 | 0.1903 |
| 12 | O | 0.7763 | 0.4260 | 0.9799 |
| 13 | O | 0.2188 | 0.2538 | 0.3197 |
| 14 | O | 0.1007 | 0.1273 | 0.5034 |
| 15 | O | 0.7812 | 0.7462 | 0.6803 |
| 16 | O | 0.5923 | 0.5270 | 0.1503 |
| 17 | O | 0.9023 | 0.3534 | 0.2248 |
| 18 | O | 0.9713 | 0.4410 | 0.6097 |
| 19 | O | 0.7866 | 0.2893 | 0.4477 |
| 20 | O | 0.0287 | 0.5590 | 0.3903 |
| 21 | O | 0.0977 | 0.4346 | 0.1441 |
| 22 | O | 0.9382 | 0.2164 | 0.6903 |
| 23 | O | 0.5740 | 0.2237 | 0.5201 |
| 24 | O | 0.0618 | 0.7836 | 0.3097 |
| 25 | O | 0.5270 | 0.5923 | 0.6503 |
| 26 | O | 0.4077 | 0.4730 | 0.8497 |
| 27 | O | 0.1273 | 0.1007 | 0.0034 |
| 28 | O | 0.8993 | 0.8727 | 0.4966 |
| 29 | O | 0.2134 | 0.7107 | 0.5523 |
| 30 | O | 0.2893 | 0.7866 | 0.9477 |
| 31 | O | 0.0977 | 0.6466 | 0.7752 |
| 32 | O | 0.3534 | 0.9023 | 0.7248 |
| 33 | O | 0.4260 | 0.7763 | 0.4799 |
| 34 | O | 0.2237 | 0.5740 | 0.0201 |
| 35 | O | 0.9023 | 0.5654 | 0.8559 |
| 36 | O | 0.4346 | 0.0977 | 0.6441 |
| 37 | K | 0.9387 | 0.0613 | 0.2500 |
| 38 | K | 0.3382 | 0.6618 | 0.2500 |
| 39 | K | 0.6618 | 0.3382 | 0.7500 |
| 40 | K | 0.0613 | 0.9387 | 0.7500 |
| 41 | V | 0.7378 | 0.0456 | 0.9336 |
| 42 | V | 0.6043 | 0.9330 | 0.2343 |
| 43 | V | 0.6147 | 0.2584 | 0.4022 |
| 44 | V | 0.3957 | 0.0670 | 0.7657 |
| 45 | V | 0.0670 | 0.3957 | 0.2657 |
| 46 | V | 0.9544 | 0.2622 | 0.5664 |
| 47 | V | 0.9330 | 0.6043 | 0.7343 |
| 48 | V | 0.7416 | 0.3853 | 0.0978 |
| 49 | V | 0.3853 | 0.7416 | 0.5978 |
| 50 | V | 0.2584 | 0.6147 | 0.9022 |
| 51 | V | 0.2622 | 0.9544 | 0.0664 |
| 52 | V | 0.0456 | 0.7378 | 0.4336 |
| 53 | Rb | 0.6031 | 0.7227 | 0.9164 |
| 54 | Rb | 0.3969 | 0.2773 | 0.0836 |
| 55 | Rb | 0.7227 | 0.6031 | 0.4164 |
| 56 | Rb | 0.2773 | 0.3969 | 0.5836 |
| 57 | Ag | 0.9726 | 0.6777 | 0.0844 |
| 58 | Ag | 0.0274 | 0.3223 | 0.9156 |
| 59 | Ag | 0.3223 | 0.0274 | 0.4156 |
| 60 | Ag | 0.6777 | 0.9726 | 0.5844 |

It was repeated 2×2×2 times, which gives 480 atoms and a box 17.6 Å wide at its narrowest. The time step was 2 fs, set by the lightest atom.

### Heating until it flows

Three independent runs began at 100 K and were heated at 20 K/ps at zero pressure, with the cell free to change size and shape. The first run's table has every element. Each row is a mean over 2 ps. An element's order is the projection of its 20 strongest Bragg amplitudes on those of the crystal at rest, Re Σ F(hkl) F₀(hkl)* / Σ |F₀(hkl)|². Vibration lowers it gently, and melting takes it to 0. Its move is the mean squared shift, in Å², of its atoms' mean positions since two rows before. The order counts as lost from where its mean over the atoms stays under 0.25, which sliding layers or turning groups can bring about too. The box flows from where every element's move stays over 1.5 Å².

| T (K) | Enthalpy (meV/atom) | V (Å³/atom) | O order | K order | V order | Rb order | Ag order | Mean order | O move | K move | V move | Rb move | Ag move |
| --- | --- | --- | --- | --- | --- | --- | --- | --- | --- | --- | --- | --- | --- |
| 120 | 0.0 | 16.029 | 0.97 | 0.99 | 0.99 | 0.98 | 0.99 | 0.98 | 0.00 | 0.00 | 0.00 | 0.00 | 0.00 |
| 160 | 10.1 | 16.059 | 0.96 | 0.99 | 0.98 | 0.98 | 0.98 | 0.97 | 0.00 | 0.00 | 0.00 | 0.00 | 0.00 |
| 200 | 20.3 | 16.120 | 0.95 | 0.98 | 0.98 | 0.97 | 0.97 | 0.96 | 0.00 | 0.00 | 0.00 | 0.00 | 0.00 |
| 240 | 31.5 | 16.112 | 0.93 | 0.97 | 0.97 | 0.96 | 0.97 | 0.95 | 0.00 | 0.00 | 0.00 | 0.00 | 0.00 |
| 280 | 41.9 | 16.146 | 0.93 | 0.97 | 0.97 | 0.96 | 0.97 | 0.94 | 0.00 | 0.00 | 0.00 | 0.00 | 0.00 |
| 320 | 51.7 | 16.224 | 0.92 | 0.96 | 0.96 | 0.95 | 0.95 | 0.93 | 0.00 | 0.00 | 0.00 | 0.00 | 0.00 |
| 360 | 63.4 | 16.306 | 0.90 | 0.96 | 0.95 | 0.95 | 0.94 | 0.92 | 0.00 | 0.00 | 0.00 | 0.00 | 0.00 |
| 400 | 72.4 | 16.356 | 0.90 | 0.95 | 0.95 | 0.94 | 0.94 | 0.92 | 0.00 | 0.00 | 0.00 | 0.00 | 0.00 |
| 440 | 84.9 | 16.444 | 0.88 | 0.95 | 0.95 | 0.94 | 0.93 | 0.91 | 0.00 | 0.00 | 0.00 | 0.00 | 0.00 |
| 480 | 91.6 | 16.334 | 0.87 | 0.93 | 0.94 | 0.93 | 0.93 | 0.90 | 0.01 | 0.01 | 0.00 | 0.01 | 0.01 |
| 520 | 104.3 | 16.508 | 0.87 | 0.94 | 0.94 | 0.93 | 0.92 | 0.89 | 0.00 | 0.00 | 0.00 | 0.00 | 0.01 |
| 560 | 112.3 | 16.479 | 0.85 | 0.92 | 0.93 | 0.93 | 0.91 | 0.88 | 0.01 | 0.01 | 0.00 | 0.00 | 0.01 |
| 600 | 130.7 | 16.590 | 0.83 | 0.91 | 0.92 | 0.91 | 0.89 | 0.86 | 0.01 | 0.01 | 0.00 | 0.01 | 0.01 |
| 640 | 143.2 | 16.544 | 0.81 | 0.92 | 0.91 | 0.90 | 0.89 | 0.85 | 0.01 | 0.00 | 0.00 | 0.00 | 0.01 |
| 680 | 149.5 | 16.566 | 0.80 | 0.91 | 0.91 | 0.90 | 0.89 | 0.84 | 0.01 | 0.01 | 0.01 | 0.01 | 0.02 |
| 720 | 159.3 | 16.587 | 0.80 | 0.90 | 0.91 | 0.90 | 0.88 | 0.84 | 0.01 | 0.01 | 0.00 | 0.01 | 0.01 |
| 760 | 176.1 | 16.718 | 0.78 | 0.88 | 0.90 | 0.87 | 0.85 | 0.82 | 0.01 | 0.01 | 0.01 | 0.01 | 0.02 |
| 800 | 179.2 | 16.828 | 0.77 | 0.88 | 0.89 | 0.88 | 0.84 | 0.81 | 0.02 | 0.01 | 0.01 | 0.01 | 0.02 |
| 840 | 188.2 | 16.754 | 0.75 | 0.88 | 0.89 | 0.88 | 0.83 | 0.80 | 0.01 | 0.01 | 0.01 | 0.01 | 0.03 |
| 880 | 203.0 | 16.854 | 0.73 | 0.87 | 0.87 | 0.87 | 0.81 | 0.78 | 0.02 | 0.02 | 0.01 | 0.02 | 0.05 |
| 920 | 215.2 | 17.032 | 0.73 | 0.85 | 0.87 | 0.85 | 0.80 | 0.78 | 0.02 | 0.02 | 0.01 | 0.01 | 0.03 |
| 960 | 228.5 | 17.147 | 0.70 | 0.85 | 0.86 | 0.85 | 0.76 | 0.75 | 0.04 | 0.03 | 0.02 | 0.02 | 0.11 |
| 1000 | 233.9 | 17.020 | 0.70 | 0.83 | 0.86 | 0.84 | 0.77 | 0.75 | 0.10 | 0.02 | 0.01 | 0.02 | 0.05 |
| 1040 | 246.3 | 17.131 | 0.67 | 0.82 | 0.84 | 0.82 | 0.73 | 0.73 | 0.07 | 0.04 | 0.02 | 0.02 | 0.09 |
| 1080 | 261.8 | 17.381 | 0.65 | 0.82 | 0.82 | 0.80 | 0.70 | 0.71 | 0.04 | 0.02 | 0.02 | 0.03 | 0.11 |
| 1120 | 271.0 | 17.253 | 0.62 | 0.81 | 0.81 | 0.80 | 0.69 | 0.69 | 0.07 | 0.05 | 0.04 | 0.04 | 0.12 |
| 1160 | 283.6 | 17.112 | 0.62 | 0.81 | 0.81 | 0.80 | 0.68 | 0.69 | 0.04 | 0.05 | 0.02 | 0.03 | 0.11 |
| 1200 | 295.0 | 17.212 | 0.61 | 0.79 | 0.81 | 0.78 | 0.68 | 0.68 | 0.07 | 0.04 | 0.03 | 0.04 | 0.19 |
| 1240 | 300.3 | 17.512 | 0.58 | 0.76 | 0.78 | 0.77 | 0.64 | 0.65 | 0.10 | 0.06 | 0.05 | 0.06 | 0.20 |
| 1280 | 323.8 | 17.761 | 0.55 | 0.77 | 0.76 | 0.77 | 0.65 | 0.63 | 0.09 | 0.07 | 0.04 | 0.04 | 0.19 |
| 1320 | 346.3 | 18.145 | 0.50 | 0.73 | 0.74 | 0.74 | 0.56 | 0.58 | 0.22 | 0.12 | 0.09 | 0.12 | 0.52 |
| 1360 | 342.1 | 18.104 | 0.46 | 0.70 | 0.70 | 0.67 | 0.54 | 0.55 | 0.21 | 0.14 | 0.09 | 0.13 | 0.37 |
| 1400 | 368.9 | 18.404 | 0.41 | 0.69 | 0.67 | 0.67 | 0.50 | 0.51 | 0.38 | 0.18 | 0.16 | 0.17 | 0.77 |
| 1440 | 400.1 | 18.704 | 0.32 | 0.62 | 0.59 | 0.58 | 0.37 | 0.41 | 0.63 | 0.85 | 0.28 | 0.61 | 1.94 |
| 1480 | 418.3 | 19.651 | 0.17 | 0.38 | 0.40 | 0.35 | 0.21 | 0.25 | 1.61 | 3.20 | 0.74 | 1.54 | 6.15 |
| 1520 | 449.5 | 20.079 | 0.10 | 0.21 | 0.26 | 0.22 | 0.11 | 0.15 | 2.85 | 7.45 | 1.41 | 3.73 | 11.53 |
| 1560 | 454.6 | 20.708 | 0.06 | 0.14 | 0.13 | 0.13 | 0.06 | 0.08 | 4.27 | 8.82 | 2.45 | 6.96 | 10.04 |
| 1600 | 469.8 | 21.227 | 0.01 | 0.07 | 0.10 | 0.07 | 0.06 | 0.04 | 4.75 | 10.84 | 2.25 | 4.89 | 13.31 |
| 1640 | 488.6 | 21.599 | 0.02 | 0.03 | 0.06 | 0.08 | -0.01 | 0.03 | 5.42 | 15.71 | 2.44 | 7.17 | 14.15 |
| 1680 | 497.4 | 21.427 | 0.01 | 0.01 | 0.01 | 0.01 | -0.01 | 0.00 | 6.91 | 15.71 | 3.80 | 11.38 | 21.81 |
| 1720 | 512.2 | 21.596 | 0.02 | 0.02 | 0.01 | 0.03 | 0.04 | 0.02 | 6.66 | 15.36 | 3.79 | 14.58 | 22.57 |

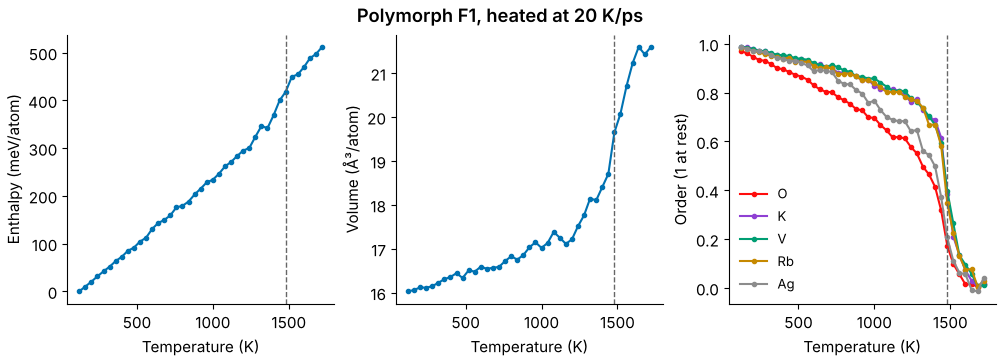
The enthalpy (from the first point), volume and each element's order as polymorph F1 is heated at 20 K/ps in the learned potential. The dashed line, at 1480 K, is where the order's mean over the atoms falls under 0.25 for good.

Heated at 20 K/ps, the crystal lost its order at about 1480 K, and all its atoms flowed from about 1560 K. A perfect crystal with no surface superheats at this rate, so it would melt below where it flowed.

Another run, with the order's mean over the atoms, and the least move among the elements:

| T (K) | Enthalpy (meV/atom) | V (Å³/atom) | Mean order | Move |
| --- | --- | --- | --- | --- |
| 120 | 0.0 | 16.064 | 0.97 | 0.00 |
| 160 | 10.1 | 16.089 | 0.97 | 0.00 |
| 200 | 20.2 | 16.129 | 0.96 | 0.00 |
| 240 | 31.2 | 16.128 | 0.94 | 0.00 |
| 280 | 41.5 | 16.162 | 0.94 | 0.00 |
| 320 | 53.4 | 16.211 | 0.93 | 0.00 |
| 360 | 62.6 | 16.311 | 0.91 | 0.00 |
| 400 | 74.3 | 16.406 | 0.91 | 0.00 |
| 440 | 85.3 | 16.432 | 0.90 | 0.00 |
| 480 | 94.5 | 16.381 | 0.89 | 0.00 |
| 520 | 103.2 | 16.589 | 0.88 | 0.00 |
| 560 | 118.6 | 16.526 | 0.87 | 0.00 |
| 600 | 126.6 | 16.501 | 0.86 | 0.00 |
| 640 | 136.6 | 16.618 | 0.86 | 0.01 |
| 680 | 146.6 | 16.524 | 0.85 | 0.01 |
| 720 | 159.5 | 16.681 | 0.84 | 0.01 |
| 760 | 169.4 | 16.696 | 0.82 | 0.01 |
| 800 | 182.7 | 16.724 | 0.80 | 0.01 |
| 840 | 194.1 | 16.982 | 0.80 | 0.01 |
| 880 | 206.7 | 16.923 | 0.78 | 0.01 |
| 920 | 215.6 | 16.932 | 0.77 | 0.01 |
| 960 | 229.6 | 17.088 | 0.75 | 0.02 |
| 1000 | 237.6 | 17.055 | 0.76 | 0.02 |
| 1040 | 245.8 | 16.924 | 0.74 | 0.02 |
| 1080 | 266.8 | 17.309 | 0.69 | 0.02 |
| 1120 | 279.1 | 17.361 | 0.71 | 0.02 |
| 1160 | 286.4 | 17.481 | 0.70 | 0.03 |
| 1200 | 298.1 | 17.441 | 0.66 | 0.04 |
| 1240 | 311.4 | 17.783 | 0.65 | 0.04 |
| 1280 | 337.4 | 18.023 | 0.58 | 0.07 |
| 1320 | 350.3 | 18.087 | 0.54 | 0.09 |
| 1360 | 359.8 | 18.495 | 0.52 | 0.13 |
| 1400 | 374.4 | 18.318 | 0.47 | 0.23 |
| 1440 | 395.3 | 18.826 | 0.36 | 0.42 |
| 1480 | 434.5 | 19.533 | 0.22 | 0.98 |
| 1520 | 450.4 | 20.203 | 0.12 | 1.79 |
| 1560 | 455.2 | 20.118 | 0.05 | 2.99 |
| 1600 | 469.1 | 20.803 | 0.02 | 4.13 |
| 1640 | 478.6 | 20.529 | 0.02 | 3.48 |
| 1680 | 494.4 | 20.796 | 0.02 | 3.34 |

Another run, with the order's mean over the atoms, and the least move among the elements:

| T (K) | Enthalpy (meV/atom) | V (Å³/atom) | Mean order | Move |
| --- | --- | --- | --- | --- |
| 120 | 0.0 | 16.017 | 0.97 | 0.00 |
| 160 | 11.4 | 16.094 | 0.97 | 0.00 |
| 200 | 21.4 | 16.097 | 0.96 | 0.00 |
| 240 | 30.8 | 16.076 | 0.95 | 0.00 |
| 280 | 43.6 | 16.172 | 0.94 | 0.00 |
| 320 | 52.9 | 16.236 | 0.93 | 0.00 |
| 360 | 64.1 | 16.282 | 0.91 | 0.00 |
| 400 | 75.6 | 16.319 | 0.91 | 0.00 |
| 440 | 86.6 | 16.340 | 0.90 | 0.00 |
| 480 | 99.0 | 16.374 | 0.88 | 0.00 |
| 520 | 107.4 | 16.363 | 0.89 | 0.00 |
| 560 | 117.4 | 16.467 | 0.87 | 0.00 |
| 600 | 126.5 | 16.456 | 0.86 | 0.00 |
| 640 | 138.4 | 16.613 | 0.85 | 0.00 |
| 680 | 156.4 | 16.732 | 0.83 | 0.01 |
| 720 | 166.4 | 16.779 | 0.82 | 0.01 |
| 760 | 174.4 | 16.771 | 0.80 | 0.01 |
| 800 | 179.7 | 16.778 | 0.78 | 0.01 |
| 840 | 203.5 | 17.046 | 0.76 | 0.01 |
| 880 | 204.3 | 16.904 | 0.76 | 0.01 |
| 920 | 218.4 | 17.095 | 0.75 | 0.02 |
| 960 | 232.9 | 17.004 | 0.75 | 0.02 |
| 1000 | 239.5 | 17.158 | 0.74 | 0.02 |
| 1040 | 248.9 | 17.262 | 0.71 | 0.02 |
| 1080 | 268.7 | 17.564 | 0.67 | 0.04 |
| 1120 | 291.9 | 17.773 | 0.65 | 0.04 |
| 1160 | 299.6 | 17.776 | 0.64 | 0.07 |
| 1200 | 304.4 | 17.851 | 0.64 | 0.07 |
| 1240 | 311.5 | 17.532 | 0.63 | 0.05 |
| 1280 | 315.7 | 17.572 | 0.62 | 0.06 |
| 1320 | 335.5 | 17.868 | 0.59 | 0.06 |
| 1360 | 357.1 | 17.904 | 0.55 | 0.07 |
| 1400 | 359.8 | 18.101 | 0.49 | 0.12 |
| 1440 | 376.7 | 18.267 | 0.44 | 0.32 |
| 1480 | 404.9 | 18.985 | 0.32 | 0.51 |
| 1520 | 426.2 | 19.104 | 0.24 | 0.63 |
| 1560 | 437.3 | 19.360 | 0.21 | 1.00 |
| 1600 | 457.8 | 19.684 | 0.11 | 1.51 |
| 1640 | 489.9 | 20.736 | 0.05 | 2.99 |
| 1680 | 490.9 | 21.218 | 0.02 | 5.11 |
| 1720 | 522.5 | 21.800 | 0.00 | 3.60 |
| 1760 | 513.1 | 21.994 | 0.01 | 3.20 |

Read in the same way, the runs give:

| Run | Order lost (K) | Flows (K) |
| --- | --- | --- |
| 1 | 1480 | 1560 |
| 2 | 1480 | 1520 |
| 3 | 1520 | 1600 |

Over 3 independent heating runs the order was lost at 1493 ± 20 K. That error is the runs' scatter, and leaves out the potential's own. It is the standard error of the mean, or half the step between rows if that is larger.

### The crystal beside its own melt

A second copy of the box was melted, and cooled to 1080 K. That melt and the crystal were each followed there for 8 ps at zero pressure. The enthalpy is from the crystal at rest. Errors are from five blocks, and are doubled, since blocks so short are correlated.

|  | Enthalpy (meV/atom) | V (Å³/atom) |
| --- | --- | --- |
| Crystal | 298.3 ± 5.6 | 17.257 ± 0.099 |
| Melt | 366.3 ± 4.5 | 20.437 ± 0.209 |

So the heat of melting at that temperature is 366.3 − 298.3 = 68 ± 7 meV per atom, and the volume changes by 20.437/17.257 − 1 = 18%. A melt that is thick at that temperature may not have had time to settle, which those errors leave out.

A surface takes away the barrier to melting, so such a melt was stacked on a slab of the crystal 35.9 Å thick, cut across the a axis where that leaves the least dipole. That gave 1440 atoms, 58.2 Å long, with two interfaces of 465 Å². Copies settled for 4 ps at each temperature and then ran for 40 ps at zero pressure. Melting takes up heat and freezing gives it out, so the enthalpy shows which side grows. The table has it in meV per atom, from the mean of each run's first three values.

| Time (ps) | 870 K | 980 K | 1090 K | 1200 K | 1310 K | 1420 K |
| --- | --- | --- | --- | --- | --- | --- |
| 1 | 1.1 | 3.2 | -2.2 | 6.0 | -2.5 | -5.9 |
| 3 | 0.5 | -1.1 | -1.5 | -2.2 | 1.3 | -0.5 |
| 5 | -1.6 | -2.2 | 3.7 | -3.7 | 1.1 | 6.4 |
| 7 | -0.8 | -7.2 | -2.1 | 0.4 | 6.4 | 7.1 |
| 9 | -2.7 | -2.1 | -3.5 | 7.8 | 9.5 | 2.6 |
| 11 | -6.0 | -5.2 | 2.6 | 3.0 | 12.0 | 8.8 |
| 13 | -3.2 | 1.8 | 1.2 | 9.4 | 10.4 | 17.4 |
| 15 | -6.2 | 0.3 | 0.6 | 16.1 | 13.2 | 6.8 |
| 17 | -5.1 | 1.0 | -0.5 | 16.2 | 12.3 | 5.3 |
| 19 | -1.1 | 0.5 | 0.0 | 10.6 | 11.9 | 3.2 |
| 21 | 0.0 | 4.1 | -1.0 | 15.2 | 14.6 | 4.8 |
| 23 | -6.3 | 7.1 | 2.7 | 8.2 | 6.4 | 2.5 |
| 25 | -2.8 | 1.2 | 4.5 | 14.5 | 14.7 | 7.9 |
| 27 | -3.9 | -0.8 | 8.2 | 10.2 | 10.0 | 11.6 |
| 29 | -4.5 | -0.3 | 12.0 | 11.1 | 9.6 | 1.5 |
| 31 | -4.5 | 0.8 | 11.3 | 12.4 | 9.2 | 9.3 |
| 33 | -2.6 | -5.9 | 11.0 | 12.2 | 9.5 | 5.3 |
| 35 | -3.1 | -5.9 | 14.4 | 13.2 | 13.2 | 5.8 |
| 37 | -2.3 | -1.5 | 15.3 | 7.2 | 21.1 | 5.6 |
| 39 | -5.1 | 3.0 | 15.7 | 9.9 | 16.2 | 9.8 |

The mean of the last three values, over the heat of melting of 68 meV per atom, is the run's rise, which is about the share of the box that melted between those times. It misses what melted sooner, so it can be small in a hot run whose slab has gone. Its error is from the scatter between successive values, taken 1.6 times since they are correlated. The table also gives the share of each element's atoms in the slab that ended within 1.5 Å of where they began, and the share of the melt's atoms within 0.7 Å of the crystal's lattice, carried on beyond its faces, at the start and at the end. A run melts if its rise is over 6% and over twice its error. If instead no element kept 30% of its places, its slab counts as gone, by melting while it settled, provided that a colder run melted. Otherwise it has only left its places, as sliding would do too. It grows if half the melt ends on the lattice, or if the enthalpy fell by 6% and the share on the lattice rose by 10 points, since a cold melt also gives out heat by relaxing.

| T (K) | Rise (%) | O kept (%) | K kept (%) | V kept (%) | Rb kept (%) | Ag kept (%) | Melt on the lattice (%) | Verdict |
| --- | --- | --- | --- | --- | --- | --- | --- | --- |
| 870 | -5 ± 3 | 92 | 81 | 93 | 94 | 81 | 4 to 4 | steady |
| 980 | -2 ± 5 | 77 | 69 | 84 | 77 | 64 | 3 to 2 | steady |
| 1090 | 22 ± 4 | 11 | 9 | 13 | 9 | 3 | 4 to 3 | melts |
| 1200 | 15 ± 7 | 3 | 0 | 1 | 2 | 0 | 2 to 3 | melts |
| 1310 | 25 ± 6 | 2 | 0 | 3 | 2 | 0 | 4 to 3 | melts |
| 1420 | 10 ± 7 | 1 | 0 | 2 | 2 | 0 | 3 to 2 | slab gone |

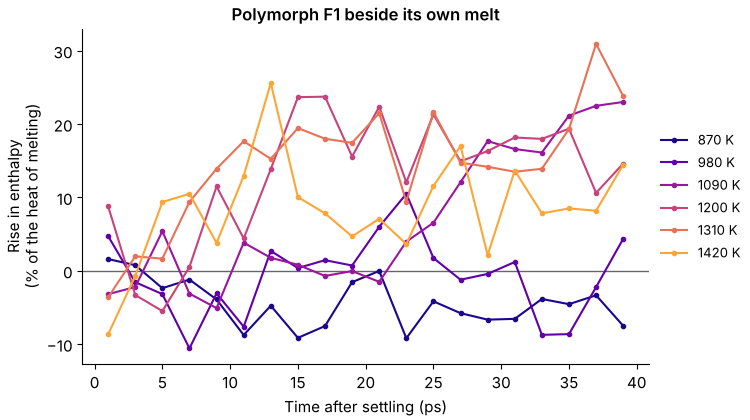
The enthalpy of a box of polymorph F1 and its melt against time, at 6 temperatures, from each run's start and as a share of the heat of melting. A rising line is melting, and a falling one is growth or a relaxing melt. A level line is a slab that neither melts nor grows, or one that has already gone. At 1420 K the slab had gone, but any rise from the run's start to its end is too small or too uncertain to show by itself that it melted.

Beside its own melt it melted from 1090 K, and at 980 K did not clearly melt in 40 ps. It was never seen to grow, so the melting point may be well below 1090 K, and below runs in which the slab stood. A complex crystal grows far more slowly than it melts, and a slab this thin can melt a little below the bulk. This is melting to a liquid of the same composition, and a real sample may first split into other compounds, which takes longer than any of these runs.

### Runs at fixed temperatures

Independent runs began from the crystal at rest. Each settled for 10 ps and was measured for 20 ps at zero pressure, and then ran for 20 ps in its mean cell with a weak thermostat, so that the vibrations are undisturbed. The temperatures were chosen from the runs above. The enthalpy is measured from the crystal at rest, and errors are from five blocks.

| T set (K) | T found (K) | Enthalpy (meV/atom) | V (Å³/atom) | a (Å) | b (Å) | c (Å) | α (°) | β (°) | γ (°) |
| --- | --- | --- | --- | --- | --- | --- | --- | --- | --- |
| 300 | 301 | 79.1 ± 0.8 | 16.216 ± 0.010 | 10.036 ± 0.010 | 10.041 ± 0.008 | 11.358 ± 0.011 | 105.48 ± 0.12 | 105.25 ± 0.13 | 63.47 ± 0.11 |
| 475 | 479 | 126.8 ± 0.6 | 16.394 ± 0.018 | 10.048 ± 0.014 | 10.035 ± 0.017 | 11.409 ± 0.022 | 105.24 ± 0.12 | 105.20 ± 0.15 | 64.07 ± 0.17 |
| 650 | 651 | 174.1 ± 1.0 | 16.647 ± 0.025 | 10.045 ± 0.027 | 10.003 ± 0.013 | 11.515 ± 0.031 | 104.57 ± 0.17 | 105.18 ± 0.11 | 65.03 ± 0.25 |
| 825 | 811 | 220.0 ± 1.3 | 16.868 ± 0.024 | 9.910 ± 0.026 | 9.906 ± 0.033 | 11.795 ± 0.057 | 104.28 ± 0.02 | 104.61 ± 0.34 | 66.35 ± 0.33 |
| 1000 | 1000 | 272.5 ± 3.3 | 17.110 ± 0.043 | 9.953 ± 0.033 | 9.956 ± 0.034 | 11.845 ± 0.017 | 104.44 ± 0.24 | 104.60 ± 0.28 | 66.51 ± 0.26 |

A run that is still changing shows a drift. These are successive tenths of each measured stretch, as the enthalpy in meV per atom and V in Å³ per atom.

| Tenth | 300 K | 475 K | 650 K | 825 K | 1000 K |
| --- | --- | --- | --- | --- | --- |
| 1 | 78.7, 16.236 | 129.0, 16.411 | 170.6, 16.655 | 216.8, 16.762 | 279.3, 17.235 |
| 2 | 78.6, 16.182 | 128.0, 16.505 | 174.4, 16.512 | 219.8, 16.788 | 281.7, 17.214 |
| 3 | 76.3, 16.243 | 128.5, 16.467 | 173.0, 16.641 | 219.8, 16.908 | 260.2, 16.953 |
| 4 | 78.0, 16.266 | 126.6, 16.348 | 169.2, 16.641 | 213.4, 16.890 | 266.3, 17.059 |
| 5 | 80.2, 16.248 | 125.1, 16.395 | 174.0, 16.609 | 222.8, 16.926 | 265.7, 16.994 |
| 6 | 82.4, 16.184 | 127.2, 16.337 | 179.1, 16.626 | 224.1, 16.885 | 268.1, 17.034 |
| 7 | 82.0, 16.199 | 126.5, 16.314 | 177.0, 16.693 | 218.3, 16.929 | 268.6, 17.066 |
| 8 | 79.6, 16.194 | 123.8, 16.396 | 171.6, 16.627 | 220.1, 16.821 | 279.0, 17.250 |
| 9 | 77.2, 16.228 | 126.4, 16.345 | 174.8, 16.748 | 222.0, 16.772 | 281.0, 17.174 |
| 10 | 77.8, 16.182 | 127.2, 16.422 | 177.2, 16.723 | 223.0, 16.998 | 275.5, 17.116 |

Straight lines were put through the runs at 300, 475, 650, 825 and 1000 K. They take the two coldest runs, and further ones for as long as the framework stands, no element diffuses and the relaxed frame stays within 3 meV per atom of the coldest's (below). A line's slope is Σ (T − T̄) y / Σ (T − T̄)², where T is the temperature found and Σ (T − T̄)² = 299451 K². With y = ln V, the volume's expansion is 23.485/299451 = 78 ± 3 × 10⁻⁶/K. The same for a, b and c gives -17 ± 9, -17 ± 7 and 67 ± 11 × 10⁻⁶/K. With y the enthalpy in meV, the heat capacity is 83100/299451 = 0.2775 meV/K per atom, or 3.22 ± 0.05 k. The errors are from the blocks' errors, or from the points' scatter about the line where that is larger. These are means over that range with classical nuclei, and a classical harmonic crystal has exactly 3 k.

### Whether it survives

The last frame of each run was relaxed at 0 K, cell and all. A crystal that only vibrated returns to its starting energy, one that gathered defects ends above it, and an end below it is a lower structure or distortion that this box can hold. The framework counts as standing if the order's mean over the atoms is over 0.2 and some element's is over 0.3.

| T (K) | O order | K order | V order | Rb order | Ag order | Mean order | Relaxed energy (meV/atom) | Relaxed V (Å³/atom) | Atoms off their sites |
| --- | --- | --- | --- | --- | --- | --- | --- | --- | --- |
| 300 | 0.91 | 0.96 | 0.96 | 0.95 | 0.95 | 0.93 | 0.0 | 15.933 | 0 |
| 475 | 0.87 | 0.94 | 0.94 | 0.93 | 0.92 | 0.89 | 0.0 | 15.933 | 0 |
| 650 | 0.80 | 0.90 | 0.91 | 0.89 | 0.87 | 0.84 | 0.0 | 15.933 | 0 |
| 825 | 0.72 | 0.87 | 0.87 | 0.86 | 0.81 | 0.78 | 0.0 | 15.933 | 0 |
| 1000 | 0.67 | 0.84 | 0.84 | 0.83 | 0.75 | 0.73 | 0.0 | 15.933 | 0 |

The framework stood for 50 ps at 300, 475, 650, 825 and 1000 K. Relaxed at 0 K, the last frame from 300, 475, 650, 825 and 1000 K returned to the starting structure. No element's own diffusion was resolved while the framework stood.

### Thermal motion

The atoms' paths were followed over the last 40 ps of each run.

The mean squared displacement of O, in Å²:

| Time (ps) | 300 K | 475 K | 650 K | 825 K | 1000 K |
| --- | --- | --- | --- | --- | --- |
| 0.05 | 0.054 | 0.086 | 0.120 | 0.150 | 0.186 |
| 0.10 | 0.098 | 0.158 | 0.224 | 0.286 | 0.352 |
| 0.15 | 0.129 | 0.210 | 0.303 | 0.395 | 0.494 |
| 0.25 | 0.161 | 0.263 | 0.383 | 0.515 | 0.651 |
| 0.45 | 0.152 | 0.251 | 0.371 | 0.515 | 0.661 |
| 0.75 | 0.128 | 0.214 | 0.328 | 0.476 | 0.628 |
| 1.35 | 0.134 | 0.226 | 0.331 | 0.453 | 0.588 |
| 2.30 | 0.126 | 0.219 | 0.325 | 0.460 | 0.597 |
| 4.00 | 0.136 | 0.226 | 0.331 | 0.470 | 0.612 |
| 6.00 | 0.133 | 0.220 | 0.328 | 0.473 | 0.603 |
| 8.00 | 0.129 | 0.220 | 0.325 | 0.473 | 0.610 |
| 10.00 | 0.131 | 0.216 | 0.334 | 0.464 | 0.596 |
| 12.00 | 0.132 | 0.222 | 0.339 | 0.463 | 0.609 |
| 14.00 | 0.130 | 0.215 | 0.318 | 0.462 | 0.599 |
| 16.00 | 0.127 | 0.217 | 0.355 | 0.468 | 0.574 |

The mean squared displacement of K, in Å²:

| Time (ps) | 300 K | 475 K | 650 K | 825 K | 1000 K |
| --- | --- | --- | --- | --- | --- |
| 0.05 | 0.041 | 0.064 | 0.093 | 0.117 | 0.143 |
| 0.10 | 0.110 | 0.175 | 0.260 | 0.332 | 0.410 |
| 0.15 | 0.141 | 0.231 | 0.357 | 0.468 | 0.586 |
| 0.25 | 0.140 | 0.235 | 0.370 | 0.496 | 0.632 |
| 0.45 | 0.154 | 0.260 | 0.395 | 0.527 | 0.665 |
| 0.75 | 0.122 | 0.211 | 0.350 | 0.494 | 0.642 |
| 1.35 | 0.127 | 0.220 | 0.350 | 0.461 | 0.594 |
| 2.30 | 0.118 | 0.212 | 0.337 | 0.477 | 0.609 |
| 4.00 | 0.128 | 0.220 | 0.350 | 0.485 | 0.633 |
| 6.00 | 0.130 | 0.210 | 0.348 | 0.500 | 0.603 |
| 8.00 | 0.122 | 0.223 | 0.348 | 0.481 | 0.617 |
| 10.00 | 0.126 | 0.213 | 0.368 | 0.495 | 0.632 |
| 12.00 | 0.129 | 0.218 | 0.351 | 0.472 | 0.598 |
| 14.00 | 0.125 | 0.207 | 0.343 | 0.486 | 0.614 |
| 16.00 | 0.122 | 0.222 | 0.366 | 0.435 | 0.665 |

The mean squared displacement of V, in Å²:

| Time (ps) | 300 K | 475 K | 650 K | 825 K | 1000 K |
| --- | --- | --- | --- | --- | --- |
| 0.05 | 0.018 | 0.028 | 0.038 | 0.049 | 0.060 |
| 0.10 | 0.041 | 0.065 | 0.090 | 0.115 | 0.142 |
| 0.15 | 0.061 | 0.098 | 0.137 | 0.179 | 0.221 |
| 0.25 | 0.086 | 0.139 | 0.199 | 0.269 | 0.337 |
| 0.45 | 0.082 | 0.135 | 0.202 | 0.286 | 0.367 |
| 0.75 | 0.067 | 0.110 | 0.172 | 0.255 | 0.337 |
| 1.35 | 0.069 | 0.117 | 0.169 | 0.234 | 0.304 |
| 2.30 | 0.063 | 0.111 | 0.164 | 0.239 | 0.310 |
| 4.00 | 0.071 | 0.115 | 0.170 | 0.248 | 0.322 |
| 6.00 | 0.068 | 0.113 | 0.169 | 0.248 | 0.311 |
| 8.00 | 0.066 | 0.111 | 0.162 | 0.251 | 0.321 |
| 10.00 | 0.067 | 0.111 | 0.173 | 0.239 | 0.313 |
| 12.00 | 0.069 | 0.114 | 0.177 | 0.246 | 0.320 |
| 14.00 | 0.067 | 0.111 | 0.168 | 0.239 | 0.312 |
| 16.00 | 0.064 | 0.110 | 0.185 | 0.248 | 0.293 |

The mean squared displacement of Rb, in Å²:

| Time (ps) | 300 K | 475 K | 650 K | 825 K | 1000 K |
| --- | --- | --- | --- | --- | --- |
| 0.05 | 0.021 | 0.033 | 0.045 | 0.058 | 0.072 |
| 0.10 | 0.070 | 0.112 | 0.152 | 0.197 | 0.242 |
| 0.15 | 0.121 | 0.194 | 0.266 | 0.345 | 0.426 |
| 0.25 | 0.167 | 0.273 | 0.378 | 0.494 | 0.615 |
| 0.45 | 0.162 | 0.252 | 0.338 | 0.422 | 0.544 |
| 0.75 | 0.119 | 0.190 | 0.282 | 0.402 | 0.534 |
| 1.35 | 0.136 | 0.223 | 0.303 | 0.389 | 0.491 |
| 2.30 | 0.120 | 0.207 | 0.290 | 0.387 | 0.495 |
| 4.00 | 0.137 | 0.214 | 0.286 | 0.397 | 0.516 |
| 6.00 | 0.131 | 0.201 | 0.288 | 0.407 | 0.498 |
| 8.00 | 0.125 | 0.201 | 0.281 | 0.412 | 0.524 |
| 10.00 | 0.127 | 0.207 | 0.295 | 0.395 | 0.492 |
| 12.00 | 0.129 | 0.209 | 0.294 | 0.405 | 0.501 |
| 14.00 | 0.130 | 0.204 | 0.294 | 0.377 | 0.511 |
| 16.00 | 0.119 | 0.202 | 0.292 | 0.426 | 0.516 |

The mean squared displacement of Ag, in Å²:

| Time (ps) | 300 K | 475 K | 650 K | 825 K | 1000 K |
| --- | --- | --- | --- | --- | --- |
| 0.05 | 0.017 | 0.027 | 0.037 | 0.046 | 0.057 |
| 0.10 | 0.057 | 0.093 | 0.132 | 0.163 | 0.202 |
| 0.15 | 0.107 | 0.175 | 0.252 | 0.316 | 0.393 |
| 0.25 | 0.186 | 0.314 | 0.474 | 0.618 | 0.782 |
| 0.45 | 0.190 | 0.344 | 0.598 | 0.902 | 1.187 |
| 0.75 | 0.129 | 0.229 | 0.413 | 0.734 | 1.027 |
| 1.35 | 0.146 | 0.264 | 0.442 | 0.639 | 0.869 |
| 2.30 | 0.130 | 0.244 | 0.431 | 0.666 | 0.915 |
| 4.00 | 0.145 | 0.255 | 0.411 | 0.668 | 0.913 |
| 6.00 | 0.139 | 0.255 | 0.421 | 0.668 | 0.890 |
| 8.00 | 0.139 | 0.249 | 0.428 | 0.677 | 0.903 |
| 10.00 | 0.136 | 0.256 | 0.453 | 0.657 | 0.941 |
| 12.00 | 0.145 | 0.259 | 0.445 | 0.648 | 0.900 |
| 14.00 | 0.151 | 0.247 | 0.443 | 0.696 | 0.911 |
| 16.00 | 0.130 | 0.262 | 0.403 | 0.704 | 0.899 |

U is the variance of an atom's position along one direction, for the atoms that kept to one site, with their mean position over each picosecond within 1 Å of it, and B = 8π²U is the thermal factor that diffraction would measure. Their errors are from the scatter among copies of one site, and from how far the run was off its temperature, and are doubled, since the copies don't move independently. The counts and the furthest move compare an atom's mean position in the last picosecond with that in the first, so they leave out vibration and fast turning. D is a sixth of the slope of the mean squared displacement, between a tenth and four tenths of the run. It is resolved if it's over three times its error, from resampling the atoms, and ten atoms went beyond 2 Å, or if it's over twice its error and five went beyond 6 Å. The element then diffuses if two went beyond 6 Å, and otherwise D is an upper limit. Short of that, it changes place if any atom went beyond 2 Å, and strays if over a quarter of its atoms didn't keep to one site. Otherwise it vibrates, off its site if half its atoms ended over 0.5 Å from any.

| T (K) | Element | Atoms | Kept one site | Median from a site (Å) | U (Å²) | B (Å²) | Over 2 Å | Over 6 Å | Furthest (Å) | D (cm²/s) | Verdict |
| --- | --- | --- | --- | --- | --- | --- | --- | --- | --- | --- | --- |
| 300 | O | 288 | 288 | 0.06 | 0.0219 ± 0.0002 | 1.73 ± 0.02 | 0 | 0 | 0.2 | not resolved | vibrates |
| 300 | K | 32 | 32 | 0.05 | 0.0211 ± 0.0004 | 1.67 ± 0.03 | 0 | 0 | 0.2 | not resolved | vibrates |
| 300 | V | 96 | 96 | 0.04 | 0.0113 ± 0.0001 | 0.89 ± 0.01 | 0 | 0 | 0.1 | not resolved | vibrates |
| 300 | Rb | 32 | 32 | 0.06 | 0.0213 ± 0.0006 | 1.69 ± 0.05 | 0 | 0 | 0.2 | not resolved | vibrates |
| 300 | Ag | 32 | 32 | 0.06 | 0.0233 ± 0.0007 | 1.84 ± 0.06 | 0 | 0 | 0.2 | not resolved | vibrates |
| 475 | O | 288 | 288 | 0.09 | 0.0364 ± 0.0007 | 2.87 ± 0.06 | 0 | 0 | 0.3 | not resolved | vibrates |
| 475 | K | 32 | 32 | 0.05 | 0.0359 ± 0.0009 | 2.83 ± 0.07 | 0 | 0 | 0.2 | not resolved | vibrates |
| 475 | V | 96 | 96 | 0.06 | 0.0186 ± 0.0004 | 1.47 ± 0.03 | 0 | 0 | 0.1 | not resolved | vibrates |
| 475 | Rb | 32 | 32 | 0.06 | 0.0344 ± 0.0009 | 2.71 ± 0.07 | 0 | 0 | 0.2 | not resolved | vibrates |
| 475 | Ag | 32 | 32 | 0.07 | 0.0415 ± 0.0016 | 3.28 ± 0.13 | 0 | 0 | 0.2 | not resolved | vibrates |
| 650 | O | 288 | 288 | 0.13 | 0.0546 ± 0.0003 | 4.31 ± 0.03 | 0 | 0 | 0.5 | not resolved | vibrates |
| 650 | K | 32 | 32 | 0.10 | 0.0576 ± 0.0011 | 4.55 ± 0.09 | 0 | 0 | 0.4 | not resolved | vibrates |
| 650 | V | 96 | 96 | 0.08 | 0.0280 ± 0.0003 | 2.21 ± 0.03 | 0 | 0 | 0.3 | not resolved | vibrates |
| 650 | Rb | 32 | 32 | 0.08 | 0.0486 ± 0.0010 | 3.84 ± 0.08 | 0 | 0 | 0.2 | not resolved | vibrates |
| 650 | Ag | 32 | 32 | 0.11 | 0.0705 ± 0.0021 | 5.56 ± 0.17 | 0 | 0 | 0.4 | not resolved | vibrates |
| 825 | O | 288 | 288 | 0.21 | 0.0767 ± 0.0026 | 6.06 ± 0.20 | 0 | 0 | 0.6 | not resolved | vibrates |
| 825 | K | 32 | 32 | 0.17 | 0.0793 ± 0.0031 | 6.26 ± 0.25 | 0 | 0 | 0.5 | not resolved | vibrates |
| 825 | V | 96 | 96 | 0.14 | 0.0402 ± 0.0014 | 3.18 ± 0.11 | 0 | 0 | 0.4 | not resolved | vibrates |
| 825 | Rb | 32 | 32 | 0.14 | 0.0649 ± 0.0026 | 5.13 ± 0.20 | 0 | 0 | 0.4 | not resolved | vibrates |
| 825 | Ag | 32 | 32 | 0.24 | 0.1112 ± 0.0058 | 8.78 ± 0.46 | 0 | 0 | 0.7 | not resolved | vibrates |
| 1000 | O | 288 | 288 | 0.23 | 0.1003 ± 0.0007 | 7.92 ± 0.06 | 0 | 0 | 0.6 | not resolved | vibrates |
| 1000 | K | 32 | 32 | 0.16 | 0.1021 ± 0.0019 | 8.07 ± 0.15 | 0 | 0 | 0.6 | not resolved | vibrates |
| 1000 | V | 96 | 96 | 0.16 | 0.0526 ± 0.0006 | 4.15 ± 0.05 | 0 | 0 | 0.4 | not resolved | vibrates |
| 1000 | Rb | 32 | 32 | 0.16 | 0.0842 ± 0.0018 | 6.65 ± 0.14 | 0 | 0 | 0.5 | not resolved | vibrates |
| 1000 | Ag | 32 | 30 | 0.23 | 0.1521 ± 0.0050 | 12.01 ± 0.39 | 0 | 0 | 1.3 | not resolved | vibrates |

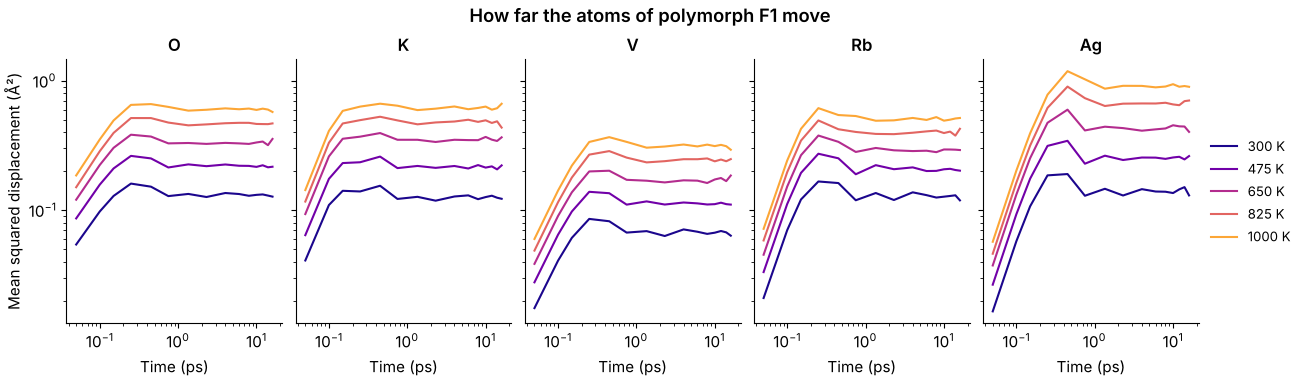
Each element's mean squared displacement against time in polymorph F1, with no defects put in. A level line is bounded motion, such as vibration or a group's turning, and one that keeps rising is hopping, diffusion or the sliding of layers or chains.

### Radial distributions

g(r) is the density of one element's atoms at a distance r from another's, over their mean density. It was gathered in the mean cell in steps of 0.05 Å, and is printed in steps of 0.1 Å from the first that isn't empty.

At 300 K:

| r (Å) | O–O | O–K | O–V | O–Rb | O–Ag | K–K | K–V | K–Rb | K–Ag | V–V | V–Rb | V–Ag | Rb–Rb | Rb–Ag | Ag–Ag |
| --- | --- | --- | --- | --- | --- | --- | --- | --- | --- | --- | --- | --- | --- | --- | --- |
| 1.55 | 0 | 0 | 0.59 | 0 | 0 | 0 | 0 | 0 | 0 | 0 | 0 | 0 | 0 | 0 | 0 |
| 1.65 | 0 | 0 | 14.68 | 0 | 0 | 0 | 0 | 0 | 0 | 0 | 0 | 0 | 0 | 0 | 0 |
| 1.75 | 0 | 0 | 5.87 | 0 | 0 | 0 | 0 | 0 | 0 | 0 | 0 | 0 | 0 | 0 | 0 |
| 1.85 | 0 | 0 | 7.61 | 0 | 0 | 0 | 0 | 0 | 0 | 0 | 0 | 0 | 0 | 0 | 0 |
| 1.95 | 0 | 0 | 0.21 | 0 | 0 | 0 | 0 | 0 | 0 | 0 | 0 | 0 | 0 | 0 | 0 |
| 2.05 | 0 | 0 | 0 | 0 | 0.02 | 0 | 0 | 0 | 0 | 0 | 0 | 0 | 0 | 0 | 0 |
| 2.15 | 0 | 0 | 0 | 0 | 0.49 | 0 | 0 | 0 | 0 | 0 | 0 | 0 | 0 | 0 | 0 |
| 2.25 | 0 | 0 | 0 | 0 | 2.43 | 0 | 0 | 0 | 0 | 0 | 0 | 0 | 0 | 0 | 0 |
| 2.35 | 0 | 0.03 | 0 | 0 | 4.77 | 0 | 0 | 0 | 0 | 0 | 0 | 0 | 0 | 0 | 0 |
| 2.45 | 0 | 0.48 | 0 | 0 | 4.71 | 0 | 0 | 0 | 0 | 0 | 0 | 0 | 0 | 0 | 0 |
| 2.55 | 0.10 | 2.42 | 0 | 0.05 | 3.58 | 0 | 0 | 0 | 0 | 0 | 0 | 0 | 0 | 0 | 0 |
| 2.65 | 1.25 | 4.34 | 0 | 0.50 | 2.23 | 0 | 0 | 0 | 0 | 0 | 0 | 0 | 0 | 0 | 0 |
| 2.75 | 3.36 | 4.27 | 0 | 2.01 | 1.32 | 0 | 0 | 0 | 0 | 0 | 0 | 0 | 0 | 0 | 0 |
| 2.85 | 4.11 | 3.13 | 0 | 3.79 | 0.72 | 0 | 0 | 0 | 0 | 0 | 0 | 0 | 0 | 0 | 0.03 |
| 2.95 | 2.15 | 2.07 | 0 | 4.68 | 0.32 | 0 | 0 | 0 | 0 | 0 | 0 | 0 | 0 | 0 | 0.19 |
| 3.05 | 0.83 | 1.32 | 0.01 | 3.85 | 0.16 | 0 | 0 | 0 | 0 | 0 | 0 | 0 | 0 | 0.01 | 0.75 |
| 3.15 | 0.75 | 0.74 | 0.04 | 2.69 | 0.09 | 0 | 0 | 0.01 | 0.12 | 0.06 | 0 | 0.01 | 0 | 0.12 | 1.21 |
| 3.25 | 0.96 | 0.43 | 0.09 | 1.68 | 0.13 | 0 | 0.05 | 0.18 | 0.43 | 1.22 | 0.01 | 0.08 | 0 | 0.51 | 2.44 |
| 3.35 | 1.14 | 0.33 | 0.21 | 1.14 | 0.17 | 0 | 0.51 | 0.58 | 1.43 | 4.95 | 0.05 | 0.48 | 0 | 1.50 | 2.84 |
| 3.45 | 1.21 | 0.38 | 0.35 | 0.94 | 0.29 | 0 | 1.84 | 1.67 | 3.06 | 4.21 | 0.81 | 1.60 | 0 | 2.96 | 3.35 |
| 3.55 | 1.21 | 0.53 | 0.65 | 0.91 | 0.45 | 0 | 3.89 | 2.95 | 5.54 | 0.77 | 2.98 | 3.22 | 0 | 3.60 | 2.65 |
| 3.65 | 1.13 | 0.71 | 1.03 | 0.88 | 0.67 | 0 | 5.04 | 3.43 | 6.24 | 0.02 | 6.10 | 4.76 | 0 | 3.15 | 1.67 |
| 3.75 | 1.03 | 0.84 | 1.33 | 0.79 | 0.91 | 0.02 | 5.09 | 2.96 | 5.15 | 0 | 7.27 | 4.84 | 0 | 1.98 | 0.79 |
| 3.85 | 0.91 | 0.87 | 1.39 | 0.63 | 0.91 | 0.13 | 4.19 | 1.68 | 3.85 | 0.02 | 6.14 | 4.88 | 0 | 0.93 | 0.36 |
| 3.95 | 0.80 | 0.87 | 1.27 | 0.50 | 0.90 | 0.70 | 2.85 | 0.69 | 1.67 | 0.10 | 4.59 | 3.65 | 0 | 0.32 | 0.14 |
| 4.05 | 0.72 | 0.70 | 1.23 | 0.33 | 0.74 | 1.30 | 2.01 | 0.22 | 0.80 | 0.31 | 3.36 | 2.19 | 0 | 0.40 | 0.03 |
| 4.15 | 0.71 | 0.53 | 1.36 | 0.18 | 0.70 | 2.61 | 1.85 | 0.07 | 0.35 | 0.59 | 2.16 | 1.08 | 0 | 1.09 | 0 |
| 4.25 | 0.64 | 0.52 | 1.68 | 0.13 | 0.87 | 2.97 | 1.86 | 0.01 | 0.07 | 0.78 | 1.02 | 0.59 | 0 | 2.00 | 0 |
| 4.35 | 0.57 | 0.64 | 1.90 | 0.08 | 1.08 | 1.88 | 1.34 | 0.03 | 0 | 0.81 | 0.40 | 0.54 | 0 | 2.54 | 0 |
| 4.45 | 0.57 | 0.84 | 2.04 | 0.14 | 1.28 | 0.97 | 0.90 | 0.09 | 0 | 1.05 | 0.15 | 0.66 | 0 | 1.95 | 0 |
| 4.55 | 0.62 | 1.07 | 1.91 | 0.37 | 1.31 | 0.25 | 0.66 | 0.24 | 0 | 1.27 | 0.04 | 0.78 | 0.06 | 1.34 | 0 |
| 4.65 | 0.72 | 1.40 | 1.28 | 0.92 | 1.38 | 0.05 | 0.59 | 0.79 | 0 | 1.18 | 0.01 | 0.76 | 0.23 | 0.65 | 0 |
| 4.75 | 0.82 | 1.69 | 0.79 | 1.65 | 1.51 | 0 | 0.47 | 1.30 | 0.01 | 1.02 | 0 | 0.66 | 0.64 | 0.19 | 0 |
| 4.85 | 0.89 | 1.74 | 0.68 | 2.29 | 1.75 | 0 | 0.33 | 1.71 | 0.01 | 0.98 | 0 | 0.70 | 1.09 | 0.13 | 0 |
| 4.95 | 0.96 | 1.70 | 0.69 | 2.52 | 1.93 | 0 | 0.17 | 1.75 | 0.03 | 0.95 | 0 | 0.61 | 1.44 | 0.15 | 0 |
| 5.05 | 1.05 | 1.54 | 0.74 | 2.28 | 1.83 | 0 | 0.11 | 1.73 | 0.13 | 0.97 | 0 | 0.43 | 1.75 | 0.38 | 0 |
| 5.15 | 1.07 | 1.66 | 0.72 | 1.84 | 1.52 | 0 | 0.10 | 1.19 | 0.25 | 0.90 | 0.01 | 0.23 | 1.39 | 0.65 | 0 |
| 5.25 | 1.04 | 1.65 | 0.65 | 1.44 | 1.15 | 0.04 | 0.14 | 0.93 | 0.62 | 0.83 | 0.06 | 0.11 | 1.04 | 0.93 | 0.01 |
| 5.35 | 1.03 | 1.36 | 0.62 | 1.10 | 0.86 | 0.08 | 0.36 | 1.13 | 1.19 | 1.03 | 0.14 | 0.04 | 1.02 | 1.11 | 0.02 |
| 5.45 | 1.12 | 1.01 | 0.66 | 0.81 | 0.74 | 0.28 | 0.52 | 1.43 | 1.61 | 1.14 | 0.39 | 0.02 | 1.55 | 1.15 | 0.05 |
| 5.55 | 1.27 | 0.71 | 0.71 | 0.63 | 0.65 | 0.45 | 0.52 | 1.48 | 2.05 | 1.16 | 0.75 | 0.01 | 2.14 | 0.88 | 0.13 |
| 5.65 | 1.40 | 0.57 | 0.77 | 0.54 | 0.61 | 0.81 | 0.32 | 1.49 | 2.21 | 1.50 | 0.92 | 0.04 | 2.78 | 0.64 | 0.26 |
| 5.75 | 1.49 | 0.54 | 0.78 | 0.55 | 0.60 | 1.01 | 0.15 | 1.47 | 1.66 | 1.76 | 0.88 | 0.16 | 2.88 | 0.48 | 0.48 |
| 5.85 | 1.40 | 0.53 | 0.81 | 0.57 | 0.58 | 1.07 | 0.10 | 1.24 | 1.27 | 1.54 | 0.58 | 0.33 | 2.71 | 0.31 | 0.79 |
| 5.95 | 1.26 | 0.49 | 0.94 | 0.59 | 0.59 | 1.07 | 0.25 | 0.99 | 0.76 | 1.12 | 0.44 | 0.76 | 2.08 | 0.53 | 1.01 |

At 475 K:

| r (Å) | O–O | O–K | O–V | O–Rb | O–Ag | K–K | K–V | K–Rb | K–Ag | V–V | V–Rb | V–Ag | Rb–Rb | Rb–Ag | Ag–Ag |
| --- | --- | --- | --- | --- | --- | --- | --- | --- | --- | --- | --- | --- | --- | --- | --- |
| 1.55 | 0 | 0 | 1.11 | 0 | 0 | 0 | 0 | 0 | 0 | 0 | 0 | 0 | 0 | 0 | 0 |
| 1.65 | 0 | 0 | 13.75 | 0 | 0 | 0 | 0 | 0 | 0 | 0 | 0 | 0 | 0 | 0 | 0 |
| 1.75 | 0 | 0 | 6.56 | 0 | 0 | 0 | 0 | 0 | 0 | 0 | 0 | 0 | 0 | 0 | 0 |
| 1.85 | 0 | 0 | 7.24 | 0 | 0 | 0 | 0 | 0 | 0 | 0 | 0 | 0 | 0 | 0 | 0 |
| 1.95 | 0 | 0 | 0.54 | 0 | 0 | 0 | 0 | 0 | 0 | 0 | 0 | 0 | 0 | 0 | 0 |
| 2.05 | 0 | 0 | 0 | 0 | 0.08 | 0 | 0 | 0 | 0 | 0 | 0 | 0 | 0 | 0 | 0 |
| 2.15 | 0 | 0 | 0 | 0 | 0.84 | 0 | 0 | 0 | 0 | 0 | 0 | 0 | 0 | 0 | 0 |
| 2.25 | 0 | 0 | 0 | 0 | 2.74 | 0 | 0 | 0 | 0 | 0 | 0 | 0 | 0 | 0 | 0 |
| 2.35 | 0 | 0.09 | 0 | 0 | 4.05 | 0 | 0 | 0 | 0 | 0 | 0 | 0 | 0 | 0 | 0 |
| 2.45 | 0.01 | 0.88 | 0 | 0.02 | 3.92 | 0 | 0 | 0 | 0 | 0 | 0 | 0 | 0 | 0 | 0 |
| 2.55 | 0.24 | 2.49 | 0 | 0.18 | 3.25 | 0 | 0 | 0 | 0 | 0 | 0 | 0 | 0 | 0 | 0 |
| 2.65 | 1.48 | 3.48 | 0 | 0.86 | 2.22 | 0 | 0 | 0 | 0 | 0 | 0 | 0 | 0 | 0 | 0 |
| 2.75 | 3.31 | 3.73 | 0 | 2.33 | 1.44 | 0 | 0 | 0 | 0 | 0 | 0 | 0 | 0 | 0 | 0.03 |
| 2.85 | 3.64 | 3.13 | 0 | 3.39 | 0.84 | 0 | 0 | 0 | 0 | 0 | 0 | 0 | 0 | 0 | 0.12 |
| 2.95 | 2.29 | 2.13 | 0.01 | 3.85 | 0.64 | 0 | 0 | 0 | 0.03 | 0 | 0 | 0 | 0 | 0.01 | 0.53 |
| 3.05 | 1.09 | 1.42 | 0.03 | 3.56 | 0.38 | 0 | 0 | 0.01 | 0.18 | 0.01 | 0 | 0 | 0 | 0.12 | 1.23 |
| 3.15 | 0.82 | 0.99 | 0.05 | 2.59 | 0.28 | 0 | 0.02 | 0.10 | 0.43 | 0.20 | 0 | 0.05 | 0 | 0.43 | 1.53 |
| 3.25 | 0.90 | 0.70 | 0.12 | 2.02 | 0.28 | 0 | 0.21 | 0.43 | 0.98 | 1.53 | 0.01 | 0.26 | 0 | 0.83 | 2.25 |
| 3.35 | 1.03 | 0.57 | 0.23 | 1.49 | 0.29 | 0 | 0.79 | 0.99 | 2.08 | 4.25 | 0.27 | 0.79 | 0 | 1.69 | 2.11 |
| 3.45 | 1.07 | 0.57 | 0.38 | 1.15 | 0.36 | 0 | 2.02 | 1.76 | 3.10 | 3.92 | 1.12 | 1.81 | 0 | 2.66 | 2.26 |
| 3.55 | 1.07 | 0.56 | 0.65 | 0.95 | 0.47 | 0.02 | 3.63 | 2.60 | 4.47 | 1.29 | 3.17 | 3.07 | 0 | 2.80 | 2.27 |
| 3.65 | 1.03 | 0.67 | 0.96 | 0.78 | 0.61 | 0.04 | 4.40 | 2.91 | 4.77 | 0.13 | 5.48 | 4.07 | 0 | 2.51 | 1.63 |
| 3.75 | 0.99 | 0.76 | 1.21 | 0.66 | 0.81 | 0.07 | 4.40 | 2.37 | 4.43 | 0.01 | 6.57 | 4.25 | 0 | 1.86 | 1.17 |
| 3.85 | 0.90 | 0.77 | 1.28 | 0.60 | 0.82 | 0.30 | 4.01 | 1.57 | 3.46 | 0.04 | 5.82 | 4.41 | 0 | 1.10 | 0.70 |
| 3.95 | 0.85 | 0.71 | 1.25 | 0.44 | 0.86 | 0.80 | 3.21 | 1.05 | 2.36 | 0.15 | 4.68 | 3.61 | 0 | 0.82 | 0.44 |
| 4.05 | 0.76 | 0.69 | 1.22 | 0.34 | 0.82 | 1.15 | 2.51 | 0.53 | 1.25 | 0.27 | 3.14 | 2.51 | 0 | 0.87 | 0.15 |
| 4.15 | 0.71 | 0.65 | 1.39 | 0.26 | 0.84 | 1.74 | 1.95 | 0.19 | 0.75 | 0.45 | 2.30 | 1.50 | 0 | 0.96 | 0.07 |
| 4.25 | 0.67 | 0.63 | 1.63 | 0.19 | 0.89 | 2.33 | 1.68 | 0.07 | 0.37 | 0.67 | 1.40 | 1.03 | 0 | 1.51 | 0.03 |
| 4.35 | 0.64 | 0.71 | 1.88 | 0.20 | 1.02 | 1.92 | 1.43 | 0.06 | 0.14 | 0.83 | 0.70 | 0.82 | 0 | 1.89 | 0.04 |
| 4.45 | 0.65 | 0.86 | 2.06 | 0.26 | 1.13 | 1.41 | 1.11 | 0.15 | 0.08 | 1.03 | 0.33 | 0.67 | 0.01 | 1.66 | 0 |
| 4.55 | 0.66 | 1.06 | 1.85 | 0.56 | 1.24 | 0.71 | 0.77 | 0.40 | 0.01 | 1.21 | 0.14 | 0.74 | 0.11 | 1.70 | 0 |
| 4.65 | 0.74 | 1.28 | 1.33 | 0.98 | 1.35 | 0.26 | 0.58 | 0.68 | 0.02 | 1.18 | 0.05 | 0.73 | 0.26 | 1.08 | 0 |
| 4.75 | 0.84 | 1.46 | 0.93 | 1.46 | 1.50 | 0.08 | 0.46 | 1.23 | 0.03 | 1.09 | 0.02 | 0.68 | 0.43 | 0.54 | 0 |
| 4.85 | 0.92 | 1.55 | 0.72 | 2.02 | 1.73 | 0.01 | 0.34 | 1.48 | 0.06 | 0.95 | 0.01 | 0.60 | 0.98 | 0.33 | 0 |
| 4.95 | 1.00 | 1.66 | 0.67 | 2.25 | 1.82 | 0 | 0.22 | 1.78 | 0.16 | 0.94 | 0.01 | 0.50 | 1.28 | 0.40 | 0 |
| 5.05 | 1.06 | 1.69 | 0.67 | 2.15 | 1.65 | 0.01 | 0.14 | 1.49 | 0.36 | 0.92 | 0.01 | 0.38 | 1.46 | 0.51 | 0.03 |
| 5.15 | 1.05 | 1.65 | 0.68 | 1.85 | 1.44 | 0.05 | 0.16 | 1.42 | 0.59 | 0.93 | 0.03 | 0.24 | 1.65 | 0.62 | 0.01 |
| 5.25 | 1.03 | 1.59 | 0.67 | 1.49 | 1.23 | 0.09 | 0.21 | 1.26 | 0.75 | 0.92 | 0.09 | 0.19 | 1.31 | 0.73 | 0.01 |
| 5.35 | 1.05 | 1.38 | 0.66 | 1.18 | 1.00 | 0.21 | 0.29 | 1.28 | 1.28 | 0.96 | 0.18 | 0.10 | 1.60 | 0.87 | 0.12 |
| 5.45 | 1.13 | 1.03 | 0.68 | 0.96 | 0.83 | 0.30 | 0.42 | 1.35 | 1.30 | 1.04 | 0.34 | 0.06 | 1.65 | 0.88 | 0.13 |
| 5.55 | 1.24 | 0.82 | 0.72 | 0.71 | 0.70 | 0.51 | 0.35 | 1.21 | 1.68 | 1.32 | 0.55 | 0.05 | 2.36 | 0.85 | 0.29 |
| 5.65 | 1.35 | 0.67 | 0.78 | 0.59 | 0.64 | 0.68 | 0.38 | 1.42 | 1.53 | 1.53 | 0.74 | 0.09 | 2.24 | 0.72 | 0.38 |
| 5.75 | 1.40 | 0.55 | 0.83 | 0.56 | 0.61 | 0.78 | 0.23 | 1.34 | 1.52 | 1.67 | 0.81 | 0.19 | 2.17 | 0.41 | 0.48 |
| 5.85 | 1.34 | 0.55 | 0.89 | 0.55 | 0.63 | 0.87 | 0.26 | 1.20 | 1.18 | 1.54 | 0.69 | 0.38 | 2.52 | 0.51 | 0.66 |
| 5.95 | 1.24 | 0.53 | 0.98 | 0.55 | 0.67 | 0.97 | 0.41 | 0.98 | 0.82 | 1.20 | 0.65 | 0.78 | 2.20 | 0.58 | 0.84 |

At 650 K:

| r (Å) | O–O | O–K | O–V | O–Rb | O–Ag | K–K | K–V | K–Rb | K–Ag | V–V | V–Rb | V–Ag | Rb–Rb | Rb–Ag | Ag–Ag |
| --- | --- | --- | --- | --- | --- | --- | --- | --- | --- | --- | --- | --- | --- | --- | --- |
| 1.55 | 0 | 0 | 1.70 | 0 | 0 | 0 | 0 | 0 | 0 | 0 | 0 | 0 | 0 | 0 | 0 |
| 1.65 | 0 | 0 | 12.85 | 0 | 0 | 0 | 0 | 0 | 0 | 0 | 0 | 0 | 0 | 0 | 0 |
| 1.75 | 0 | 0 | 7.15 | 0 | 0 | 0 | 0 | 0 | 0 | 0 | 0 | 0 | 0 | 0 | 0 |
| 1.85 | 0 | 0 | 6.94 | 0 | 0 | 0 | 0 | 0 | 0 | 0 | 0 | 0 | 0 | 0 | 0 |
| 1.95 | 0 | 0 | 0.92 | 0 | 0.01 | 0 | 0 | 0 | 0 | 0 | 0 | 0 | 0 | 0 | 0 |
| 2.05 | 0 | 0 | 0.03 | 0 | 0.30 | 0 | 0 | 0 | 0 | 0 | 0 | 0 | 0 | 0 | 0 |
| 2.15 | 0 | 0 | 0 | 0 | 1.26 | 0 | 0 | 0 | 0 | 0 | 0 | 0 | 0 | 0 | 0 |
| 2.25 | 0 | 0.03 | 0 | 0 | 2.72 | 0 | 0 | 0 | 0 | 0 | 0 | 0 | 0 | 0 | 0 |
| 2.35 | 0 | 0.27 | 0 | 0 | 3.55 | 0 | 0 | 0 | 0 | 0 | 0 | 0 | 0 | 0 | 0 |
| 2.45 | 0.05 | 1.13 | 0 | 0.06 | 3.22 | 0 | 0 | 0 | 0 | 0 | 0 | 0 | 0 | 0 | 0 |
| 2.55 | 0.45 | 2.21 | 0 | 0.34 | 2.65 | 0 | 0 | 0 | 0 | 0 | 0 | 0 | 0 | 0 | 0 |
| 2.65 | 1.63 | 3.04 | 0 | 1.19 | 2.03 | 0 | 0 | 0 | 0 | 0 | 0 | 0 | 0 | 0 | 0.14 |
| 2.75 | 3.20 | 3.20 | 0 | 2.20 | 1.47 | 0 | 0 | 0 | 0.02 | 0 | 0 | 0 | 0 | 0 | 0 |
| 2.85 | 3.37 | 2.83 | 0.01 | 3.03 | 1.14 | 0 | 0 | 0 | 0.03 | 0 | 0 | 0.01 | 0 | 0.02 | 0.49 |
| 2.95 | 2.34 | 2.27 | 0.01 | 3.38 | 0.80 | 0 | 0 | 0.01 | 0.10 | 0 | 0 | 0.05 | 0 | 0.13 | 0.57 |
| 3.05 | 1.29 | 1.75 | 0.03 | 3.18 | 0.65 | 0 | 0.02 | 0.07 | 0.36 | 0.04 | 0 | 0.08 | 0 | 0.31 | 1.34 |
| 3.15 | 0.85 | 1.20 | 0.07 | 2.73 | 0.49 | 0 | 0.10 | 0.31 | 0.91 | 0.36 | 0 | 0.20 | 0 | 0.64 | 1.58 |
| 3.25 | 0.85 | 0.94 | 0.12 | 2.18 | 0.45 | 0 | 0.39 | 0.46 | 1.45 | 1.61 | 0.09 | 0.60 | 0 | 0.99 | 1.81 |
| 3.35 | 0.90 | 0.80 | 0.26 | 1.74 | 0.47 | 0 | 1.13 | 1.13 | 2.01 | 3.67 | 0.46 | 1.03 | 0 | 1.87 | 1.62 |
| 3.45 | 0.98 | 0.69 | 0.42 | 1.28 | 0.50 | 0.02 | 2.03 | 1.67 | 2.96 | 3.72 | 1.58 | 1.80 | 0 | 2.19 | 2.25 |
| 3.55 | 0.96 | 0.68 | 0.64 | 1.06 | 0.54 | 0 | 3.21 | 2.07 | 3.46 | 1.69 | 3.23 | 2.86 | 0 | 2.26 | 2.03 |
| 3.65 | 0.96 | 0.65 | 0.86 | 0.84 | 0.66 | 0.06 | 3.87 | 2.20 | 3.78 | 0.34 | 4.77 | 3.40 | 0 | 2.15 | 1.40 |
| 3.75 | 0.90 | 0.70 | 1.11 | 0.62 | 0.71 | 0.14 | 4.13 | 2.04 | 4.03 | 0.03 | 5.58 | 3.93 | 0 | 1.62 | 1.18 |
| 3.85 | 0.86 | 0.66 | 1.17 | 0.50 | 0.80 | 0.17 | 3.79 | 1.89 | 2.83 | 0.04 | 5.49 | 3.67 | 0 | 1.41 | 0.91 |
| 3.95 | 0.83 | 0.62 | 1.23 | 0.47 | 0.81 | 0.80 | 3.23 | 1.20 | 2.23 | 0.11 | 4.66 | 3.31 | 0 | 1.14 | 0.48 |
| 4.05 | 0.74 | 0.69 | 1.24 | 0.35 | 0.85 | 0.91 | 2.67 | 0.82 | 1.98 | 0.21 | 3.54 | 2.69 | 0 | 0.92 | 0.39 |
| 4.15 | 0.74 | 0.66 | 1.35 | 0.32 | 0.88 | 1.18 | 2.25 | 0.44 | 1.24 | 0.43 | 2.50 | 1.96 | 0 | 0.87 | 0.27 |
| 4.25 | 0.73 | 0.73 | 1.65 | 0.28 | 0.91 | 1.76 | 1.85 | 0.30 | 0.64 | 0.60 | 1.57 | 1.48 | 0.01 | 1.06 | 0.08 |
| 4.35 | 0.72 | 0.73 | 1.87 | 0.29 | 0.95 | 1.76 | 1.40 | 0.17 | 0.51 | 0.80 | 0.93 | 1.10 | 0.03 | 1.56 | 0.05 |
| 4.45 | 0.74 | 0.88 | 1.99 | 0.41 | 1.09 | 1.49 | 1.15 | 0.22 | 0.20 | 1.03 | 0.56 | 0.93 | 0.04 | 1.62 | 0.01 |
| 4.55 | 0.76 | 1.02 | 1.81 | 0.66 | 1.17 | 1.04 | 0.93 | 0.53 | 0.17 | 1.11 | 0.27 | 0.81 | 0.23 | 1.42 | 0.04 |
| 4.65 | 0.80 | 1.19 | 1.40 | 0.98 | 1.30 | 0.70 | 0.63 | 0.81 | 0.16 | 1.15 | 0.14 | 0.73 | 0.36 | 1.26 | 0.01 |
| 4.75 | 0.86 | 1.38 | 1.01 | 1.41 | 1.47 | 0.42 | 0.47 | 0.97 | 0.17 | 1.09 | 0.06 | 0.63 | 0.56 | 0.99 | 0.02 |
| 4.85 | 0.95 | 1.54 | 0.79 | 1.76 | 1.62 | 0.15 | 0.34 | 1.22 | 0.24 | 1.03 | 0.02 | 0.53 | 0.80 | 0.77 | 0 |
| 4.95 | 0.99 | 1.61 | 0.67 | 1.93 | 1.63 | 0.08 | 0.27 | 1.56 | 0.40 | 0.93 | 0.01 | 0.48 | 1.17 | 0.55 | 0.04 |
| 5.05 | 1.04 | 1.60 | 0.64 | 2.00 | 1.59 | 0.07 | 0.20 | 1.64 | 0.51 | 0.92 | 0.03 | 0.36 | 1.29 | 0.56 | 0.05 |
| 5.15 | 1.04 | 1.57 | 0.63 | 1.82 | 1.36 | 0.05 | 0.18 | 1.63 | 0.68 | 0.92 | 0.04 | 0.27 | 1.41 | 0.80 | 0.08 |
| 5.25 | 1.04 | 1.51 | 0.65 | 1.58 | 1.17 | 0.12 | 0.20 | 1.42 | 0.86 | 0.86 | 0.08 | 0.20 | 1.61 | 0.75 | 0.04 |
| 5.35 | 1.09 | 1.32 | 0.66 | 1.24 | 1.02 | 0.19 | 0.24 | 1.26 | 1.15 | 0.94 | 0.19 | 0.13 | 1.72 | 0.77 | 0.20 |
| 5.45 | 1.12 | 1.12 | 0.71 | 1.02 | 0.94 | 0.35 | 0.32 | 1.40 | 1.20 | 1.11 | 0.29 | 0.11 | 1.59 | 0.86 | 0.17 |
| 5.55 | 1.22 | 0.90 | 0.74 | 0.79 | 0.84 | 0.41 | 0.35 | 1.25 | 1.11 | 1.31 | 0.41 | 0.10 | 1.92 | 0.63 | 0.34 |
| 5.65 | 1.30 | 0.75 | 0.81 | 0.68 | 0.72 | 0.46 | 0.39 | 1.31 | 1.30 | 1.58 | 0.58 | 0.15 | 2.15 | 0.58 | 0.34 |
| 5.75 | 1.30 | 0.63 | 0.88 | 0.60 | 0.72 | 0.65 | 0.37 | 1.20 | 1.19 | 1.62 | 0.60 | 0.25 | 2.21 | 0.60 | 0.52 |
| 5.85 | 1.30 | 0.61 | 0.97 | 0.52 | 0.70 | 0.80 | 0.38 | 1.06 | 1.10 | 1.59 | 0.74 | 0.43 | 2.26 | 0.61 | 0.67 |
| 5.95 | 1.21 | 0.60 | 1.07 | 0.55 | 0.69 | 1.02 | 0.46 | 1.01 | 0.92 | 1.26 | 0.78 | 0.69 | 1.91 | 0.73 | 0.67 |

At 825 K:

| r (Å) | O–O | O–K | O–V | O–Rb | O–Ag | K–K | K–V | K–Rb | K–Ag | V–V | V–Rb | V–Ag | Rb–Rb | Rb–Ag | Ag–Ag |
| --- | --- | --- | --- | --- | --- | --- | --- | --- | --- | --- | --- | --- | --- | --- | --- |
| 1.55 | 0 | 0 | 2.18 | 0 | 0 | 0 | 0 | 0 | 0 | 0 | 0 | 0 | 0 | 0 | 0 |
| 1.65 | 0 | 0 | 12.05 | 0 | 0 | 0 | 0 | 0 | 0 | 0 | 0 | 0 | 0 | 0 | 0 |
| 1.75 | 0 | 0 | 7.74 | 0 | 0 | 0 | 0 | 0 | 0 | 0 | 0 | 0 | 0 | 0 | 0 |
| 1.85 | 0 | 0 | 6.51 | 0 | 0 | 0 | 0 | 0 | 0 | 0 | 0 | 0 | 0 | 0 | 0 |
| 1.95 | 0 | 0 | 1.36 | 0 | 0.03 | 0 | 0 | 0 | 0 | 0 | 0 | 0 | 0 | 0 | 0 |
| 2.05 | 0 | 0 | 0.08 | 0 | 0.46 | 0 | 0 | 0 | 0 | 0 | 0 | 0 | 0 | 0 | 0 |
| 2.15 | 0 | 0 | 0 | 0 | 1.72 | 0 | 0 | 0 | 0 | 0 | 0 | 0 | 0 | 0 | 0 |
| 2.25 | 0 | 0.06 | 0 | 0 | 2.63 | 0 | 0 | 0 | 0 | 0 | 0 | 0 | 0 | 0 | 0 |
| 2.35 | 0.01 | 0.34 | 0 | 0.02 | 2.96 | 0 | 0 | 0 | 0 | 0 | 0 | 0 | 0 | 0 | 0 |
| 2.45 | 0.11 | 1.17 | 0 | 0.12 | 2.80 | 0 | 0 | 0 | 0 | 0 | 0 | 0 | 0 | 0 | 0 |
| 2.55 | 0.60 | 2.06 | 0 | 0.51 | 2.31 | 0 | 0 | 0 | 0 | 0 | 0 | 0 | 0 | 0 | 0.04 |
| 2.65 | 1.80 | 2.71 | 0 | 1.28 | 1.76 | 0 | 0 | 0 | 0 | 0 | 0 | 0.01 | 0 | 0.02 | 0.18 |
| 2.75 | 3.02 | 2.98 | 0.01 | 2.35 | 1.37 | 0 | 0 | 0 | 0.03 | 0 | 0 | 0.01 | 0 | 0.02 | 0.49 |
| 2.85 | 3.25 | 2.67 | 0.01 | 2.82 | 1.14 | 0 | 0 | 0 | 0.05 | 0 | 0 | 0.02 | 0 | 0.03 | 0.83 |
| 2.95 | 2.37 | 2.23 | 0.02 | 3.05 | 0.97 | 0 | 0 | 0.10 | 0.27 | 0 | 0 | 0.09 | 0 | 0.22 | 1.24 |
| 3.05 | 1.42 | 1.80 | 0.04 | 2.99 | 0.76 | 0 | 0.03 | 0.16 | 0.52 | 0.07 | 0 | 0.22 | 0 | 0.44 | 0.92 |
| 3.15 | 0.91 | 1.43 | 0.08 | 2.70 | 0.65 | 0 | 0.16 | 0.34 | 0.76 | 0.56 | 0.03 | 0.42 | 0 | 0.70 | 1.60 |
| 3.25 | 0.82 | 1.13 | 0.15 | 2.10 | 0.69 | 0.02 | 0.52 | 0.72 | 1.40 | 1.73 | 0.16 | 0.78 | 0 | 1.22 | 1.78 |
| 3.35 | 0.81 | 0.99 | 0.29 | 1.75 | 0.66 | 0 | 1.19 | 1.05 | 2.41 | 3.53 | 0.73 | 1.28 | 0 | 1.64 | 1.97 |
| 3.45 | 0.86 | 0.82 | 0.45 | 1.36 | 0.64 | 0 | 2.02 | 1.52 | 2.70 | 3.38 | 1.66 | 1.82 | 0 | 1.76 | 1.90 |
| 3.55 | 0.88 | 0.72 | 0.66 | 1.12 | 0.63 | 0.12 | 2.70 | 2.10 | 3.23 | 1.81 | 3.16 | 2.40 | 0 | 2.08 | 1.34 |
| 3.65 | 0.87 | 0.67 | 0.89 | 0.87 | 0.69 | 0.04 | 3.47 | 2.03 | 3.33 | 0.46 | 4.61 | 3.03 | 0 | 1.94 | 1.00 |
| 3.75 | 0.84 | 0.68 | 1.00 | 0.73 | 0.76 | 0.14 | 3.59 | 1.81 | 2.88 | 0.09 | 5.15 | 3.25 | 0 | 1.71 | 1.04 |
| 3.85 | 0.82 | 0.65 | 1.08 | 0.59 | 0.75 | 0.34 | 3.65 | 1.58 | 3.19 | 0.05 | 5.07 | 3.55 | 0 | 1.54 | 0.73 |
| 3.95 | 0.80 | 0.66 | 1.13 | 0.43 | 0.84 | 0.58 | 3.43 | 1.37 | 2.25 | 0.08 | 4.44 | 3.07 | 0 | 1.17 | 0.63 |
| 4.05 | 0.76 | 0.66 | 1.26 | 0.38 | 0.87 | 0.87 | 2.92 | 0.88 | 1.93 | 0.19 | 3.47 | 2.49 | 0 | 0.96 | 0.43 |
| 4.15 | 0.76 | 0.68 | 1.37 | 0.37 | 0.90 | 0.99 | 2.62 | 0.57 | 1.41 | 0.30 | 2.57 | 2.19 | 0 | 0.95 | 0.41 |
| 4.25 | 0.75 | 0.70 | 1.64 | 0.31 | 0.92 | 1.28 | 2.10 | 0.43 | 0.96 | 0.55 | 1.79 | 1.63 | 0 | 1.05 | 0.21 |
| 4.35 | 0.77 | 0.79 | 1.84 | 0.34 | 0.99 | 1.56 | 1.68 | 0.43 | 0.72 | 0.74 | 1.25 | 1.38 | 0.15 | 1.24 | 0.15 |
| 4.45 | 0.80 | 0.82 | 1.94 | 0.50 | 1.03 | 1.31 | 1.21 | 0.48 | 0.44 | 0.95 | 0.69 | 1.18 | 0.14 | 1.37 | 0.10 |
| 4.55 | 0.83 | 1.01 | 1.81 | 0.69 | 1.10 | 1.12 | 0.86 | 0.57 | 0.43 | 1.17 | 0.40 | 1.07 | 0.18 | 1.38 | 0.07 |
| 4.65 | 0.89 | 1.20 | 1.42 | 1.02 | 1.32 | 0.83 | 0.66 | 0.88 | 0.23 | 1.22 | 0.24 | 0.79 | 0.48 | 1.27 | 0.02 |
| 4.75 | 0.95 | 1.28 | 1.06 | 1.31 | 1.36 | 0.67 | 0.46 | 1.00 | 0.30 | 1.18 | 0.09 | 0.66 | 0.73 | 1.09 | 0.04 |
| 4.85 | 0.99 | 1.44 | 0.81 | 1.63 | 1.48 | 0.33 | 0.42 | 1.18 | 0.42 | 1.08 | 0.05 | 0.53 | 0.81 | 1.05 | 0.02 |
| 4.95 | 1.03 | 1.48 | 0.67 | 1.80 | 1.51 | 0.25 | 0.23 | 1.40 | 0.54 | 0.97 | 0.04 | 0.47 | 1.04 | 0.83 | 0.06 |
| 5.05 | 1.04 | 1.59 | 0.61 | 1.81 | 1.45 | 0.14 | 0.22 | 1.48 | 0.64 | 0.92 | 0.04 | 0.32 | 1.57 | 0.77 | 0.09 |
| 5.15 | 1.05 | 1.51 | 0.60 | 1.74 | 1.26 | 0.10 | 0.16 | 1.44 | 0.65 | 0.86 | 0.03 | 0.31 | 1.39 | 0.65 | 0.12 |
| 5.25 | 1.05 | 1.44 | 0.61 | 1.56 | 1.15 | 0.14 | 0.16 | 1.55 | 0.89 | 0.84 | 0.10 | 0.20 | 1.38 | 0.76 | 0.21 |
| 5.35 | 1.06 | 1.31 | 0.66 | 1.27 | 1.01 | 0.15 | 0.27 | 1.37 | 0.95 | 0.99 | 0.13 | 0.19 | 1.50 | 0.68 | 0.21 |
| 5.45 | 1.10 | 1.18 | 0.70 | 1.05 | 0.94 | 0.21 | 0.28 | 1.35 | 1.02 | 1.07 | 0.20 | 0.14 | 1.61 | 0.67 | 0.27 |
| 5.55 | 1.18 | 0.97 | 0.78 | 0.84 | 0.90 | 0.26 | 0.29 | 1.33 | 1.14 | 1.36 | 0.28 | 0.14 | 1.72 | 0.69 | 0.29 |
| 5.65 | 1.22 | 0.83 | 0.86 | 0.72 | 0.86 | 0.36 | 0.37 | 1.25 | 1.09 | 1.53 | 0.42 | 0.20 | 1.80 | 0.62 | 0.43 |
| 5.75 | 1.22 | 0.75 | 0.96 | 0.62 | 0.82 | 0.46 | 0.41 | 1.22 | 0.93 | 1.52 | 0.61 | 0.31 | 1.73 | 0.61 | 0.52 |
| 5.85 | 1.22 | 0.62 | 1.07 | 0.55 | 0.81 | 0.81 | 0.47 | 1.07 | 0.98 | 1.54 | 0.69 | 0.47 | 1.91 | 0.63 | 0.50 |
| 5.95 | 1.15 | 0.65 | 1.16 | 0.51 | 0.81 | 0.75 | 0.52 | 1.05 | 0.86 | 1.27 | 0.80 | 0.69 | 1.81 | 0.74 | 0.59 |

At 1000 K:

| r (Å) | O–O | O–K | O–V | O–Rb | O–Ag | K–K | K–V | K–Rb | K–Ag | V–V | V–Rb | V–Ag | Rb–Rb | Rb–Ag | Ag–Ag |
| --- | --- | --- | --- | --- | --- | --- | --- | --- | --- | --- | --- | --- | --- | --- | --- |
| 1.55 | 0 | 0 | 2.54 | 0 | 0 | 0 | 0 | 0 | 0 | 0 | 0 | 0 | 0 | 0 | 0 |
| 1.65 | 0 | 0 | 11.60 | 0 | 0 | 0 | 0 | 0 | 0 | 0 | 0 | 0 | 0 | 0 | 0 |
| 1.75 | 0 | 0 | 8.11 | 0 | 0 | 0 | 0 | 0 | 0 | 0 | 0 | 0 | 0 | 0 | 0 |
| 1.85 | 0 | 0 | 6.19 | 0 | 0 | 0 | 0 | 0 | 0 | 0 | 0 | 0 | 0 | 0 | 0 |
| 1.95 | 0 | 0 | 1.64 | 0 | 0.10 | 0 | 0 | 0 | 0 | 0 | 0 | 0 | 0 | 0 | 0 |
| 2.05 | 0 | 0 | 0.20 | 0 | 0.63 | 0 | 0 | 0 | 0 | 0 | 0 | 0 | 0 | 0 | 0 |
| 2.15 | 0 | 0.01 | 0.01 | 0 | 1.79 | 0 | 0 | 0 | 0 | 0 | 0 | 0 | 0 | 0 | 0 |
| 2.25 | 0 | 0.07 | 0 | 0.01 | 2.51 | 0 | 0 | 0 | 0 | 0 | 0 | 0 | 0 | 0 | 0 |
| 2.35 | 0.02 | 0.54 | 0 | 0.04 | 2.95 | 0 | 0 | 0 | 0 | 0 | 0 | 0 | 0 | 0 | 0 |
| 2.45 | 0.18 | 1.27 | 0 | 0.19 | 2.38 | 0 | 0 | 0 | 0 | 0 | 0 | 0 | 0 | 0 | 0.08 |
| 2.55 | 0.75 | 1.95 | 0 | 0.60 | 2.24 | 0 | 0 | 0 | 0 | 0 | 0 | 0 | 0 | 0 | 0 |
| 2.65 | 1.91 | 2.62 | 0 | 1.42 | 1.72 | 0 | 0 | 0 | 0.02 | 0 | 0 | 0.01 | 0 | 0 | 0.14 |
| 2.75 | 2.91 | 2.73 | 0 | 2.24 | 1.33 | 0 | 0 | 0 | 0.03 | 0 | 0 | 0.02 | 0 | 0.02 | 0.61 |
| 2.85 | 3.04 | 2.49 | 0.01 | 2.70 | 1.11 | 0 | 0 | 0.02 | 0.17 | 0 | 0 | 0.05 | 0 | 0.09 | 1.01 |
| 2.95 | 2.34 | 2.11 | 0.03 | 2.92 | 0.95 | 0 | 0 | 0.06 | 0.45 | 0.02 | 0 | 0.17 | 0 | 0.31 | 1.23 |
| 3.05 | 1.48 | 1.81 | 0.06 | 2.77 | 0.80 | 0 | 0.06 | 0.23 | 0.73 | 0.11 | 0 | 0.34 | 0 | 0.52 | 1.32 |
| 3.15 | 0.98 | 1.51 | 0.10 | 2.41 | 0.81 | 0 | 0.21 | 0.32 | 1.03 | 0.60 | 0.06 | 0.47 | 0 | 0.72 | 1.52 |
| 3.25 | 0.82 | 1.21 | 0.17 | 2.09 | 0.80 | 0 | 0.65 | 0.68 | 1.74 | 1.83 | 0.28 | 1.03 | 0 | 1.21 | 1.18 |
| 3.35 | 0.78 | 0.99 | 0.31 | 1.79 | 0.69 | 0.02 | 1.37 | 1.09 | 2.26 | 3.08 | 0.83 | 1.43 | 0 | 1.45 | 1.41 |
| 3.45 | 0.80 | 0.89 | 0.45 | 1.41 | 0.70 | 0.02 | 2.05 | 1.51 | 2.72 | 3.31 | 1.90 | 1.86 | 0 | 1.87 | 1.55 |
| 3.55 | 0.81 | 0.79 | 0.63 | 1.16 | 0.71 | 0.04 | 2.83 | 1.86 | 2.72 | 2.00 | 2.93 | 2.42 | 0 | 1.98 | 1.17 |
| 3.65 | 0.83 | 0.70 | 0.79 | 0.97 | 0.74 | 0.13 | 2.99 | 1.68 | 3.04 | 0.66 | 4.28 | 2.83 | 0 | 1.68 | 1.46 |
| 3.75 | 0.82 | 0.68 | 0.91 | 0.78 | 0.77 | 0.22 | 3.52 | 1.96 | 2.90 | 0.13 | 4.55 | 3.14 | 0 | 1.59 | 1.00 |
| 3.85 | 0.80 | 0.69 | 1.04 | 0.64 | 0.81 | 0.34 | 3.30 | 1.50 | 2.67 | 0.07 | 4.64 | 3.10 | 0 | 1.47 | 0.79 |
| 3.95 | 0.77 | 0.68 | 1.13 | 0.52 | 0.83 | 0.57 | 3.29 | 1.35 | 2.13 | 0.09 | 4.11 | 2.89 | 0 | 1.34 | 0.55 |
| 4.05 | 0.77 | 0.73 | 1.23 | 0.46 | 0.84 | 0.81 | 2.95 | 0.97 | 1.74 | 0.15 | 3.64 | 2.40 | 0 | 1.11 | 0.47 |
| 4.15 | 0.78 | 0.75 | 1.38 | 0.41 | 0.90 | 1.07 | 2.57 | 0.73 | 1.54 | 0.31 | 2.85 | 1.97 | 0.02 | 1.04 | 0.46 |
| 4.25 | 0.79 | 0.74 | 1.59 | 0.40 | 0.90 | 1.26 | 2.12 | 0.55 | 1.12 | 0.52 | 2.08 | 1.65 | 0.04 | 1.13 | 0.21 |
| 4.35 | 0.80 | 0.80 | 1.80 | 0.44 | 0.98 | 1.17 | 1.63 | 0.56 | 0.82 | 0.69 | 1.44 | 1.51 | 0.15 | 1.13 | 0.23 |
| 4.45 | 0.81 | 0.87 | 1.87 | 0.57 | 1.05 | 1.11 | 1.30 | 0.61 | 0.74 | 0.90 | 0.89 | 1.22 | 0.18 | 1.21 | 0.26 |
| 4.55 | 0.86 | 0.97 | 1.77 | 0.74 | 1.11 | 1.05 | 0.99 | 0.70 | 0.46 | 1.06 | 0.49 | 1.05 | 0.31 | 1.18 | 0.14 |
| 4.65 | 0.90 | 1.15 | 1.44 | 0.95 | 1.26 | 0.85 | 0.76 | 0.81 | 0.44 | 1.13 | 0.34 | 0.89 | 0.39 | 1.17 | 0.12 |
| 4.75 | 0.96 | 1.23 | 1.14 | 1.28 | 1.37 | 0.63 | 0.63 | 0.96 | 0.58 | 1.07 | 0.19 | 0.77 | 0.68 | 1.16 | 0.08 |
| 4.85 | 0.98 | 1.41 | 0.87 | 1.49 | 1.39 | 0.53 | 0.43 | 1.11 | 0.47 | 1.04 | 0.13 | 0.64 | 0.92 | 1.11 | 0.14 |
| 4.95 | 1.01 | 1.48 | 0.74 | 1.66 | 1.46 | 0.33 | 0.32 | 1.16 | 0.56 | 1.01 | 0.08 | 0.51 | 1.08 | 0.98 | 0.14 |
| 5.05 | 1.06 | 1.48 | 0.67 | 1.74 | 1.31 | 0.27 | 0.26 | 1.44 | 0.57 | 0.95 | 0.07 | 0.40 | 1.31 | 0.75 | 0.07 |
| 5.15 | 1.07 | 1.48 | 0.64 | 1.63 | 1.28 | 0.22 | 0.25 | 1.34 | 0.69 | 0.92 | 0.07 | 0.32 | 1.40 | 0.73 | 0.16 |
| 5.25 | 1.06 | 1.44 | 0.65 | 1.48 | 1.19 | 0.13 | 0.22 | 1.55 | 0.85 | 0.98 | 0.10 | 0.27 | 1.56 | 0.60 | 0.18 |
| 5.35 | 1.10 | 1.25 | 0.67 | 1.32 | 1.03 | 0.17 | 0.22 | 1.43 | 0.99 | 0.92 | 0.15 | 0.17 | 1.55 | 0.74 | 0.32 |
| 5.45 | 1.13 | 1.16 | 0.71 | 1.14 | 0.96 | 0.23 | 0.27 | 1.44 | 0.82 | 1.08 | 0.22 | 0.21 | 1.60 | 0.61 | 0.30 |
| 5.55 | 1.15 | 1.02 | 0.78 | 0.93 | 0.91 | 0.30 | 0.29 | 1.22 | 0.95 | 1.30 | 0.32 | 0.21 | 1.44 | 0.69 | 0.43 |
| 5.65 | 1.21 | 0.87 | 0.84 | 0.78 | 0.85 | 0.30 | 0.33 | 1.40 | 0.95 | 1.48 | 0.39 | 0.25 | 1.66 | 0.68 | 0.41 |
| 5.75 | 1.19 | 0.80 | 0.93 | 0.71 | 0.83 | 0.52 | 0.45 | 1.14 | 1.05 | 1.60 | 0.51 | 0.37 | 1.82 | 0.69 | 0.49 |
| 5.85 | 1.17 | 0.73 | 1.05 | 0.57 | 0.85 | 0.65 | 0.50 | 1.15 | 0.87 | 1.49 | 0.61 | 0.54 | 1.66 | 0.74 | 0.45 |
| 5.95 | 1.14 | 0.67 | 1.09 | 0.54 | 0.83 | 0.86 | 0.61 | 1.05 | 0.97 | 1.35 | 0.82 | 0.66 | 1.77 | 0.78 | 0.67 |

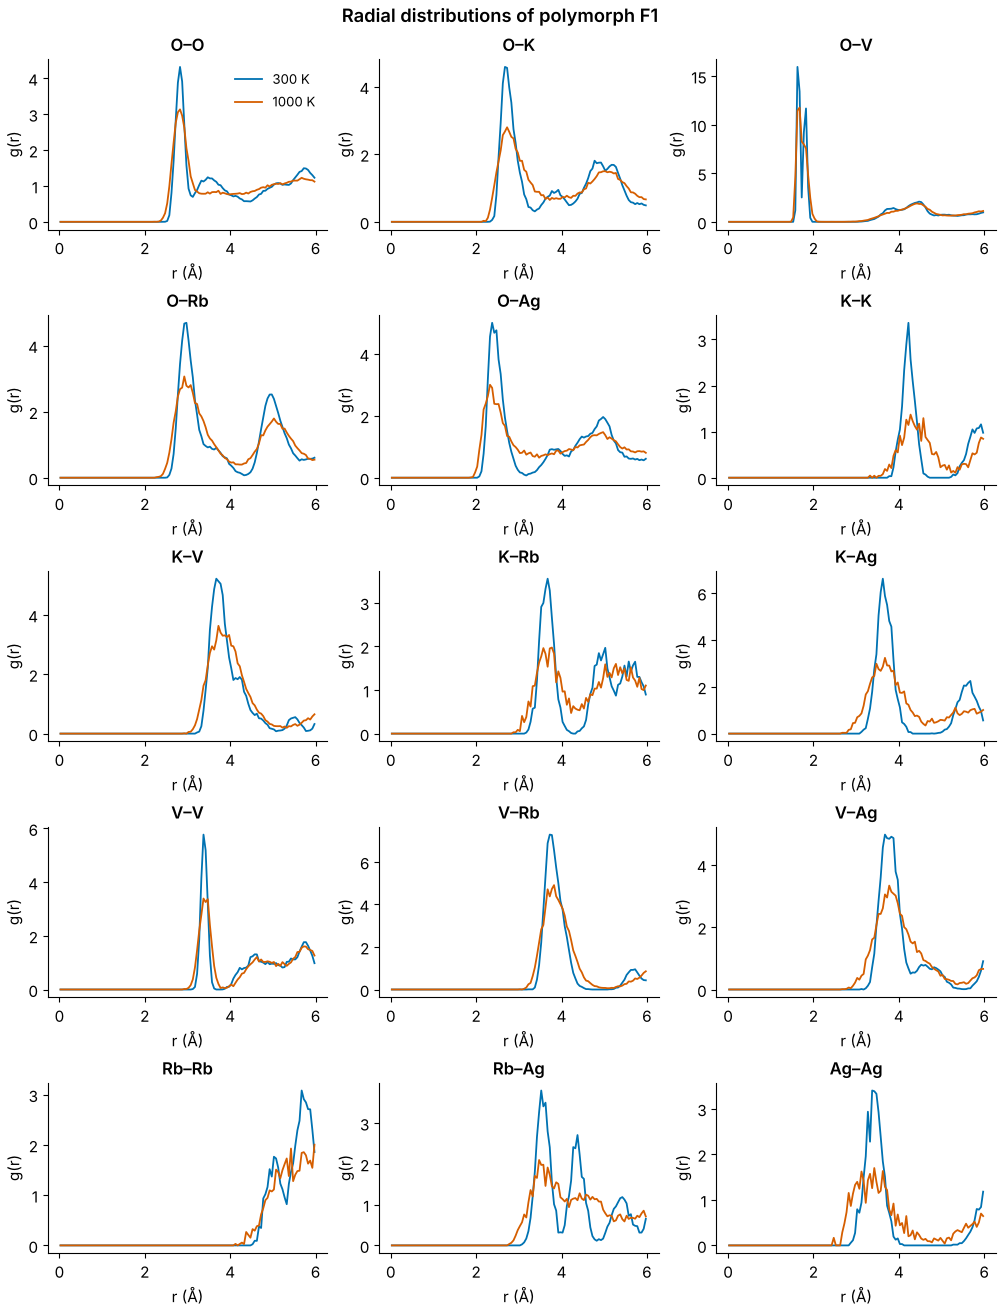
The radial distribution of each pair of elements in polymorph F1, at 300 and 1000 K.

The number of neighbours is the integral of 4πr²ρ g(r) out to the minimum after the first peak, on the finer steps. A peak under 0.8 doesn't count, and a pair is left out unless g(r), smoothed, then falls to under 1 and under 0.6 of the peak within the range gathered.

| T (K) | Pair | Peak (Å) | Height | Minimum (Å) | Of the second round the first | Of the first round the second |
| --- | --- | --- | --- | --- | --- | --- |
| 300 | O–O | 2.83 | 4.3 | 3.15 | 4.56 | 4.56 |
| 475 | O–O | 2.83 | 3.9 | 4.45 | 12.03 | 12.03 |
| 650 | O–O | 2.83 | 3.6 | 4.35 | 11.13 | 11.13 |
| 825 | O–O | 2.83 | 3.4 | 4.20 | 9.92 | 9.92 |
| 1000 | O–O | 2.83 | 3.1 | 4.05 | 8.81 | 8.81 |
| 300 | O–K | 2.68 | 4.6 | 3.40 | 0.79 | 7.10 |
| 475 | O–K | 2.73 | 3.8 | 3.40 | 0.79 | 7.15 |
| 650 | O–K | 2.73 | 3.2 | 3.95 | 1.05 | 9.41 |
| 825 | O–K | 2.73 | 3.0 | 3.85 | 1.00 | 8.99 |
| 1000 | O–K | 2.73 | 2.8 | 3.75 | 0.94 | 8.43 |
| 300 | O–V | 1.62 | 15.9 | 2.15 | 1.33 | 4.00 |
| 475 | O–V | 1.62 | 14.5 | 2.15 | 1.33 | 4.00 |
| 650 | O–V | 1.62 | 13.3 | 2.30 | 1.33 | 4.00 |
| 825 | O–V | 1.68 | 12.2 | 2.45 | 1.33 | 4.00 |
| 1000 | O–V | 1.68 | 11.8 | 2.35 | 1.33 | 4.00 |
| 300 | O–Rb | 2.98 | 4.7 | 4.35 | 1.33 | 11.98 |
| 475 | O–Rb | 2.98 | 3.9 | 4.30 | 1.32 | 11.85 |
| 650 | O–Rb | 2.98 | 3.4 | 4.30 | 1.31 | 11.79 |
| 825 | O–Rb | 2.93 | 3.1 | 4.30 | 1.30 | 11.74 |
| 1000 | O–Rb | 2.93 | 3.1 | 4.25 | 1.28 | 11.56 |
| 300 | O–Ag | 2.38 | 5.0 | 3.20 | 0.67 | 6.01 |
| 475 | O–Ag | 2.43 | 4.3 | 3.25 | 0.67 | 6.06 |
| 650 | O–Ag | 2.38 | 3.7 | 3.35 | 0.69 | 6.20 |
| 825 | O–Ag | 2.33 | 3.1 | 3.55 | 0.75 | 6.78 |
| 1000 | O–Ag | 2.33 | 3.0 | 3.50 | 0.73 | 6.54 |
| 300 | K–K | 4.23 | 3.4 | 4.85 | 1.00 | 1.00 |
| 475 | K–K | 4.28 | 2.5 | 5.00 | 1.00 | 1.00 |
| 650 | K–K | 4.28 | 2.0 | 5.15 | 1.02 | 1.02 |
| 825 | K–K | 4.33 | 1.6 | 5.15 | 1.01 | 1.01 |
| 1000 | K–K | 4.28 | 1.4 | 5.35 | 1.04 | 1.04 |
| 300 | K–V | 3.68 | 5.2 | 5.15 | 8.01 | 2.67 |
| 475 | K–V | 3.68 | 4.5 | 5.10 | 7.99 | 2.66 |
| 650 | K–V | 3.78 | 4.2 | 5.20 | 8.03 | 2.68 |
| 825 | K–V | 3.83 | 3.8 | 5.20 | 8.01 | 2.67 |
| 1000 | K–V | 3.73 | 3.6 | 5.35 | 8.12 | 2.71 |
| 300 | K–Rb | 3.68 | 3.5 | 4.30 | 1.00 | 1.00 |
| 475 | K–Rb | 3.68 | 3.0 | 4.35 | 1.00 | 1.00 |
| 650 | K–Rb | 3.73 | 2.4 | 4.40 | 1.01 | 1.01 |
| 825 | K–Rb | 3.62 | 2.3 | 4.35 | 1.01 | 1.01 |
| 1000 | K–Rb | 3.78 | 2.0 | 4.35 | 1.00 | 1.00 |
| 300 | K–Ag | 3.62 | 6.6 | 4.45 | 2.00 | 2.00 |
| 475 | K–Ag | 3.62 | 5.0 | 4.65 | 2.00 | 2.00 |
| 650 | K–Ag | 3.78 | 4.1 | 4.70 | 2.01 | 2.01 |
| 825 | K–Ag | 3.58 | 3.5 | 4.70 | 2.02 | 2.02 |
| 1000 | K–Ag | 3.68 | 3.2 | 4.65 | 1.99 | 1.99 |
| 300 | V–V | 3.38 | 5.8 | 3.80 | 2.00 | 2.00 |
| 475 | V–V | 3.43 | 4.6 | 3.80 | 2.00 | 2.00 |
| 650 | V–V | 3.43 | 4.1 | 3.85 | 2.01 | 2.01 |
| 825 | V–V | 3.38 | 3.9 | 3.85 | 2.01 | 2.01 |
| 1000 | V–V | 3.38 | 3.4 | 3.90 | 2.02 | 2.02 |
| 300 | V–Rb | 3.73 | 7.3 | 4.85 | 2.67 | 8.00 |
| 475 | V–Rb | 3.73 | 6.6 | 5.00 | 2.67 | 8.00 |
| 650 | V–Rb | 3.83 | 5.7 | 4.95 | 2.67 | 8.00 |
| 825 | V–Rb | 3.73 | 5.2 | 5.10 | 2.67 | 8.01 |
| 1000 | V–Rb | 3.83 | 4.9 | 5.10 | 2.67 | 8.02 |
| 300 | V–Ag | 3.68 | 5.0 | 5.55 | 2.67 | 8.00 |
| 475 | V–Ag | 3.83 | 4.6 | 5.55 | 2.67 | 8.00 |
| 650 | V–Ag | 3.78 | 4.1 | 5.55 | 2.67 | 8.00 |
| 825 | V–Ag | 3.83 | 3.6 | 5.50 | 2.66 | 7.99 |
| 1000 | V–Ag | 3.78 | 3.3 | 5.40 | 2.62 | 7.87 |
| 300 | Rb–Ag | 3.53 | 3.8 | 4.00 | 1.00 | 1.00 |
| 475 | Rb–Ag | 3.53 | 2.8 | 4.05 | 1.00 | 1.00 |
| 650 | Rb–Ag | 3.48 | 2.3 | 4.15 | 1.05 | 1.05 |
| 825 | Rb–Ag | 3.53 | 2.1 | 4.10 | 0.99 | 0.99 |
| 1000 | Rb–Ag | 3.48 | 2.1 | 5.50 | 2.46 | 2.46 |
| 300 | Ag–Ag | 3.38 | 3.4 | 4.25 | 1.00 | 1.00 |
| 475 | Ag–Ag | 3.38 | 2.6 | 4.55 | 1.00 | 1.00 |
| 650 | Ag–Ag | 3.48 | 2.3 | 4.85 | 1.00 | 1.00 |
| 825 | Ag–Ag | 3.33 | 2.0 | 4.75 | 1.00 | 1.00 |
| 1000 | Ag–Ag | 3.43 | 1.7 | 4.75 | 0.99 | 0.99 |

### Vibrational spectra

Each element's spectrum is the power of the Fourier transform of its velocities, in overlapping windows of 4 ps, with the frequencies corrected for the time step. For comparison the 1440 harmonic modes of the same box were found at 0 K by finite displacements, up to 30.2 THz, and none is imaginary beyond 0.3i THz. The difference between the two is from expansion and anharmonic motion.

The spectrum of O in 1/THz, smoothed by a Gaussian of σ = 0.30 THz, up to 34.2 THz and without the empty rows:

| THz | Harmonic | 300 K | 475 K | 650 K | 825 K | 1000 K |
| --- | --- | --- | --- | --- | --- | --- |
| 0.25 | 0.002 | 0.002 | 0.002 | 0.003 | 0.004 | 0.005 |
| 0.75 | 0.013 | 0.015 | 0.015 | 0.016 | 0.019 | 0.020 |
| 1.25 | 0.031 | 0.033 | 0.036 | 0.037 | 0.040 | 0.041 |
| 1.75 | 0.042 | 0.046 | 0.050 | 0.054 | 0.058 | 0.059 |
| 2.25 | 0.057 | 0.059 | 0.060 | 0.065 | 0.067 | 0.069 |
| 2.75 | 0.056 | 0.058 | 0.062 | 0.068 | 0.069 | 0.069 |
| 3.25 | 0.054 | 0.059 | 0.063 | 0.067 | 0.067 | 0.064 |
| 3.75 | 0.063 | 0.061 | 0.062 | 0.063 | 0.060 | 0.058 |
| 4.25 | 0.060 | 0.059 | 0.057 | 0.058 | 0.052 | 0.052 |
| 4.75 | 0.060 | 0.058 | 0.058 | 0.055 | 0.050 | 0.048 |
| 5.25 | 0.070 | 0.056 | 0.054 | 0.049 | 0.049 | 0.048 |
| 5.75 | 0.056 | 0.056 | 0.057 | 0.058 | 0.061 | 0.060 |
| 6.25 | 0.085 | 0.091 | 0.089 | 0.089 | 0.086 | 0.084 |
| 6.75 | 0.109 | 0.110 | 0.106 | 0.099 | 0.095 | 0.089 |
| 7.25 | 0.083 | 0.079 | 0.077 | 0.070 | 0.070 | 0.065 |
| 7.75 | 0.042 | 0.040 | 0.042 | 0.042 | 0.041 | 0.042 |
| 8.25 | 0.025 | 0.027 | 0.028 | 0.029 | 0.029 | 0.032 |
| 8.75 | 0.017 | 0.024 | 0.025 | 0.029 | 0.031 | 0.034 |
| 9.25 | 0.034 | 0.037 | 0.039 | 0.047 | 0.047 | 0.051 |
| 9.75 | 0.078 | 0.078 | 0.078 | 0.083 | 0.081 | 0.083 |
| 10.25 | 0.113 | 0.111 | 0.107 | 0.109 | 0.100 | 0.105 |
| 10.75 | 0.119 | 0.109 | 0.102 | 0.102 | 0.088 | 0.091 |
| 11.25 | 0.090 | 0.074 | 0.068 | 0.064 | 0.057 | 0.055 |
| 11.75 | 0.016 | 0.022 | 0.024 | 0.025 | 0.026 | 0.027 |
| 12.25 | 0.000 | 0.006 | 0.008 | 0.011 | 0.014 | 0.016 |
| 12.75 | 0.000 | 0.004 | 0.006 | 0.008 | 0.010 | 0.012 |
| 13.25 | 0.000 | 0.003 | 0.005 | 0.007 | 0.009 | 0.010 |
| 13.75 | 0.000 | 0.004 | 0.006 | 0.008 | 0.009 | 0.011 |
| 14.25 | 0.002 | 0.008 | 0.010 | 0.012 | 0.013 | 0.014 |
| 14.75 | 0.021 | 0.020 | 0.019 | 0.018 | 0.019 | 0.018 |
| 15.25 | 0.026 | 0.025 | 0.022 | 0.022 | 0.021 | 0.018 |
| 15.75 | 0.026 | 0.025 | 0.021 | 0.019 | 0.018 | 0.016 |
| 16.25 | 0.021 | 0.020 | 0.016 | 0.013 | 0.012 | 0.011 |
| 16.75 | 0.014 | 0.009 | 0.008 | 0.007 | 0.008 | 0.008 |
| 17.25 | 0.001 | 0.003 | 0.004 | 0.005 | 0.006 | 0.007 |
| 17.75 | 0.000 | 0.002 | 0.003 | 0.004 | 0.005 | 0.006 |
| 18.25 | 0.000 | 0.003 | 0.004 | 0.005 | 0.006 | 0.007 |
| 18.75 | 0.002 | 0.006 | 0.006 | 0.006 | 0.007 | 0.008 |
| 19.25 | 0.010 | 0.009 | 0.008 | 0.007 | 0.008 | 0.009 |
| 19.75 | 0.007 | 0.009 | 0.008 | 0.008 | 0.009 | 0.010 |
| 20.25 | 0.010 | 0.009 | 0.008 | 0.008 | 0.008 | 0.009 |
| 20.75 | 0.008 | 0.008 | 0.007 | 0.008 | 0.008 | 0.009 |
| 21.25 | 0.006 | 0.007 | 0.008 | 0.009 | 0.009 | 0.009 |
| 21.75 | 0.009 | 0.010 | 0.009 | 0.010 | 0.009 | 0.010 |
| 22.25 | 0.009 | 0.010 | 0.009 | 0.010 | 0.010 | 0.011 |
| 22.75 | 0.008 | 0.010 | 0.010 | 0.012 | 0.013 | 0.014 |
| 23.25 | 0.009 | 0.011 | 0.014 | 0.014 | 0.017 | 0.017 |
| 23.75 | 0.014 | 0.016 | 0.018 | 0.017 | 0.020 | 0.018 |
| 24.25 | 0.019 | 0.018 | 0.021 | 0.018 | 0.020 | 0.017 |
| 24.75 | 0.019 | 0.023 | 0.023 | 0.017 | 0.016 | 0.014 |
| 25.25 | 0.026 | 0.019 | 0.016 | 0.011 | 0.013 | 0.012 |
| 25.75 | 0.015 | 0.009 | 0.009 | 0.009 | 0.013 | 0.015 |
| 26.25 | 0.003 | 0.007 | 0.012 | 0.015 | 0.020 | 0.025 |
| 26.75 | 0.010 | 0.020 | 0.032 | 0.032 | 0.038 | 0.041 |
| 27.25 | 0.042 | 0.049 | 0.058 | 0.054 | 0.060 | 0.057 |
| 27.75 | 0.078 | 0.075 | 0.075 | 0.067 | 0.070 | 0.061 |
| 28.25 | 0.084 | 0.078 | 0.071 | 0.063 | 0.059 | 0.052 |
| 28.75 | 0.073 | 0.056 | 0.046 | 0.040 | 0.034 | 0.032 |
| 29.25 | 0.033 | 0.025 | 0.020 | 0.019 | 0.017 | 0.016 |
| 29.75 | 0.014 | 0.013 | 0.009 | 0.009 | 0.008 | 0.008 |
| 30.25 | 0.005 | 0.004 | 0.003 | 0.003 | 0.003 | 0.004 |
| 30.75 | 0.000 | 0.001 | 0.001 | 0.002 | 0.002 | 0.002 |
| 31.25 | 0.000 | 0.001 | 0.001 | 0.001 | 0.001 | 0.002 |
| 31.75 | 0.000 | 0.000 | 0.001 | 0.001 | 0.001 | 0.001 |
| 32.25 | 0.000 | 0.000 | 0.000 | 0.001 | 0.001 | 0.001 |
| 32.75 | 0.000 | 0.000 | 0.000 | 0.000 | 0.001 | 0.001 |
| 33.25 | 0.000 | 0.000 | 0.000 | 0.000 | 0.001 | 0.001 |
| 33.75 | 0.000 | 0.000 | 0.000 | 0.000 | 0.001 | 0.001 |
| 34.25 | 0.000 | 0.000 | 0.000 | 0.000 | 0.001 | 0.001 |

The spectrum of K in 1/THz, smoothed by a Gaussian of σ = 0.30 THz, up to 34.2 THz and without the empty rows:

| THz | Harmonic | 300 K | 475 K | 650 K | 825 K | 1000 K |
| --- | --- | --- | --- | --- | --- | --- |
| 0.25 | 0.004 | 0.005 | 0.006 | 0.007 | 0.010 | 0.011 |
| 0.75 | 0.026 | 0.035 | 0.040 | 0.039 | 0.044 | 0.048 |
| 1.25 | 0.061 | 0.074 | 0.080 | 0.081 | 0.088 | 0.094 |
| 1.75 | 0.077 | 0.093 | 0.103 | 0.119 | 0.137 | 0.147 |
| 2.25 | 0.104 | 0.139 | 0.150 | 0.179 | 0.199 | 0.207 |
| 2.75 | 0.204 | 0.222 | 0.231 | 0.240 | 0.238 | 0.251 |
| 3.25 | 0.277 | 0.257 | 0.262 | 0.253 | 0.250 | 0.260 |
| 3.75 | 0.253 | 0.249 | 0.238 | 0.248 | 0.262 | 0.263 |
| 4.25 | 0.204 | 0.232 | 0.231 | 0.248 | 0.244 | 0.238 |
| 4.75 | 0.220 | 0.234 | 0.232 | 0.218 | 0.183 | 0.162 |
| 5.25 | 0.248 | 0.196 | 0.169 | 0.132 | 0.112 | 0.098 |
| 5.75 | 0.163 | 0.094 | 0.082 | 0.069 | 0.066 | 0.059 |
| 6.25 | 0.045 | 0.047 | 0.048 | 0.044 | 0.044 | 0.041 |
| 6.75 | 0.038 | 0.039 | 0.041 | 0.035 | 0.033 | 0.032 |
| 7.25 | 0.033 | 0.031 | 0.029 | 0.026 | 0.025 | 0.023 |
| 7.75 | 0.019 | 0.016 | 0.017 | 0.017 | 0.016 | 0.016 |
| 8.25 | 0.008 | 0.009 | 0.010 | 0.011 | 0.010 | 0.011 |
| 8.75 | 0.002 | 0.005 | 0.006 | 0.007 | 0.007 | 0.008 |
| 9.25 | 0.001 | 0.003 | 0.004 | 0.005 | 0.005 | 0.006 |
| 9.75 | 0.002 | 0.003 | 0.003 | 0.004 | 0.004 | 0.005 |
| 10.25 | 0.003 | 0.003 | 0.004 | 0.004 | 0.004 | 0.004 |
| 10.75 | 0.003 | 0.003 | 0.003 | 0.003 | 0.003 | 0.003 |
| 11.25 | 0.002 | 0.003 | 0.003 | 0.003 | 0.003 | 0.003 |
| 11.75 | 0.000 | 0.001 | 0.002 | 0.002 | 0.002 | 0.002 |
| 12.25 | 0.000 | 0.001 | 0.001 | 0.001 | 0.001 | 0.002 |
| 12.75 | 0.000 | 0.001 | 0.001 | 0.001 | 0.001 | 0.001 |
| 13.25 | 0.000 | 0.000 | 0.001 | 0.001 | 0.001 | 0.001 |
| 13.75 | 0.000 | 0.000 | 0.001 | 0.001 | 0.001 | 0.001 |
| 14.25 | 0.000 | 0.000 | 0.000 | 0.001 | 0.001 | 0.001 |
| 14.75 | 0.000 | 0.000 | 0.000 | 0.001 | 0.001 | 0.001 |
| 15.25 | 0.000 | 0.000 | 0.000 | 0.000 | 0.000 | 0.001 |

The spectrum of V in 1/THz, smoothed by a Gaussian of σ = 0.30 THz, up to 34.2 THz and without the empty rows:

| THz | Harmonic | 300 K | 475 K | 650 K | 825 K | 1000 K |
| --- | --- | --- | --- | --- | --- | --- |
| 0.25 | 0.005 | 0.004 | 0.004 | 0.006 | 0.008 | 0.010 |
| 0.75 | 0.027 | 0.031 | 0.033 | 0.035 | 0.041 | 0.043 |
| 1.25 | 0.061 | 0.066 | 0.071 | 0.073 | 0.080 | 0.081 |
| 1.75 | 0.083 | 0.089 | 0.096 | 0.098 | 0.103 | 0.104 |
| 2.25 | 0.111 | 0.106 | 0.106 | 0.106 | 0.105 | 0.106 |
| 2.75 | 0.094 | 0.089 | 0.090 | 0.092 | 0.086 | 0.086 |
| 3.25 | 0.070 | 0.069 | 0.072 | 0.073 | 0.067 | 0.065 |
| 3.75 | 0.063 | 0.058 | 0.058 | 0.058 | 0.052 | 0.050 |
| 4.25 | 0.054 | 0.050 | 0.047 | 0.048 | 0.042 | 0.042 |
| 4.75 | 0.049 | 0.043 | 0.044 | 0.044 | 0.039 | 0.039 |
| 5.25 | 0.046 | 0.039 | 0.039 | 0.038 | 0.038 | 0.039 |
| 5.75 | 0.033 | 0.037 | 0.041 | 0.043 | 0.045 | 0.047 |
| 6.25 | 0.058 | 0.066 | 0.066 | 0.067 | 0.064 | 0.065 |
| 6.75 | 0.107 | 0.099 | 0.094 | 0.084 | 0.081 | 0.075 |
| 7.25 | 0.079 | 0.071 | 0.070 | 0.062 | 0.064 | 0.058 |
| 7.75 | 0.023 | 0.028 | 0.032 | 0.034 | 0.035 | 0.035 |
| 8.25 | 0.011 | 0.016 | 0.019 | 0.020 | 0.022 | 0.023 |
| 8.75 | 0.009 | 0.013 | 0.015 | 0.017 | 0.020 | 0.021 |
| 9.25 | 0.015 | 0.019 | 0.021 | 0.025 | 0.026 | 0.028 |
| 9.75 | 0.043 | 0.042 | 0.042 | 0.046 | 0.044 | 0.045 |
| 10.25 | 0.070 | 0.062 | 0.059 | 0.059 | 0.055 | 0.056 |
| 10.75 | 0.052 | 0.049 | 0.047 | 0.048 | 0.043 | 0.046 |
| 11.25 | 0.035 | 0.031 | 0.030 | 0.030 | 0.028 | 0.030 |
| 11.75 | 0.007 | 0.011 | 0.013 | 0.016 | 0.018 | 0.020 |
| 12.25 | 0.000 | 0.005 | 0.008 | 0.011 | 0.015 | 0.018 |
| 12.75 | 0.000 | 0.004 | 0.008 | 0.012 | 0.015 | 0.019 |
| 13.25 | 0.000 | 0.005 | 0.009 | 0.014 | 0.017 | 0.020 |
| 13.75 | 0.000 | 0.008 | 0.013 | 0.019 | 0.021 | 0.025 |
| 14.25 | 0.005 | 0.019 | 0.024 | 0.030 | 0.031 | 0.035 |
| 14.75 | 0.043 | 0.046 | 0.045 | 0.046 | 0.045 | 0.045 |
| 15.25 | 0.061 | 0.062 | 0.057 | 0.059 | 0.058 | 0.051 |
| 15.75 | 0.072 | 0.072 | 0.066 | 0.063 | 0.057 | 0.049 |
| 16.25 | 0.077 | 0.075 | 0.060 | 0.047 | 0.038 | 0.032 |
| 16.75 | 0.064 | 0.036 | 0.028 | 0.022 | 0.020 | 0.018 |
| 17.25 | 0.007 | 0.009 | 0.009 | 0.010 | 0.011 | 0.011 |
| 17.75 | 0.000 | 0.004 | 0.005 | 0.007 | 0.007 | 0.008 |
| 18.25 | 0.000 | 0.003 | 0.004 | 0.005 | 0.006 | 0.007 |
| 18.75 | 0.001 | 0.005 | 0.005 | 0.006 | 0.007 | 0.007 |
| 19.25 | 0.007 | 0.007 | 0.006 | 0.006 | 0.007 | 0.008 |
| 19.75 | 0.005 | 0.007 | 0.007 | 0.007 | 0.007 | 0.008 |
| 20.25 | 0.008 | 0.007 | 0.006 | 0.007 | 0.007 | 0.008 |
| 20.75 | 0.006 | 0.006 | 0.006 | 0.006 | 0.007 | 0.007 |
| 21.25 | 0.004 | 0.006 | 0.006 | 0.008 | 0.008 | 0.008 |
| 21.75 | 0.008 | 0.008 | 0.008 | 0.009 | 0.008 | 0.009 |
| 22.25 | 0.008 | 0.008 | 0.008 | 0.009 | 0.009 | 0.010 |
| 22.75 | 0.007 | 0.009 | 0.009 | 0.011 | 0.012 | 0.013 |
| 23.25 | 0.008 | 0.010 | 0.012 | 0.013 | 0.015 | 0.015 |
| 23.75 | 0.013 | 0.015 | 0.017 | 0.015 | 0.018 | 0.016 |
| 24.25 | 0.018 | 0.016 | 0.019 | 0.016 | 0.018 | 0.015 |
| 24.75 | 0.017 | 0.021 | 0.020 | 0.015 | 0.014 | 0.012 |
| 25.25 | 0.024 | 0.017 | 0.014 | 0.010 | 0.011 | 0.011 |
| 25.75 | 0.013 | 0.008 | 0.008 | 0.008 | 0.011 | 0.014 |
| 26.25 | 0.003 | 0.007 | 0.012 | 0.015 | 0.020 | 0.024 |
| 26.75 | 0.011 | 0.021 | 0.032 | 0.032 | 0.037 | 0.039 |
| 27.25 | 0.040 | 0.046 | 0.054 | 0.050 | 0.054 | 0.052 |
| 27.75 | 0.067 | 0.067 | 0.064 | 0.058 | 0.061 | 0.054 |
| 28.25 | 0.072 | 0.069 | 0.061 | 0.056 | 0.052 | 0.047 |
| 28.75 | 0.066 | 0.052 | 0.042 | 0.037 | 0.032 | 0.030 |
| 29.25 | 0.032 | 0.027 | 0.021 | 0.020 | 0.018 | 0.017 |
| 29.75 | 0.019 | 0.016 | 0.011 | 0.009 | 0.008 | 0.007 |
| 30.25 | 0.007 | 0.004 | 0.003 | 0.003 | 0.003 | 0.003 |
| 30.75 | 0.000 | 0.001 | 0.001 | 0.001 | 0.002 | 0.002 |
| 31.25 | 0.000 | 0.000 | 0.001 | 0.001 | 0.001 | 0.001 |
| 31.75 | 0.000 | 0.000 | 0.000 | 0.001 | 0.001 | 0.001 |
| 32.25 | 0.000 | 0.000 | 0.000 | 0.000 | 0.001 | 0.001 |
| 32.75 | 0.000 | 0.000 | 0.000 | 0.000 | 0.000 | 0.001 |

The spectrum of Rb in 1/THz, smoothed by a Gaussian of σ = 0.30 THz, up to 34.2 THz and without the empty rows:

| THz | Harmonic | 300 K | 475 K | 650 K | 825 K | 1000 K |
| --- | --- | --- | --- | --- | --- | --- |
| 0.25 | 0.014 | 0.013 | 0.012 | 0.014 | 0.017 | 0.021 |
| 0.75 | 0.122 | 0.107 | 0.101 | 0.094 | 0.091 | 0.102 |
| 1.25 | 0.231 | 0.222 | 0.246 | 0.227 | 0.221 | 0.224 |
| 1.75 | 0.231 | 0.281 | 0.323 | 0.342 | 0.373 | 0.372 |
| 2.25 | 0.338 | 0.392 | 0.398 | 0.433 | 0.450 | 0.444 |
| 2.75 | 0.400 | 0.411 | 0.384 | 0.383 | 0.351 | 0.349 |
| 3.25 | 0.346 | 0.282 | 0.251 | 0.224 | 0.207 | 0.207 |
| 3.75 | 0.167 | 0.134 | 0.125 | 0.115 | 0.114 | 0.108 |
| 4.25 | 0.070 | 0.065 | 0.064 | 0.063 | 0.064 | 0.060 |
| 4.75 | 0.033 | 0.035 | 0.035 | 0.036 | 0.038 | 0.035 |
| 5.25 | 0.020 | 0.020 | 0.020 | 0.021 | 0.022 | 0.021 |
| 5.75 | 0.009 | 0.011 | 0.012 | 0.013 | 0.014 | 0.014 |
| 6.25 | 0.004 | 0.007 | 0.008 | 0.009 | 0.010 | 0.010 |
| 6.75 | 0.005 | 0.006 | 0.007 | 0.007 | 0.007 | 0.008 |
| 7.25 | 0.003 | 0.004 | 0.004 | 0.005 | 0.005 | 0.005 |
| 7.75 | 0.001 | 0.002 | 0.003 | 0.003 | 0.004 | 0.004 |
| 8.25 | 0.000 | 0.001 | 0.002 | 0.002 | 0.002 | 0.003 |
| 8.75 | 0.000 | 0.001 | 0.001 | 0.001 | 0.002 | 0.002 |
| 9.25 | 0.000 | 0.001 | 0.001 | 0.001 | 0.001 | 0.002 |
| 9.75 | 0.000 | 0.001 | 0.001 | 0.001 | 0.001 | 0.001 |
| 10.25 | 0.000 | 0.001 | 0.001 | 0.001 | 0.001 | 0.001 |
| 10.75 | 0.000 | 0.001 | 0.001 | 0.001 | 0.001 | 0.001 |
| 11.25 | 0.000 | 0.000 | 0.000 | 0.001 | 0.001 | 0.001 |
| 11.75 | 0.000 | 0.000 | 0.000 | 0.000 | 0.000 | 0.001 |

The spectrum of Ag in 1/THz, smoothed by a Gaussian of σ = 0.30 THz, up to 34.2 THz and without the empty rows:

| THz | Harmonic | 300 K | 475 K | 650 K | 825 K | 1000 K |
| --- | --- | --- | --- | --- | --- | --- |
| 0.25 | 0.014 | 0.021 | 0.026 | 0.041 | 0.072 | 0.088 |
| 0.75 | 0.119 | 0.171 | 0.197 | 0.259 | 0.336 | 0.366 |
| 1.25 | 0.346 | 0.408 | 0.454 | 0.494 | 0.499 | 0.507 |
| 1.75 | 0.484 | 0.475 | 0.484 | 0.439 | 0.375 | 0.362 |
| 2.25 | 0.413 | 0.362 | 0.319 | 0.278 | 0.239 | 0.215 |
| 2.75 | 0.232 | 0.202 | 0.178 | 0.158 | 0.147 | 0.133 |
| 3.25 | 0.129 | 0.112 | 0.105 | 0.095 | 0.090 | 0.086 |
| 3.75 | 0.081 | 0.072 | 0.068 | 0.063 | 0.063 | 0.059 |
| 4.25 | 0.057 | 0.054 | 0.047 | 0.045 | 0.045 | 0.043 |
| 4.75 | 0.043 | 0.040 | 0.035 | 0.034 | 0.032 | 0.032 |
| 5.25 | 0.035 | 0.028 | 0.026 | 0.024 | 0.024 | 0.024 |
| 5.75 | 0.017 | 0.016 | 0.016 | 0.016 | 0.017 | 0.017 |
| 6.25 | 0.006 | 0.010 | 0.010 | 0.011 | 0.012 | 0.012 |
| 6.75 | 0.006 | 0.008 | 0.008 | 0.009 | 0.009 | 0.010 |
| 7.25 | 0.004 | 0.006 | 0.006 | 0.007 | 0.007 | 0.008 |
| 7.75 | 0.001 | 0.003 | 0.004 | 0.005 | 0.006 | 0.006 |
| 8.25 | 0.000 | 0.002 | 0.003 | 0.004 | 0.004 | 0.005 |
| 8.75 | 0.000 | 0.001 | 0.002 | 0.003 | 0.003 | 0.003 |
| 9.25 | 0.000 | 0.001 | 0.001 | 0.002 | 0.002 | 0.003 |
| 9.75 | 0.000 | 0.001 | 0.001 | 0.001 | 0.002 | 0.002 |
| 10.25 | 0.000 | 0.001 | 0.001 | 0.001 | 0.002 | 0.002 |
| 10.75 | 0.001 | 0.001 | 0.001 | 0.002 | 0.002 | 0.002 |
| 11.25 | 0.002 | 0.002 | 0.002 | 0.002 | 0.002 | 0.002 |
| 11.75 | 0.000 | 0.001 | 0.001 | 0.001 | 0.001 | 0.001 |
| 12.25 | 0.000 | 0.000 | 0.001 | 0.001 | 0.001 | 0.001 |
| 12.75 | 0.000 | 0.000 | 0.000 | 0.001 | 0.001 | 0.001 |
| 13.25 | 0.000 | 0.000 | 0.000 | 0.000 | 0.001 | 0.001 |
| 13.75 | 0.000 | 0.000 | 0.000 | 0.000 | 0.000 | 0.001 |

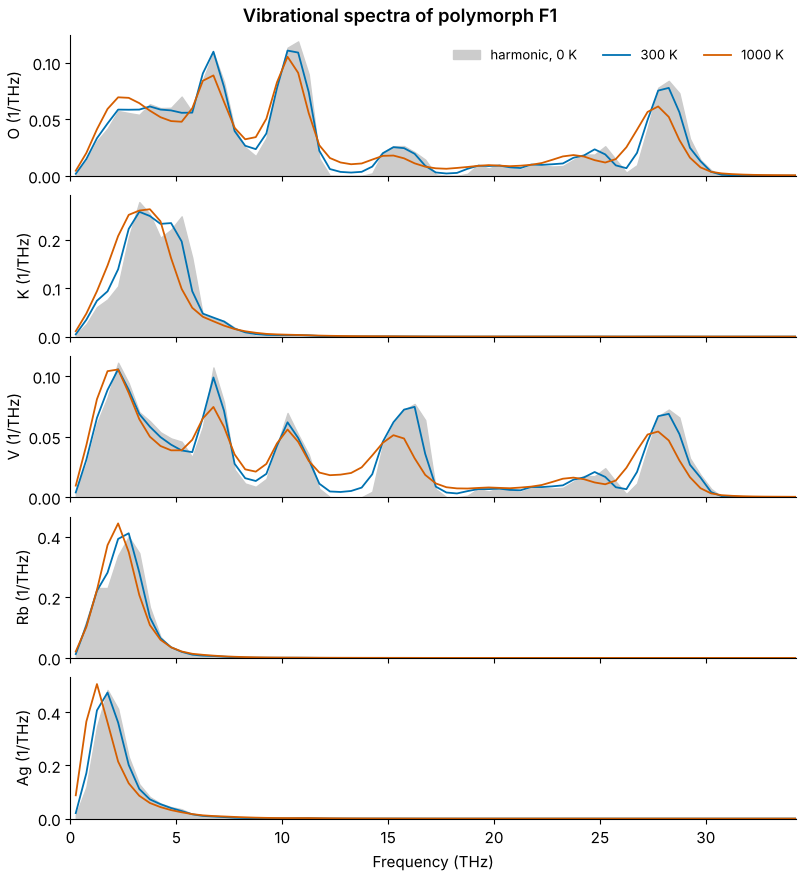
Each element's vibrational spectrum in polymorph F1, from its velocities at 300 and 1000 K, over the harmonic spectrum of the same box at 0 K (grey). Each curve has an area of 1.

Each element's mean frequency is the first moment of its spectrum before smoothing, from 0.2 THz to a quarter above the highest harmonic mode. Broad tails count in it, so it can rise while the peaks fall. The table has it in THz, with the error from the scatter between parts of the run, and its change from the harmonic one.

| Element | Harmonic | 300 K | 475 K | 650 K | 825 K | 1000 K |
| --- | --- | --- | --- | --- | --- | --- |
| O | 12.33 | 12.23 ± 0.02 (−0.8%) | 12.12 ± 0.08 (−1.7%) | 11.82 ± 0.17 (−4.1%) | 12.01 ± 0.11 (−2.6%) | 11.90 ± 0.12 (−3.5%) |
| K | 4.09 | 3.97 ± 0.01 (−3.0%) | 3.91 ± 0.03 (−4.4%) | 3.82 ± 0.02 (−6.6%) | 3.73 ± 0.02 (−8.8%) | 3.67 ± 0.02 (−10.3%) |
| V | 12.01 | 12.00 ± 0.04 (−0.1%) | 11.76 ± 0.06 (−2.1%) | 11.51 ± 0.13 (−4.1%) | 11.62 ± 0.11 (−3.3%) | 11.50 ± 0.13 (−4.2%) |
| Rb | 2.57 | 2.55 ± 0.01 (−0.6%) | 2.52 ± 0.01 (−2.0%) | 2.52 ± 0.02 (−1.8%) | 2.52 ± 0.01 (−2.0%) | 2.50 ± 0.02 (−2.6%) |
| Ag | 2.29 | 2.23 ± 0.04 (−2.4%) | 2.17 ± 0.01 (−5.0%) | 2.10 ± 0.02 (−8.1%) | 2.05 ± 0.02 (−10.5%) | 2.02 ± 0.01 (−11.9%) |

## Ion migration in KRbV3AgO9, polymorph F1

Barriers to a vacancy's hops by the climbing-image nudged elastic band, in a learned interatomic potential that is given the cell's charge. It asks whether any ion moves easily enough to conduct. Only single vacancies are followed. Interstitials, the cost of making a vacancy, its trapping by dopants, grain boundaries and electronic conduction are left out, and the nuclei are classical. The runs with vacancies failed. One hop of O was checked in DFT.

Polymorph F1 has several orderings. Only F1-1 was run, and it stands for orderings that have 81% of the weight at 300 K. No run is long enough for the orderings to come to equilibrium, so each keeps the one that it began with unless atoms are seen to move.

### The cell

The hops below are between the numbered atoms of the cell as the potential relaxed it.

Relaxed again in the learned potential, the cell has 60 atoms, with a = 10.045, b = 10.045 and c = 11.239 Å, α = 105.6°, β = 105.6° and γ = 62.6°. Its volume is 15.933 Å³ per atom, 1.9% more than in r²SCAN+rVV10. This is the smallest cell with its shortest edges, and all directions below refer to it.

(This table is printed above, under “Molecular dynamics of KRbV3AgO9, polymorph F1”.)

### Hops of an Ag vacancy

Taking out one Ag ion leaves a cell of charge -1, by the nominal charges, and that was given to the potential. The box was 2×2×1 cells, with 240 sites and a width of 10.7 Å. All energies are differences at one charge. In C2/c the cell's 4 Ag sites are of 1 kind, with 3 distinct hops of up to 6.5 Å. All were calculated. A longer hop, or a way through another element's sites, can be easier, so the barriers below are upper bounds in that respect.

For each hop both ends were relaxed, and a band of seven images between them was relaxed with its highest image climbing to the saddle, until no nudged force was over 0.03 eV/Å. Each band follows, with the moving ion's fractional coordinates. Energies are measured from the lowest point of all the bands, which is the vacancy's lowest form and can lie between two sites. A band can settle on a ridge or fail to converge, so those that failed, and those within 0.25 eV of the highest crossing, were tried twice more from other starts. The lowest is kept.

Hop 1 takes the ion from the site of atom 58 in cell [1 0 −1] to that of atom 57. At the highest image its neighbours are O at 2.13, O at 2.13, O at 2.53, O at 2.59, O at 3.28, V at 3.38 Å. The tries that converged had saddles at 0.253, 0.251 and 0.250 eV.

| Path (Å) | x | y | z | Energy (eV) |
| --- | --- | --- | --- | --- |
| 0.00 | 1.030 | 0.331 | -0.075 | 0.000 |
| 0.48 | 1.036 | 0.355 | -0.062 | 0.032 |
| 0.96 | 1.034 | 0.393 | -0.045 | 0.140 |
| 1.44 | 1.022 | 0.440 | -0.026 | 0.246 |
| 1.92 | 1.005 | 0.486 | -0.005 | 0.248 |
| 2.40 | 0.990 | 0.527 | 0.014 | 0.250 |
| 2.99 | 0.970 | 0.586 | 0.040 | 0.204 |
| 3.58 | 0.963 | 0.637 | 0.061 | 0.051 |
| 4.16 | 0.970 | 0.669 | 0.075 | 0.002 |

Hop 2 takes the ion from the site of atom 59 in cell [1 1 0] to that of atom 57. At the highest image its neighbours are O at 2.04, O at 2.05, K at 2.80, K at 2.81, O at 3.07, V at 3.22 Å. The tries that converged had saddles at 2.564, 2.566 and 2.556 eV.

| Path (Å) | x | y | z | Energy (eV) |
| --- | --- | --- | --- | --- |
| 0.00 | 1.320 | 1.024 | 0.413 | 0.002 |
| 1.19 | 1.299 | 0.994 | 0.404 | 0.155 |
| 2.38 | 1.239 | 0.947 | 0.390 | 0.917 |
| 3.58 | 1.183 | 0.898 | 0.354 | 1.836 |
| 4.77 | 1.131 | 0.839 | 0.270 | 2.556 |
| 5.88 | 1.091 | 0.783 | 0.192 | 1.792 |
| 6.99 | 1.042 | 0.736 | 0.140 | 0.755 |
| 8.10 | 0.996 | 0.700 | 0.105 | 0.141 |
| 9.21 | 0.976 | 0.680 | 0.087 | 0.002 |

Hop 3 takes the ion from the site of atom 59 in cell [0 0 0] to that of atom 58. At the highest image its neighbours are O at 2.21, O at 2.22, O at 2.44, O at 2.47, V at 2.73, V at 2.75 Å. The tries that converged had saddles at 1.826, 1.712 and 1.773 eV.

| Path (Å) | x | y | z | Energy (eV) |
| --- | --- | --- | --- | --- |
| 0.00 | 0.324 | 0.025 | 0.412 | 0.004 |
| 1.22 | 0.309 | 0.002 | 0.435 | 0.193 |
| 2.44 | 0.261 | -0.008 | 0.502 | 0.817 |
| 3.64 | 0.202 | 0.026 | 0.583 | 1.487 |
| 4.84 | 0.159 | 0.071 | 0.664 | 1.712 |
| 5.97 | 0.131 | 0.140 | 0.750 | 1.361 |
| 7.10 | 0.084 | 0.220 | 0.819 | 0.804 |
| 8.23 | 0.041 | 0.298 | 0.880 | 0.174 |
| 9.36 | 0.024 | 0.324 | 0.912 | 0.003 |

A hop's forward barrier is its saddle less its start, and its backward one the saddle less its end. The last column is the furthest that any other atom ends from where it began, which is large when the hop rearranges its surroundings.

| Hop | Length (Å) | Start (eV) | Saddle (eV) | End (eV) | Forward (eV) | Back (eV) | Steps | Others move (Å) |
| --- | --- | --- | --- | --- | --- | --- | --- | --- |
| 1 | 3.43 | 0.000 | 0.250 | 0.002 | 0.250 | 0.248 | 72 | 0.27 |
| 2 | 5.99 | 0.002 | 2.556 | 0.002 | 2.554 | 2.554 | 291 | 0.33 |
| 3 | 6.41 | 0.004 | 1.712 | 0.003 | 1.708 | 1.709 | 118 | 0.28 |

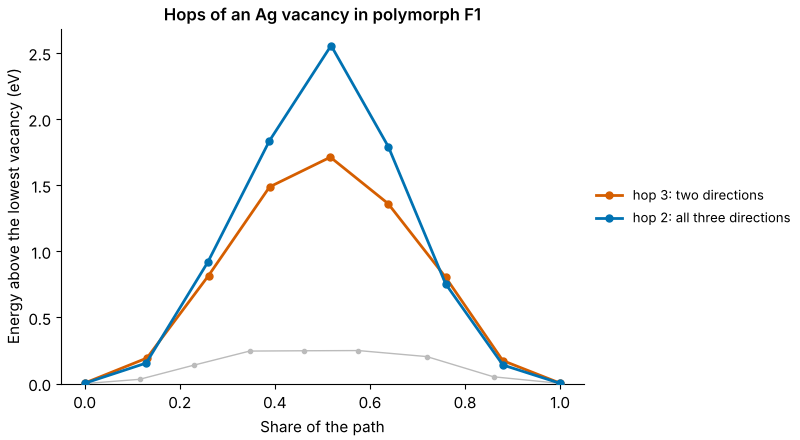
The energy along 3 hops of an Ag vacancy in polymorph F1, with a point for each image of the band. The coloured ones are those that first open a way across the crystal.

The ends also give a vacancy's energy on each kind of site. Where the lowest and highest differ, the vacancy can relax in more than one way.

| Atoms | Lowest end (eV) | Highest end (eV) |
| --- | --- | --- |
| 57, 58, 59 and 60 | 0.000 | 0.004 |

An easy hop may only rattle a vacancy between two sites. So the hops and their copies under the symmetry were added in order of their saddles, until they joined a site to its own image in another cell. That saddle, measured from the lowest vacancy, is the barrier to crossing the crystal.

| Crosses | Barrier (eV) | Set by hop |
| --- | --- | --- |
| within the (1 1 0) planes | 1.712 | 3 |
| in all three directions | 2.556 | 2 |

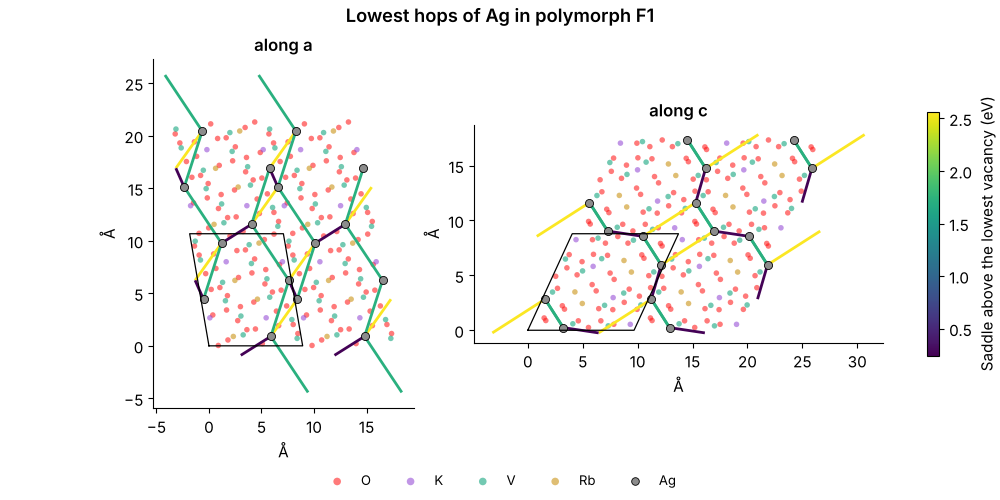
The Ag sites of polymorph F1 (outlined) and the hops between them whose saddles lie at most 2.56 eV above the lowest vacancy, drawn as straight lines and coloured by that height. They cross the crystal in all three directions. The black outline is the smallest cell (a, b, c = 10.04, 10.04, 11.24 Å; α, β, γ = 106°, 106°, 63°), whose axes needn't be the conventional cell's. Hops that overlap in projection may lie at different depths.

A vacancy's strain and charge reach its images, so the limiting hops were found again in 2×2×2 cells (480 sites, 17.6 Å wide). The largest of the changes in a hop's forward barrier, its backward barrier and its saddle's height above the band's lowest point is taken as the error, or 0.01 eV if it's less.

| Hop | The band's energies in the larger box (eV) | Forward and back there (eV) | In the first box (eV) |
| --- | --- | --- | --- |
| 2 | 0.000, 0.056, 0.571, 1.374, 2.246, 2.742, 1.565, 0.340, -0.001 | 2.742, 2.743 | 2.554, 2.554 |
| 3 | 0.000, 0.176, 0.821, 1.548, 1.849, 1.477, 0.838, 0.151, 0.000 | 1.849, 1.849 | 1.708, 1.709 |

An Ag vacancy crosses the crystal within the (1 1 0) planes over 1.71 ± 0.14 eV and in all three directions over 2.56 ± 0.19 eV. The error is the change in the limiting hop's own barrier in a larger box,
  though a way in more directions may need an earlier row's hop too, and share its error. It leaves out any change in that hop's height above the lowest vacancy, and the potential's own error.

With no vacancies put in, no diffusion of Ag through the framework was resolved in 40 ps at up to 1000 K.

### Hops of an O vacancy

Taking out one O ion leaves a cell of charge +2, by the nominal charges, and that was given to the potential. The box was 2×2×1 cells, with 240 sites and a width of 10.7 Å. All energies are differences at one charge. In C2/c the cell's 36 O sites are of 9 kinds, with 208 distinct hops of up to 6.5 Å. The shortest, and any others needed to join the sites, were calculated, 46 in all. A longer hop, or a way through another element's sites, can be easier, so the barriers below are upper bounds in that respect.

For each hop both ends were relaxed, and a band of seven images between them was relaxed with its highest image climbing to the saddle, until no nudged force was over 0.03 eV/Å. Each band follows, with the moving ion's fractional coordinates. Energies are measured from the lowest point of all the bands, which is the vacancy's lowest form and can lie between two sites. A band can settle on a ridge or fail to converge, so those that failed, and those within 0.25 eV of the highest crossing, were tried twice more from other starts. The lowest is kept.

In hops 11, 13, 28 and 34 the ends merged: once they were relaxed, no atom differed by 0.5 Å between them. There is then no real hop, since the two sites share one split vacancy, and such a pair counts as joined.

Hop 1 takes the ion from the site of atom 34 in cell [0 0 1] to that of atom 26. At the highest image its neighbours are V at 1.62, Ag at 2.28, K at 2.58, O at 2.59, O at 2.61, O at 2.81 Å. The tries that converged had saddles at 1.762 and 1.761 eV.

| Path (Å) | x | y | z | Energy (eV) |
| --- | --- | --- | --- | --- |
| 0.00 | 0.206 | 0.622 | 1.051 | 0.607 |
| 0.89 | 0.201 | 0.622 | 1.049 | 0.644 |
| 1.78 | 0.194 | 0.625 | 1.050 | 0.782 |
| 2.68 | 0.185 | 0.627 | 1.054 | 1.088 |
| 3.57 | 0.184 | 0.615 | 1.060 | 1.761 |
| 4.71 | 0.196 | 0.609 | 1.048 | 0.906 |
| 5.83 | 0.199 | 0.603 | 1.036 | 0.414 |
| 6.94 | 0.197 | 0.600 | 1.026 | 0.118 |
| 8.05 | 0.196 | 0.601 | 1.017 | 0.006 |

Hop 2 takes the ion from the site of atom 36 in cell [0 0 0] to that of atom 4. At the highest image its neighbours are V at 1.61, O at 2.59, O at 2.63, Rb at 2.76, O at 2.79, O at 2.91 Å.

| Path (Å) | x | y | z | Energy (eV) |
| --- | --- | --- | --- | --- |
| 0.00 | 0.471 | 0.032 | 0.607 | 0.481 |
| 1.47 | 0.461 | 0.069 | 0.619 | 1.162 |
| 2.93 | 0.436 | 0.139 | 0.632 | 1.123 |
| 4.42 | 0.402 | 0.168 | 0.670 | 1.560 |
| 5.76 | 0.363 | 0.162 | 0.696 | 1.135 |
| 7.13 | 0.293 | 0.199 | 0.751 | 1.104 |
| 8.48 | 0.261 | 0.218 | 0.799 | 1.371 |
| 9.82 | 0.248 | 0.212 | 0.843 | 0.575 |
| 11.15 | 0.247 | 0.190 | 0.865 | 0.249 |

Hop 3 takes the ion from the site of atom 27 in cell [0 1 0] to that of atom 11. At the highest image its neighbours are V at 1.61, K at 2.60, O at 2.61, O at 2.63, O at 2.73, Ag at 2.90 Å. The tries that converged had saddles at 1.639 and 1.638 eV.

| Path (Å) | x | y | z | Energy (eV) |
| --- | --- | --- | --- | --- |
| 0.00 | 0.154 | 1.093 | -0.037 | 0.274 |
| 2.05 | 0.130 | 1.113 | -0.003 | 0.971 |
| 4.12 | 0.131 | 1.116 | 0.038 | 1.200 |
| 6.16 | 0.135 | 1.043 | 0.105 | 1.151 |
| 8.19 | 0.168 | 0.956 | 0.185 | 1.638 |
| 9.50 | 0.187 | 0.930 | 0.215 | 1.235 |
| 10.81 | 0.195 | 0.933 | 0.230 | 1.153 |
| 12.12 | 0.248 | 0.914 | 0.228 | 1.085 |
| 13.43 | 0.253 | 0.923 | 0.230 | 0.475 |

Hop 4 takes the ion from the site of atom 30 in cell [0 −1 −1] to that of atom 27. At the highest image its neighbours are V at 1.67, V at 2.40, O at 2.59, O at 2.64, O at 2.72, O at 2.90 Å. The tries that converged had saddles at 0.844, 1.101 and 1.104 eV.

| Path (Å) | x | y | z | Energy (eV) |
| --- | --- | --- | --- | --- |
| 0.00 | 0.206 | -0.113 | -0.024 | 0.475 |
| 1.00 | 0.177 | -0.082 | -0.012 | 0.554 |
| 2.00 | 0.149 | -0.045 | 0.003 | 0.702 |
| 3.01 | 0.125 | 0.009 | 0.013 | 0.844 |
| 4.17 | 0.115 | 0.089 | 0.021 | 0.242 |
| 5.36 | 0.121 | 0.112 | 0.001 | 0.249 |
| 6.51 | 0.141 | 0.097 | -0.021 | 0.268 |
| 7.64 | 0.150 | 0.099 | -0.028 | 0.371 |
| 8.76 | 0.155 | 0.095 | -0.035 | 0.273 |

Hop 5 takes the ion from the site of atom 20 in cell [0 0 0] to that of atom 13. At the highest image its neighbours are V at 1.66, V at 2.24, O at 2.48, Rb at 2.68, O at 2.83, O at 3.00 Å. The tries that converged had saddles at 1.171, 1.182 and 1.178 eV.

| Path (Å) | x | y | z | Energy (eV) |
| --- | --- | --- | --- | --- |
| 0.00 | 0.110 | 0.476 | 0.355 | 0.479 |
| 0.70 | 0.128 | 0.457 | 0.358 | 0.542 |
| 1.41 | 0.148 | 0.431 | 0.367 | 0.839 |
| 2.12 | 0.158 | 0.399 | 0.374 | 1.171 |
| 2.64 | 0.165 | 0.361 | 0.372 | 1.015 |
| 3.15 | 0.175 | 0.319 | 0.367 | 0.666 |
| 3.68 | 0.184 | 0.283 | 0.363 | 0.400 |
| 4.20 | 0.188 | 0.259 | 0.362 | 0.279 |
| 4.70 | 0.189 | 0.247 | 0.363 | 0.254 |

Hop 6 takes the ion from the site of atom 17 in cell [0 0 0] to that of atom 16. At the highest image its neighbours are V at 1.73, V at 1.90, O at 2.76, O at 2.81, O at 2.92, Rb at 2.92 Å. The tries that converged had saddles at 1.760 and 1.764 eV.

| Path (Å) | x | y | z | Energy (eV) |
| --- | --- | --- | --- | --- |
| 0.00 | 0.789 | 0.452 | 0.195 | 0.608 |
| 0.89 | 0.805 | 0.439 | 0.199 | 0.646 |
| 1.78 | 0.820 | 0.427 | 0.199 | 0.784 |
| 2.68 | 0.831 | 0.420 | 0.198 | 1.087 |
| 3.58 | 0.840 | 0.416 | 0.200 | 1.760 |
| 4.70 | 0.861 | 0.398 | 0.208 | 0.915 |
| 5.82 | 0.884 | 0.376 | 0.216 | 0.420 |
| 6.93 | 0.904 | 0.356 | 0.221 | 0.122 |
| 8.03 | 0.916 | 0.345 | 0.223 | 0.009 |

Hop 7 takes the ion from the site of atom 19 in cell [0 0 0] to that of atom 3. At the highest image its neighbours are V at 1.63, O at 2.61, O at 2.61, O at 2.63, Rb at 2.94, K at 2.94 Å.

| Path (Å) | x | y | z | Energy (eV) |
| --- | --- | --- | --- | --- |
| 0.00 | 0.791 | 0.281 | 0.450 | 0.604 |
| 1.87 | 0.764 | 0.305 | 0.468 | 0.972 |
| 3.75 | 0.682 | 0.343 | 0.437 | 1.286 |
| 5.41 | 0.582 | 0.392 | 0.389 | 0.982 |
| 7.08 | 0.503 | 0.416 | 0.365 | 0.260 |
| 8.78 | 0.451 | 0.426 | 0.354 | 0.000 |
| 10.45 | 0.496 | 0.419 | 0.375 | 0.405 |
| 12.12 | 0.533 | 0.412 | 0.389 | 0.528 |
| 13.78 | 0.585 | 0.390 | 0.380 | 0.272 |

Hop 8 takes the ion from the site of atom 11 in cell [0 0 0] to that of atom 7. At the highest image its neighbours are V at 1.62, O at 2.63, O at 2.64, O at 2.64, Ag at 2.75, K at 2.78 Å. The tries that converged had saddles at 1.616, 1.623 and 1.614 eV.

| Path (Å) | x | y | z | Energy (eV) |
| --- | --- | --- | --- | --- |
| 0.00 | 0.161 | 0.942 | 0.194 | 0.708 |
| 1.81 | 0.155 | 0.941 | 0.191 | 0.902 |
| 3.62 | 0.172 | 0.951 | 0.195 | 0.266 |
| 5.44 | 0.207 | 0.941 | 0.188 | 0.120 |
| 7.25 | 0.271 | 0.913 | 0.176 | 1.001 |
| 9.07 | 0.349 | 0.904 | 0.170 | 1.614 |
| 10.65 | 0.407 | 0.905 | 0.153 | 1.042 |
| 12.26 | 0.447 | 0.937 | 0.135 | 0.590 |
| 13.88 | 0.440 | 0.978 | 0.095 | 0.274 |

Hop 9 takes the ion from the site of atom 31 in cell [1 0 0] to that of atom 15. At the highest image its neighbours are V at 1.77, V at 1.89, O at 2.69, O at 2.69, O at 2.76, O at 2.89 Å. The tries that converged had saddles at 1.457, 1.461 and 1.460 eV.

| Path (Å) | x | y | z | Energy (eV) |
| --- | --- | --- | --- | --- |
| 0.00 | 1.114 | 0.628 | 0.785 | 0.482 |
| 1.47 | 1.085 | 0.643 | 0.782 | 0.720 |
| 2.94 | 1.045 | 0.656 | 0.779 | 1.278 |
| 4.42 | 1.011 | 0.676 | 0.771 | 1.457 |
| 5.87 | 0.987 | 0.686 | 0.771 | 1.391 |
| 7.35 | 0.933 | 0.711 | 0.771 | 1.411 |
| 8.83 | 0.841 | 0.749 | 0.720 | 1.017 |
| 10.30 | 0.787 | 0.759 | 0.694 | 0.313 |
| 11.76 | 0.772 | 0.745 | 0.672 | 0.010 |

Hop 16 takes the ion from the site of atom 30 in cell [0 0 −1] to that of atom 7. At the highest image its neighbours are V at 1.68, V at 2.34, O at 2.53, O at 2.69, O at 2.72, Rb at 2.79 Å. The tries that converged had saddles at 1.713 and 1.714 eV.

| Path (Å) | x | y | z | Energy (eV) |
| --- | --- | --- | --- | --- |
| 0.00 | 0.310 | 0.787 | -0.029 | 0.255 |
| 1.50 | 0.311 | 0.798 | -0.016 | 0.661 |
| 3.01 | 0.303 | 0.822 | -0.010 | 0.879 |
| 4.52 | 0.289 | 0.837 | -0.027 | 0.759 |
| 6.02 | 0.306 | 0.888 | -0.032 | 1.713 |
| 7.38 | 0.342 | 0.976 | 0.002 | 0.606 |
| 8.73 | 0.389 | 1.008 | 0.051 | 0.358 |
| 10.08 | 0.433 | 0.985 | 0.089 | 0.393 |
| 11.42 | 0.440 | 0.975 | 0.097 | 0.271 |

Hop 17 takes the ion from the site of atom 20 in cell [1 0 0] to that of atom 17. At the highest image its neighbours are V at 1.65, O at 2.76, O at 2.76, O at 2.78, O at 2.81, Rb at 2.82 Å.

| Path (Å) | x | y | z | Energy (eV) |
| --- | --- | --- | --- | --- |
| 0.00 | 1.032 | 0.561 | 0.394 | 0.008 |
| 1.53 | 1.026 | 0.571 | 0.393 | 0.289 |
| 3.06 | 1.031 | 0.548 | 0.381 | 1.437 |
| 4.61 | 1.027 | 0.481 | 0.364 | 2.655 |
| 6.17 | 0.986 | 0.386 | 0.321 | 2.887 |
| 7.02 | 0.952 | 0.375 | 0.274 | 2.149 |
| 7.88 | 0.929 | 0.369 | 0.247 | 1.140 |
| 8.75 | 0.910 | 0.362 | 0.233 | 0.765 |
| 9.63 | 0.898 | 0.356 | 0.226 | 0.708 |

Hop 19 takes the ion from the site of atom 33 in cell [0 0 0] to that of atom 10. At the highest image its neighbours are V at 1.87, V at 2.08, Ag at 2.35, O at 2.80, Ag at 2.82, O at 2.82 Å.

| Path (Å) | x | y | z | Energy (eV) |
| --- | --- | --- | --- | --- |
| 0.00 | 0.422 | 0.800 | 0.472 | 0.250 |
| 1.23 | 0.440 | 0.815 | 0.469 | 0.384 |
| 2.46 | 0.463 | 0.830 | 0.461 | 0.899 |
| 3.67 | 0.484 | 0.841 | 0.445 | 1.860 |
| 4.86 | 0.504 | 0.853 | 0.422 | 2.307 |
| 6.73 | 0.493 | 0.870 | 0.406 | 2.214 |
| 8.60 | 0.517 | 0.889 | 0.372 | 1.493 |
| 10.46 | 0.546 | 0.891 | 0.362 | 0.466 |
| 12.31 | 0.584 | 0.884 | 0.353 | 0.006 |

Hop 20 takes the ion from the site of atom 24 in cell [1 0 0] to that of atom 2. At the highest image its neighbours are V at 1.70, V at 2.23, Ag at 2.39, O at 2.50, O at 2.82, O at 2.89 Å. The tries that converged had saddles at 1.373, 1.366 and 1.373 eV.

| Path (Å) | x | y | z | Energy (eV) |
| --- | --- | --- | --- | --- |
| 0.00 | 1.074 | 0.750 | 0.274 | 0.480 |
| 0.59 | 1.052 | 0.760 | 0.273 | 0.516 |
| 1.18 | 1.022 | 0.770 | 0.268 | 0.633 |
| 1.75 | 0.980 | 0.782 | 0.261 | 0.872 |
| 2.32 | 0.936 | 0.792 | 0.255 | 1.191 |
| 2.89 | 0.897 | 0.800 | 0.253 | 1.366 |
| 3.61 | 0.871 | 0.808 | 0.261 | 0.918 |
| 4.32 | 0.861 | 0.813 | 0.274 | 0.356 |
| 5.01 | 0.860 | 0.816 | 0.278 | 0.274 |

Hop 21 takes the ion from the site of atom 36 in cell [0 0 0] to that of atom 14. At the highest image its neighbours are V at 1.69, V at 2.32, Ag at 2.33, O at 2.49, O at 2.82, O at 2.99 Å. The tries that converged had saddles at 1.353, 1.352 and 1.359 eV.

| Path (Å) | x | y | z | Energy (eV) |
| --- | --- | --- | --- | --- |
| 0.00 | 0.469 | 0.036 | 0.608 | 0.474 |
| 0.89 | 0.435 | 0.063 | 0.608 | 0.550 |
| 1.77 | 0.386 | 0.091 | 0.604 | 0.713 |
| 2.63 | 0.319 | 0.115 | 0.594 | 1.038 |
| 3.49 | 0.254 | 0.133 | 0.587 | 1.352 |
| 4.08 | 0.229 | 0.140 | 0.591 | 1.115 |
| 4.67 | 0.215 | 0.147 | 0.600 | 0.539 |
| 5.26 | 0.211 | 0.153 | 0.607 | 0.285 |
| 5.83 | 0.209 | 0.154 | 0.607 | 0.249 |

Hop 23 takes the ion from the site of atom 21 in cell [1 0 1] to that of atom 12. At the highest image its neighbours are V at 1.76, V at 1.96, O at 2.50, Ag at 2.53, O at 2.63, Ag at 2.77 Å. The tries that converged had saddles at 1.422, 1.422 and 1.422 eV.

| Path (Å) | x | y | z | Energy (eV) |
| --- | --- | --- | --- | --- |
| 0.00 | 1.112 | 0.424 | 1.149 | 0.006 |
| 1.45 | 1.045 | 0.423 | 1.136 | 0.497 |
| 2.90 | 0.990 | 0.425 | 1.121 | 1.215 |
| 4.37 | 0.929 | 0.440 | 1.108 | 1.077 |
| 5.82 | 0.912 | 0.441 | 1.097 | 1.422 |
| 6.63 | 0.890 | 0.443 | 1.081 | 1.041 |
| 7.43 | 0.857 | 0.445 | 1.050 | 0.626 |
| 8.23 | 0.822 | 0.433 | 1.013 | 0.344 |
| 9.03 | 0.798 | 0.420 | 0.989 | 0.249 |

Hop 24 takes the ion from the site of atom 22 in cell [0 0 0] to that of atom 9. At the highest image its neighbours are Ag at 2.38, Ag at 2.39, K at 2.52, K at 2.54, O at 2.56, V at 2.97 Å.

| Path (Å) | x | y | z | Energy (eV) |
| --- | --- | --- | --- | --- |
| 0.00 | 0.929 | 0.217 | 0.694 | 0.274 |
| 1.08 | 0.923 | 0.206 | 0.696 | 0.405 |
| 2.18 | 0.919 | 0.184 | 0.696 | 0.900 |
| 3.28 | 0.894 | 0.159 | 0.720 | 3.374 |
| 4.41 | 0.854 | 0.132 | 0.772 | 4.834 |
| 5.48 | 0.833 | 0.090 | 0.800 | 2.528 |
| 6.57 | 0.815 | 0.081 | 0.808 | 0.904 |
| 7.66 | 0.794 | 0.079 | 0.807 | 0.413 |
| 8.76 | 0.783 | 0.071 | 0.806 | 0.274 |

Hop 26 takes the ion from the site of atom 28 in cell [0 0 0] to that of atom 15. At the highest image its neighbours are V at 1.78, V at 1.99, Ag at 2.36, O at 2.65, O at 2.77, O at 2.77 Å. The tries that converged had saddles at 0.814, 0.816 and 0.817 eV.

| Path (Å) | x | y | z | Energy (eV) |
| --- | --- | --- | --- | --- |
| 0.00 | 0.897 | 0.843 | 0.512 | 0.481 |
| 1.68 | 0.893 | 0.804 | 0.566 | 0.674 |
| 3.36 | 0.889 | 0.767 | 0.605 | 0.785 |
| 5.03 | 0.884 | 0.756 | 0.604 | 0.495 |
| 6.69 | 0.886 | 0.761 | 0.581 | 0.263 |
| 8.36 | 0.893 | 0.772 | 0.559 | 0.400 |
| 10.02 | 0.888 | 0.771 | 0.552 | 0.814 |
| 11.76 | 0.865 | 0.759 | 0.589 | 0.684 |
| 13.51 | 0.813 | 0.749 | 0.652 | 0.476 |

Hop 27 takes the ion from the site of atom 11 in cell [0 0 0] to that of atom 10. At the highest image its neighbours are V at 1.65, K at 2.58, O at 2.60, Ag at 2.62, O at 2.68, O at 2.79 Å. The tries that converged had saddles at 1.456 and 1.473 eV.

| Path (Å) | x | y | z | Energy (eV) |
| --- | --- | --- | --- | --- |
| 0.00 | 0.192 | 0.943 | 0.191 | 0.249 |
| 2.05 | 0.284 | 0.884 | 0.237 | 0.749 |
| 4.12 | 0.446 | 0.812 | 0.250 | 1.456 |
| 6.01 | 0.510 | 0.859 | 0.247 | 0.622 |
| 7.91 | 0.472 | 0.897 | 0.249 | 0.757 |
| 9.81 | 0.415 | 0.899 | 0.229 | 1.128 |
| 11.72 | 0.384 | 0.931 | 0.225 | 1.303 |
| 13.65 | 0.450 | 0.904 | 0.264 | 0.851 |
| 15.56 | 0.542 | 0.905 | 0.342 | 0.274 |

Hop 29 takes the ion from the site of atom 26 in cell [0 0 0] to that of atom 4. At the highest image its neighbours are V at 1.87, V at 1.92, O at 2.67, O at 2.67, O at 2.77, O at 2.77 Å. The tries that converged had saddles at 1.756 and 1.731 eV.

| Path (Å) | x | y | z | Energy (eV) |
| --- | --- | --- | --- | --- |
| 0.00 | 0.403 | 0.465 | 0.847 | 0.478 |
| 1.11 | 0.396 | 0.442 | 0.844 | 0.590 |
| 2.22 | 0.385 | 0.415 | 0.838 | 1.021 |
| 3.33 | 0.363 | 0.376 | 0.830 | 1.598 |
| 4.45 | 0.341 | 0.341 | 0.830 | 1.731 |
| 5.65 | 0.313 | 0.308 | 0.832 | 1.623 |
| 6.85 | 0.284 | 0.269 | 0.826 | 1.100 |
| 8.04 | 0.268 | 0.241 | 0.822 | 0.704 |
| 9.24 | 0.257 | 0.224 | 0.823 | 0.605 |

Hop 30 takes the ion from the site of atom 34 in cell [0 0 0] to that of atom 16. At the highest image its neighbours are V at 1.67, K at 2.60, O at 2.71, O at 2.79, O at 2.93, O at 2.93 Å.

| Path (Å) | x | y | z | Energy (eV) |
| --- | --- | --- | --- | --- |
| 0.00 | 0.223 | 0.604 | 0.048 | 0.607 |
| 1.95 | 0.316 | 0.543 | 0.044 | 0.733 |
| 3.91 | 0.448 | 0.497 | 0.042 | 1.023 |
| 5.89 | 0.469 | 0.513 | 0.050 | 0.415 |
| 7.84 | 0.461 | 0.520 | 0.060 | 0.932 |
| 9.78 | 0.519 | 0.523 | 0.111 | 2.604 |
| 11.26 | 0.539 | 0.526 | 0.124 | 1.783 |
| 12.75 | 0.562 | 0.528 | 0.135 | 0.299 |
| 14.23 | 0.590 | 0.522 | 0.146 | 0.005 |

Hop 31 takes the ion from the site of atom 20 in cell [1 0 0] to that of atom 2. At the highest image its neighbours are V at 1.67, V at 2.51, O at 2.56, O at 2.70, Rb at 2.79, O at 2.94 Å. The tries that converged had saddles at 1.552, 1.547 and 1.555 eV.

| Path (Å) | x | y | z | Energy (eV) |
| --- | --- | --- | --- | --- |
| 0.00 | 1.061 | 0.542 | 0.380 | 0.481 |
| 1.36 | 1.026 | 0.559 | 0.370 | 0.639 |
| 2.73 | 0.975 | 0.609 | 0.372 | 0.987 |
| 4.13 | 0.882 | 0.689 | 0.337 | 1.547 |
| 5.62 | 0.833 | 0.748 | 0.315 | 0.943 |
| 7.10 | 0.828 | 0.763 | 0.310 | 0.701 |
| 8.59 | 0.825 | 0.757 | 0.276 | 0.883 |
| 10.08 | 0.793 | 0.760 | 0.220 | 0.659 |
| 11.57 | 0.753 | 0.773 | 0.172 | 0.252 |

Hop 32 takes the ion from the site of atom 16 in cell [0 0 0] to that of atom 3. At the highest image its neighbours are V at 1.74, V at 2.04, O at 2.60, O at 2.68, K at 2.69, O at 2.73 Å. The tries that converged had saddles at 0.927, 0.924 and 0.924 eV.

| Path (Å) | x | y | z | Energy (eV) |
| --- | --- | --- | --- | --- |
| 0.00 | 0.596 | 0.495 | 0.178 | 0.608 |
| 1.01 | 0.592 | 0.468 | 0.212 | 0.654 |
| 2.03 | 0.589 | 0.444 | 0.244 | 0.750 |
| 3.05 | 0.587 | 0.425 | 0.270 | 0.871 |
| 4.07 | 0.574 | 0.421 | 0.278 | 0.924 |
| 6.76 | 0.576 | 0.413 | 0.265 | 0.287 |
| 9.45 | 0.587 | 0.426 | 0.224 | 0.457 |
| 12.12 | 0.573 | 0.412 | 0.235 | 0.841 |
| 14.78 | 0.505 | 0.404 | 0.322 | 0.608 |

Hop 33 takes the ion from the site of atom 31 in cell [1 0 0] to that of atom 1. At the highest image its neighbours are V at 1.86, V at 1.89, V at 2.20, O at 2.53, O at 2.76, O at 2.85 Å. The tries that converged had saddles at 1.454, 1.451 and 1.449 eV.

| Path (Å) | x | y | z | Energy (eV) |
| --- | --- | --- | --- | --- |
| 0.00 | 1.114 | 0.625 | 0.784 | 0.476 |
| 0.84 | 1.089 | 0.656 | 0.790 | 0.552 |
| 1.68 | 1.059 | 0.694 | 0.804 | 0.829 |
| 2.52 | 1.023 | 0.736 | 0.825 | 1.270 |
| 3.36 | 0.988 | 0.773 | 0.845 | 1.449 |
| 4.50 | 0.961 | 0.796 | 0.861 | 1.348 |
| 5.65 | 0.948 | 0.818 | 0.901 | 0.895 |
| 6.78 | 0.945 | 0.848 | 0.950 | 0.236 |
| 7.92 | 0.936 | 0.866 | 0.982 | 0.009 |

Hop 35 takes the ion from the site of atom 34 in cell [1 0 1] to that of atom 1. At the highest image its neighbours are V at 1.66, Ag at 2.39, O at 2.70, O at 2.79, O at 2.81, O at 2.82 Å. The tries that converged had saddles at 1.079, 1.082 and 1.074 eV.

| Path (Å) | x | y | z | Energy (eV) |
| --- | --- | --- | --- | --- |
| 0.00 | 1.227 | 0.583 | 1.035 | 0.477 |
| 0.94 | 1.181 | 0.634 | 1.041 | 0.597 |
| 1.88 | 1.128 | 0.698 | 1.042 | 0.861 |
| 2.83 | 1.078 | 0.756 | 1.036 | 0.992 |
| 3.78 | 1.027 | 0.804 | 1.014 | 1.074 |
| 4.71 | 0.981 | 0.837 | 0.984 | 0.733 |
| 5.65 | 0.957 | 0.852 | 0.976 | 0.386 |
| 6.60 | 0.943 | 0.859 | 0.977 | 0.107 |
| 7.55 | 0.934 | 0.869 | 0.985 | 0.007 |

Hop 36 takes the ion from the site of atom 36 in cell [0 1 0] to that of atom 10. At the highest image its neighbours are Ag at 2.03, Ag at 2.13, O at 2.41, Rb at 2.95, O at 3.08, O at 3.12 Å.

| Path (Å) | x | y | z | Energy (eV) |
| --- | --- | --- | --- | --- |
| 0.00 | 0.425 | 1.107 | 0.650 | 0.250 |
| 1.32 | 0.430 | 1.098 | 0.634 | 0.470 |
| 2.64 | 0.437 | 1.070 | 0.606 | 1.522 |
| 3.95 | 0.460 | 1.002 | 0.577 | 3.286 |
| 5.26 | 0.521 | 0.929 | 0.506 | 4.743 |
| 6.35 | 0.562 | 0.911 | 0.433 | 3.292 |
| 7.42 | 0.576 | 0.894 | 0.378 | 0.855 |
| 8.49 | 0.573 | 0.895 | 0.359 | 0.370 |
| 9.55 | 0.575 | 0.893 | 0.350 | 0.250 |

Hop 37 takes the ion from the site of atom 12 in cell [0 0 −1] to that of atom 2. At the highest image its neighbours are V at 1.71, Ag at 2.49, V at 2.51, O at 2.64, O at 2.67, O at 2.73 Å. The tries that converged had saddles at 1.791 and 1.792 eV.

| Path (Å) | x | y | z | Energy (eV) |
| --- | --- | --- | --- | --- |
| 0.00 | 0.779 | 0.433 | -0.021 | 0.477 |
| 1.81 | 0.766 | 0.518 | 0.033 | 0.879 |
| 3.63 | 0.743 | 0.604 | 0.112 | 1.562 |
| 5.46 | 0.725 | 0.665 | 0.152 | 1.346 |
| 7.29 | 0.723 | 0.668 | 0.138 | 1.222 |
| 9.14 | 0.731 | 0.714 | 0.154 | 1.791 |
| 11.32 | 0.751 | 0.780 | 0.174 | 1.070 |
| 13.51 | 0.749 | 0.780 | 0.176 | 1.009 |
| 15.70 | 0.743 | 0.772 | 0.178 | 0.007 |

Hop 38 takes the ion from the site of atom 33 in cell [0 0 0] to that of atom 24. At the highest image its neighbours are V at 1.67, O at 2.59, Ag at 2.61, O at 2.68, O at 2.71, K at 2.73 Å. The tries that converged had saddles at 1.437, 1.437 and 1.425 eV.

| Path (Å) | x | y | z | Energy (eV) |
| --- | --- | --- | --- | --- |
| 0.00 | 0.445 | 0.770 | 0.483 | 0.274 |
| 1.17 | 0.412 | 0.803 | 0.464 | 0.402 |
| 2.34 | 0.340 | 0.849 | 0.441 | 0.863 |
| 3.52 | 0.252 | 0.883 | 0.422 | 1.235 |
| 4.70 | 0.174 | 0.881 | 0.414 | 1.425 |
| 6.37 | 0.132 | 0.825 | 0.412 | 0.635 |
| 8.04 | 0.111 | 0.821 | 0.388 | 0.361 |
| 9.72 | 0.075 | 0.809 | 0.336 | 0.290 |
| 11.39 | 0.052 | 0.789 | 0.300 | 0.006 |

Hop 39 takes the ion from the site of atom 26 in cell [0 0 −1] to that of atom 8. At the highest image its neighbours are V at 1.68, V at 2.52, O at 2.55, O at 2.68, Rb at 2.87, K at 2.94 Å. The tries that converged had saddles at 1.552, 1.552 and 1.547 eV.

| Path (Å) | x | y | z | Energy (eV) |
| --- | --- | --- | --- | --- |
| 0.00 | 0.401 | 0.474 | -0.158 | 0.273 |
| 1.57 | 0.438 | 0.444 | -0.124 | 0.524 |
| 3.15 | 0.489 | 0.430 | -0.070 | 1.117 |
| 4.74 | 0.503 | 0.428 | -0.037 | 0.997 |
| 6.33 | 0.512 | 0.416 | -0.029 | 1.027 |
| 7.92 | 0.564 | 0.352 | -0.014 | 1.547 |
| 9.28 | 0.655 | 0.272 | 0.021 | 1.035 |
| 10.61 | 0.694 | 0.226 | 0.029 | 0.779 |
| 11.94 | 0.723 | 0.208 | 0.050 | 0.606 |

Hop 40 takes the ion from the site of atom 21 in cell [1 0 0] to that of atom 2. At the highest image its neighbours are V at 1.76, Ag at 2.23, O at 2.59, O at 2.62, O at 2.68, O at 2.80 Å.

| Path (Å) | x | y | z | Energy (eV) |
| --- | --- | --- | --- | --- |
| 0.00 | 1.098 | 0.426 | 0.128 | 0.481 |
| 1.35 | 1.092 | 0.436 | 0.130 | 0.643 |
| 2.70 | 1.015 | 0.464 | 0.127 | 1.656 |
| 4.06 | 0.917 | 0.488 | 0.135 | 2.037 |
| 5.43 | 0.824 | 0.584 | 0.148 | 2.990 |
| 6.53 | 0.779 | 0.658 | 0.172 | 2.429 |
| 7.62 | 0.767 | 0.713 | 0.178 | 0.848 |
| 8.70 | 0.760 | 0.750 | 0.175 | 0.361 |
| 9.77 | 0.749 | 0.778 | 0.170 | 0.250 |

Hop 41 takes the ion from the site of atom 27 in cell [1 0 1] to that of atom 9. At the highest image its neighbours are V at 1.77, V at 2.12, O at 2.60, O at 2.64, O at 2.64, O at 2.79 Å.

| Path (Å) | x | y | z | Energy (eV) |
| --- | --- | --- | --- | --- |
| 0.00 | 1.124 | 0.093 | 0.998 | 0.274 |
| 1.22 | 1.106 | 0.084 | 1.005 | 0.398 |
| 2.44 | 1.078 | 0.070 | 1.006 | 0.940 |
| 3.66 | 1.041 | 0.040 | 0.999 | 1.772 |
| 4.89 | 0.992 | 0.020 | 0.981 | 2.129 |
| 6.18 | 0.935 | 0.042 | 0.930 | 1.893 |
| 7.45 | 0.867 | 0.066 | 0.875 | 1.207 |
| 8.71 | 0.815 | 0.070 | 0.836 | 0.633 |
| 9.97 | 0.789 | 0.065 | 0.811 | 0.477 |

Hop 42 takes the ion from the site of atom 33 in cell [0 0 0] to that of atom 11. At the highest image its neighbours are V at 1.73, V at 2.45, O at 2.58, O at 2.59, O at 2.64, K at 2.68 Å.

| Path (Å) | x | y | z | Energy (eV) |
| --- | --- | --- | --- | --- |
| 0.00 | 0.428 | 0.769 | 0.481 | 0.274 |
| 1.23 | 0.391 | 0.804 | 0.458 | 0.440 |
| 2.46 | 0.330 | 0.855 | 0.431 | 0.963 |
| 3.69 | 0.274 | 0.897 | 0.399 | 1.581 |
| 4.93 | 0.245 | 0.915 | 0.363 | 2.216 |
| 6.17 | 0.236 | 0.921 | 0.327 | 2.705 |
| 7.73 | 0.229 | 0.939 | 0.261 | 1.430 |
| 9.29 | 0.231 | 0.935 | 0.225 | 0.319 |
| 10.85 | 0.228 | 0.935 | 0.198 | 0.006 |

Hop 43 takes the ion from the site of atom 24 in cell [1 0 1] to that of atom 1. At the highest image its neighbours are Ag at 2.00, O at 2.45, K at 2.51, K at 2.90, O at 2.98, V at 3.19 Å.

| Path (Å) | x | y | z | Energy (eV) |
| --- | --- | --- | --- | --- |
| 0.00 | 1.061 | 0.774 | 1.324 | 0.476 |
| 1.62 | 1.042 | 0.787 | 1.299 | 0.839 |
| 3.25 | 1.018 | 0.799 | 1.271 | 2.371 |
| 4.90 | 1.006 | 0.805 | 1.242 | 3.964 |
| 6.55 | 0.980 | 0.840 | 1.169 | 5.299 |
| 7.39 | 0.927 | 0.886 | 1.122 | 3.899 |
| 8.23 | 0.877 | 0.911 | 1.066 | 0.822 |
| 9.08 | 0.854 | 0.903 | 1.032 | 0.349 |
| 9.93 | 0.846 | 0.902 | 1.013 | 0.275 |

Hop 44 takes the ion from the site of atom 16 in cell [0 0 0] to that of atom 10. At the highest image its neighbours are V at 1.72, V at 2.50, O at 2.62, O at 2.64, O at 2.69, O at 2.79 Å.

| Path (Å) | x | y | z | Energy (eV) |
| --- | --- | --- | --- | --- |
| 0.00 | 0.598 | 0.537 | 0.149 | 0.249 |
| 1.16 | 0.599 | 0.563 | 0.153 | 0.413 |
| 2.32 | 0.606 | 0.593 | 0.162 | 1.003 |
| 3.49 | 0.626 | 0.633 | 0.174 | 1.826 |
| 4.67 | 0.624 | 0.695 | 0.206 | 2.101 |
| 5.81 | 0.588 | 0.757 | 0.258 | 1.663 |
| 6.95 | 0.561 | 0.826 | 0.307 | 1.136 |
| 8.12 | 0.558 | 0.868 | 0.333 | 0.732 |
| 9.30 | 0.563 | 0.891 | 0.353 | 0.605 |

Hop 45 takes the ion from the site of atom 32 in cell [1 −1 0] to that of atom 22. At the highest image its neighbours are V at 1.91, V at 1.93, V at 2.00, O at 2.59, O at 2.72, O at 2.76 Å.

| Path (Å) | x | y | z | Energy (eV) |
| --- | --- | --- | --- | --- |
| 0.00 | 1.370 | -0.113 | 0.723 | 0.274 |
| 1.36 | 1.335 | -0.083 | 0.713 | 0.461 |
| 2.70 | 1.264 | -0.025 | 0.684 | 1.250 |
| 4.05 | 1.209 | 0.029 | 0.662 | 1.669 |
| 5.73 | 1.169 | 0.054 | 0.640 | 1.334 |
| 7.41 | 1.110 | 0.052 | 0.610 | 0.773 |
| 9.09 | 1.064 | 0.079 | 0.610 | 0.777 |
| 10.77 | 1.002 | 0.136 | 0.656 | 0.685 |
| 12.46 | 0.941 | 0.207 | 0.695 | 0.009 |

Hop 46 takes the ion from the site of atom 27 in cell [1 1 1] to that of atom 1. At the highest image its neighbours are V at 1.88, V at 1.92, O at 2.63, O at 2.63, O at 2.73, O at 2.75 Å.

| Path (Å) | x | y | z | Energy (eV) |
| --- | --- | --- | --- | --- |
| 0.00 | 1.124 | 1.095 | 1.001 | 0.475 |
| 1.22 | 1.103 | 1.083 | 1.002 | 0.613 |
| 2.44 | 1.076 | 1.064 | 1.002 | 1.117 |
| 3.65 | 1.038 | 1.032 | 0.998 | 1.904 |
| 4.85 | 0.999 | 1.000 | 1.000 | 2.145 |
| 6.06 | 0.961 | 0.965 | 1.001 | 1.886 |
| 7.26 | 0.924 | 0.931 | 0.997 | 1.127 |
| 8.46 | 0.897 | 0.915 | 0.997 | 0.620 |
| 9.67 | 0.876 | 0.905 | 1.000 | 0.475 |

A hop's forward barrier is its saddle less its start, and its backward one the saddle less its end. The last column is the furthest that any other atom ends from where it began, which is large when the hop rearranges its surroundings.

| Hop | Length (Å) | Start (eV) | Saddle (eV) | End (eV) | Forward (eV) | Back (eV) | Steps | Others move (Å) |
| --- | --- | --- | --- | --- | --- | --- | --- | --- |
| 1 | 2.69 | 0.607 | 1.761 | 0.006 | 1.154 | 1.755 | 191 | 1.71 |
| 2 | 2.70 | 0.481 | 1.560 | 0.249 | 1.079 | 1.311 | 255 | 0.86 |
| 3 | 2.71 | 0.274 | 1.638 | 0.475 | 1.364 | 1.163 | 391 | 1.00 |
| 4 | 2.79 | 0.475 | 0.844 | 0.273 | 0.369 | 0.571 | 361 | 1.90 |
| 5 | 2.79 | 0.479 | 1.171 | 0.254 | 0.692 | 0.917 | 104 | 1.91 |
| 6 | 2.80 | 0.608 | 1.760 | 0.009 | 1.152 | 1.751 | 213 | 1.67 |
| 7 | 2.82 | 0.604 | 1.286 | 0.272 | 0.682 | 1.014 | 318 | 1.70 |
| 8 | 2.82 | 0.708 | 1.614 | 0.274 | 0.906 | 1.339 | 400 | 1.45 |
| 9 | 2.84 | 0.482 | 1.457 | 0.010 | 0.976 | 1.448 | 233 | 3.09 |
| 10 | 2.84 | did not converge |  |  |  |  |  |  |
| 11 | 2.84 | 0.254 | ends merged | 0.249 |  |  |  | 0.06 |
| 12 | 2.84 | did not converge |  |  |  |  |  |  |
| 13 | 2.85 | 0.273 | ends merged | 0.273 |  |  |  | 0.10 |
| 14 | 2.86 | did not converge |  |  |  |  |  |  |
| 15 | 2.86 | did not converge |  |  |  |  |  |  |
| 16 | 2.89 | 0.255 | 1.713 | 0.271 | 1.457 | 1.442 | 170 | 1.64 |
| 17 | 2.90 | 0.008 | 2.887 | 0.708 | 2.879 | 2.179 | 347 | 2.95 |
| 18 | 2.91 | did not converge |  |  |  |  |  |  |
| 19 | 3.02 | 0.250 | 2.307 | 0.006 | 2.058 | 2.301 | 200 | 2.63 |
| 20 | 3.12 | 0.480 | 1.366 | 0.274 | 0.887 | 1.092 | 127 | 2.02 |
| 21 | 3.21 | 0.474 | 1.352 | 0.249 | 0.878 | 1.103 | 100 | 2.23 |
| 22 | 3.28 | did not converge |  |  |  |  |  |  |
| 23 | 3.29 | 0.006 | 1.422 | 0.249 | 1.415 | 1.172 | 198 | 2.78 |
| 24 | 3.33 | 0.274 | 4.834 | 0.274 | 4.560 | 4.560 | 109 | 1.43 |
| 25 | 3.34 | did not converge |  |  |  |  |  |  |
| 26 | 3.38 | 0.481 | 0.814 | 0.476 | 0.333 | 0.338 | 187 | 1.98 |
| 27 | 3.40 | 0.249 | 1.456 | 0.274 | 1.207 | 1.181 | 387 | 1.51 |
| 28 | 3.42 | 0.607 | ends merged | 0.607 |  |  |  | 0.20 |
| 29 | 3.45 | 0.478 | 1.731 | 0.605 | 1.253 | 1.125 | 135 | 1.73 |
| 30 | 3.45 | 0.607 | 2.604 | 0.005 | 1.997 | 2.599 | 243 | 2.87 |
| 31 | 3.47 | 0.481 | 1.547 | 0.252 | 1.067 | 1.296 | 182 | 1.80 |
| 32 | 3.48 | 0.608 | 0.924 | 0.608 | 0.317 | 0.316 | 206 | 1.77 |
| 33 | 3.48 | 0.476 | 1.449 | 0.009 | 0.973 | 1.439 | 125 | 3.10 |
| 34 | 3.53 | 0.479 | ends merged | 0.476 |  |  |  | 0.11 |
| 35 | 3.54 | 0.477 | 1.074 | 0.007 | 0.597 | 1.068 | 121 | 2.79 |
| 36 | 3.55 | 0.250 | 4.743 | 0.250 | 4.493 | 4.493 | 235 | 1.45 |
| 37 | 3.60 | 0.477 | 1.791 | 0.007 | 1.313 | 1.784 | 220 | 2.82 |
| 38 | 3.62 | 0.274 | 1.425 | 0.006 | 1.151 | 1.419 | 283 | 2.75 |
| 39 | 3.66 | 0.273 | 1.547 | 0.606 | 1.274 | 0.941 | 139 | 1.62 |
| 40 | 3.67 | 0.481 | 2.990 | 0.250 | 2.509 | 2.740 | 134 | 1.41 |
| 41 | 3.68 | 0.274 | 2.129 | 0.477 | 1.855 | 1.652 | 299 | 1.71 |
| 42 | 3.70 | 0.274 | 2.705 | 0.006 | 2.431 | 2.699 | 212 | 2.89 |
| 43 | 3.73 | 0.476 | 5.299 | 0.275 | 4.823 | 5.024 | 194 | 1.70 |
| 44 | 3.79 | 0.249 | 2.101 | 0.605 | 1.852 | 1.496 | 125 | 1.60 |
| 45 | 3.90 | 0.274 | 1.669 | 0.009 | 1.394 | 1.660 | 206 | 3.07 |
| 46 | 3.90 | 0.475 | 2.145 | 0.475 | 1.670 | 1.670 | 118 | 1.74 |

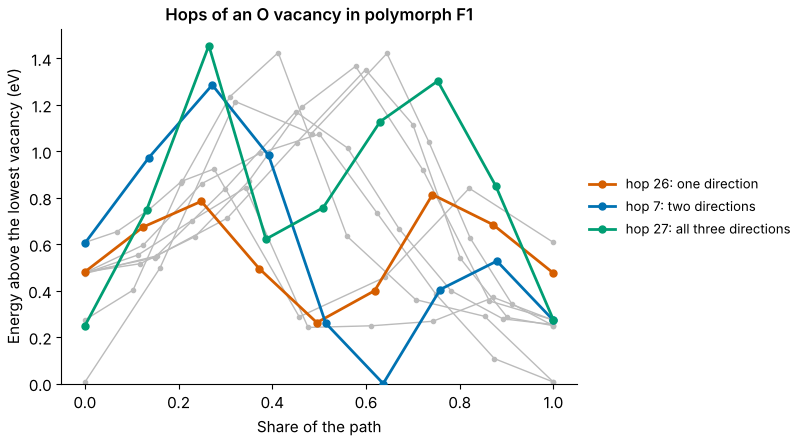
The energy along the ten lowest hops of an O vacancy in polymorph F1, and 1 more that opens a way across, with a point for each image of the band. Those whose ends merged are left out. The coloured ones are those that first open a way across the crystal.

The ends also give a vacancy's energy on each kind of site. Where the lowest and highest differ, the vacancy can relax in more than one way.

| Atoms | Lowest end (eV) | Highest end (eV) |
| --- | --- | --- |
| 12, 23, 33 and 34 | 0.005 | 0.007 |
| 6, 17, 31 and 32 | 0.008 | 0.010 |
| 10, 21, 35 and 36 | 0.249 | 0.250 |
| 5, 7, 18 and 20 | 0.252 | 0.708 |
| 8, 19, 29 and 30 | 0.271 | 0.273 |
| 9, 11, 22 and 24 | 0.273 | 0.275 |
| 1, 14, 27 and 28 | 0.474 | 0.477 |
| 2, 4, 13 and 15 | 0.477 | 0.482 |
| 3, 16, 25 and 26 | 0.604 | 0.608 |

An easy hop may only rattle a vacancy between two sites. So the hops and their copies under the symmetry were added in order of their saddles, until they joined a site to its own image in another cell. That saddle, measured from the lowest vacancy, is the barrier to crossing the crystal.

| Crosses | Barrier (eV) | Set by hop |
| --- | --- | --- |
| along [0 0 1] | 0.814 | 26 |
| within the (1 1 0) planes | 1.286 | 7 |
| in all three directions | 1.456 | 27 |

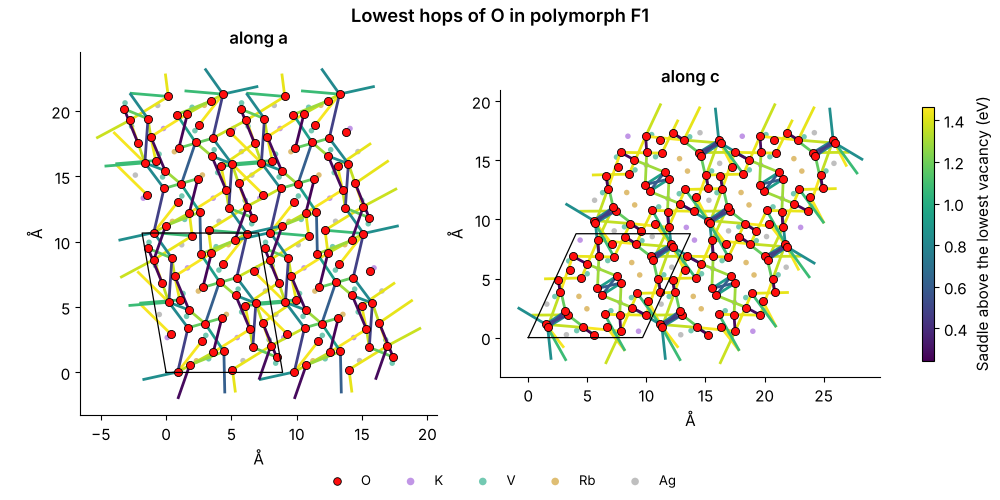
The O sites of polymorph F1 (outlined) and the hops between them whose saddles lie at most 1.46 eV above the lowest vacancy, drawn as straight lines and coloured by that height. They cross the crystal in all three directions. The black outline is the smallest cell (a, b, c = 10.04, 10.04, 11.24 Å; α, β, γ = 106°, 106°, 63°), whose axes needn't be the conventional cell's. Hops that overlap in projection may lie at different depths. Some lines join two sites that share one split vacancy.

A vacancy's strain and charge reach its images, so the limiting hops were found again in 2×2×2 cells (480 sites, 17.6 Å wide). The largest of the changes in a hop's forward barrier, its backward barrier and its saddle's height above the band's lowest point is taken as the error, or 0.01 eV if it's less.

| Hop | The band's energies in the larger box (eV) | Forward and back there (eV) | In the first box (eV) |
| --- | --- | --- | --- |
| 7 | 0.000, -1.285, -2.384, -2.352, -2.094, -2.220, -2.170, -2.141, -2.232 | 0.000, 2.232 | 0.682, 1.014 |
| 26 | 0.000, -0.233, -1.774, -1.982, -1.702, -1.517, -1.569, -1.741, -1.871 | 0.000, 1.871 | 0.333, 0.338 |
| 27 | 0.000, 0.187, 0.858, 1.206, 0.310, 0.407, 0.496, 0.268, -0.013 | 1.206, 1.219 | 1.207, 1.181 |

In hops 26 and 7 the difference between the ends, or the band's dip below its start, changes by over 0.1 eV, so the vacancy relaxed differently in the larger box.

An O vacancy crosses the crystal along [0 0 1] over 0.81 ± 1.53 eV, within the (1 1 0) planes over 1.29 ± 1.22 eV and in all three directions over 1.46 ± 0.04 eV. The error is the change in the limiting hop's own barrier in a larger box,
  though a way in more directions may need an earlier row's hop too, and share its error. It leaves out any change in that hop's height above the lowest vacancy, and the potential's own error. Of the 46 bands, 7 did not converge and are left out, so an easier way may exist.

With no vacancies put in, no diffusion of O through the framework was resolved in 40 ps at up to 1000 K.

### A check in DFT

Hop 26, which sets a crossing, was found again in 1×1×1 cells (59 atoms, 8.8 Å wide). VASP then gave the energies of its lower end and its saddle in r²SCAN+rVV10, at 600 eV on a 2×2×2 mesh, with the same charge and without relaxing again. The forces that DFT finds there show how far the geometries are from its own.

| Point | Energy (eV) | Gap (eV) | Largest force (eV/Å) | Root mean square (eV/Å) | On the ion (eV/Å) |
| --- | --- | --- | --- | --- | --- |
| Lower end | -705.8593 | 1.67 | 0.270 | 0.146 | 0.149 |
| Saddle | -705.4398 | 1.57 | 0.486 | 0.162 | 0.076 |

In the potential, that box's band has energies of 0.000, 0.165, 0.265, -0.013, 0.285, 0.552, 0.526, 0.369, 0.283 eV, so its barrier is 0.552 − (0.000) = 0.552 eV. DFT's is -705.4398 − (-705.8593) = 0.420 eV.

For one limiting hop in a box of 59 atoms, r²SCAN+rVV10 gives 0.42 eV at the potential's geometries, where the potential gives 0.55. This is the hop's own barrier, from its lower end, which in the first box was 0.34 eV. The small box changes it so much that this tests only the potential, and not the barrier to crossing.

### Hops of a K vacancy

Taking out one K ion leaves a cell of charge -1, by the nominal charges, and that was given to the potential. The box was 2×2×1 cells, with 240 sites and a width of 10.7 Å. All energies are differences at one charge. In C2/c the cell's 4 K sites are of 2 kinds, with 4 distinct hops of up to 6.5 Å. All were calculated. A longer hop, or a way through another element's sites, can be easier, so the barriers below are upper bounds in that respect.

For each hop both ends were relaxed, and a band of seven images between them was relaxed with its highest image climbing to the saddle, until no nudged force was over 0.03 eV/Å. Each band follows, with the moving ion's fractional coordinates. Energies are measured from the lowest point of all the bands, which is the vacancy's lowest form and can lie between two sites. A band can settle on a ridge or fail to converge, so those that failed, and those within 0.25 eV of the highest crossing, were tried twice more from other starts. The lowest is kept.

Hop 1 takes the ion from the site of atom 38 in cell [1 −1 0] to that of atom 37. At the highest image its neighbours are O at 2.45, O at 2.45, O at 2.64, O at 2.71, Ag at 3.05, O at 3.48 Å. The tries that converged had saddles at 1.183, 1.149 and 1.139 eV.

| Path (Å) | x | y | z | Energy (eV) |
| --- | --- | --- | --- | --- |
| 0.00 | 1.332 | -0.333 | 0.250 | 0.259 |
| 0.93 | 1.314 | -0.310 | 0.253 | 0.308 |
| 1.85 | 1.273 | -0.258 | 0.258 | 0.588 |
| 2.78 | 1.220 | -0.186 | 0.274 | 0.948 |
| 3.70 | 1.164 | -0.099 | 0.309 | 1.139 |
| 4.69 | 1.071 | -0.024 | 0.300 | 0.940 |
| 5.68 | 0.989 | 0.032 | 0.271 | 0.339 |
| 6.67 | 0.949 | 0.054 | 0.252 | 0.034 |
| 7.66 | 0.940 | 0.061 | 0.250 | 0.004 |

Hop 2 takes the ion from the site of atom 40 in cell [1 −1 −1] to that of atom 37. At the highest image its neighbours are O at 2.61, O at 2.62, O at 2.76, O at 2.76, V at 2.91, V at 2.91 Å. The tries that converged had saddles at 1.913, 1.951 and 1.923 eV.

| Path (Å) | x | y | z | Energy (eV) |
| --- | --- | --- | --- | --- |
| 0.00 | 1.059 | -0.059 | -0.250 | 0.259 |
| 1.10 | 1.051 | -0.058 | -0.236 | 0.331 |
| 2.19 | 1.026 | -0.038 | -0.178 | 0.807 |
| 3.27 | 1.007 | -0.027 | -0.094 | 1.570 |
| 4.36 | 0.999 | 0.003 | -0.001 | 1.913 |
| 5.43 | 0.992 | 0.030 | 0.091 | 1.586 |
| 6.51 | 0.975 | 0.039 | 0.175 | 0.832 |
| 7.59 | 0.949 | 0.057 | 0.233 | 0.337 |
| 8.69 | 0.941 | 0.060 | 0.250 | 0.259 |

Hop 3 takes the ion from the site of atom 38 in cell [0 0 0] to that of atom 37. At the highest image its neighbours are O at 2.58, O at 2.59, O at 2.67, O at 2.68, O at 2.74, O at 2.75 Å. The tries that converged had saddles at 2.735, 2.735 and 2.744 eV.

| Path (Å) | x | y | z | Energy (eV) |
| --- | --- | --- | --- | --- |
| 0.00 | 0.341 | 0.659 | 0.250 | 0.258 |
| 1.19 | 0.374 | 0.626 | 0.250 | 0.481 |
| 2.37 | 0.458 | 0.545 | 0.251 | 1.380 |
| 3.55 | 0.564 | 0.441 | 0.253 | 2.404 |
| 4.71 | 0.660 | 0.342 | 0.251 | 2.735 |
| 5.74 | 0.753 | 0.248 | 0.251 | 2.411 |
| 6.78 | 0.845 | 0.156 | 0.251 | 1.099 |
| 7.81 | 0.913 | 0.087 | 0.250 | 0.177 |
| 8.85 | 0.938 | 0.063 | 0.250 | 0.000 |

Hop 4 takes the ion from the site of atom 39 in cell [0 0 0] to that of atom 37. At the highest image its neighbours are O at 2.44, O at 2.56, O at 2.59, O at 2.82, O at 2.95, V at 2.95 Å. The tries that converged had saddles at 2.404, 2.391 and 2.402 eV.

| Path (Å) | x | y | z | Energy (eV) |
| --- | --- | --- | --- | --- |
| 0.00 | 0.662 | 0.338 | 0.750 | 0.258 |
| 1.32 | 0.681 | 0.299 | 0.723 | 0.524 |
| 2.62 | 0.729 | 0.201 | 0.664 | 1.584 |
| 3.92 | 0.785 | 0.095 | 0.596 | 2.155 |
| 5.22 | 0.828 | 0.047 | 0.533 | 2.391 |
| 6.55 | 0.880 | 0.021 | 0.452 | 2.010 |
| 7.88 | 0.915 | 0.015 | 0.362 | 1.189 |
| 9.22 | 0.930 | 0.045 | 0.278 | 0.194 |
| 10.56 | 0.937 | 0.062 | 0.250 | 0.000 |

A hop's forward barrier is its saddle less its start, and its backward one the saddle less its end. The last column is the furthest that any other atom ends from where it began, which is large when the hop rearranges its surroundings.

| Hop | Length (Å) | Start (eV) | Saddle (eV) | End (eV) | Forward (eV) | Back (eV) | Steps | Others move (Å) |
| --- | --- | --- | --- | --- | --- | --- | --- | --- |
| 1 | 4.17 | 0.259 | 1.139 | 0.004 | 0.880 | 1.135 | 236 | 0.25 |
| 2 | 5.76 | 0.259 | 1.913 | 0.259 | 1.654 | 1.654 | 143 | 0.24 |
| 3 | 6.27 | 0.258 | 2.735 | 0.000 | 2.476 | 2.735 | 118 | 0.25 |
| 4 | 6.32 | 0.258 | 2.391 | 0.000 | 2.133 | 2.390 | 120 | 0.24 |

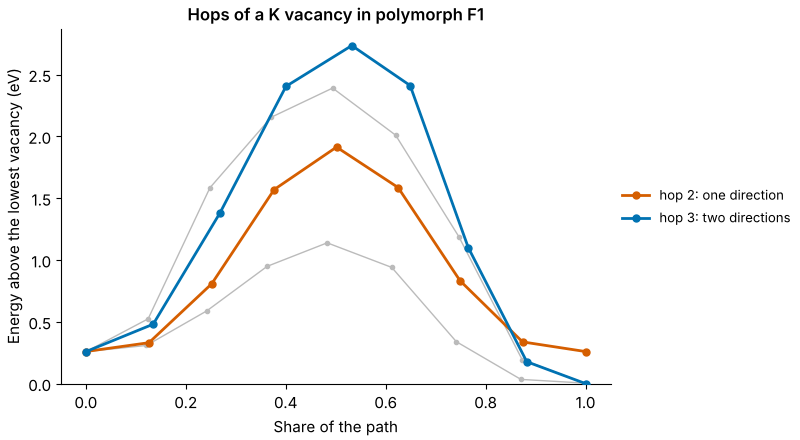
The energy along 4 hops of a K vacancy in polymorph F1, with a point for each image of the band. The coloured ones are those that first open a way across the crystal.

The ends also give a vacancy's energy on each kind of site. Where the lowest and highest differ, the vacancy can relax in more than one way.

| Atoms | Lowest end (eV) | Highest end (eV) |
| --- | --- | --- |
| 38 and 39 | 0.000 | 0.004 |
| 37 and 40 | 0.258 | 0.259 |

An easy hop may only rattle a vacancy between two sites. So the hops and their copies under the symmetry were added in order of their saddles, until they joined a site to its own image in another cell. That saddle, measured from the lowest vacancy, is the barrier to crossing the crystal.

| Crosses | Barrier (eV) | Set by hop |
| --- | --- | --- |
| along [0 0 1] | 1.913 | 2 |
| within the (1 1 0) planes | 2.735 | 3 |

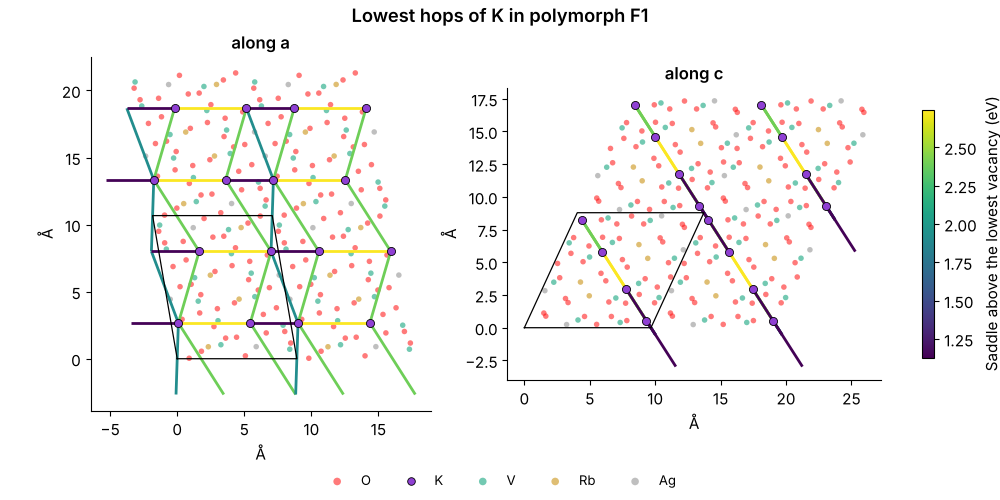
The K sites of polymorph F1 (outlined) and the hops between them whose saddles lie at most 2.73 eV above the lowest vacancy, drawn as straight lines and coloured by that height. They cross the crystal within the (1 1 0) planes. The black outline is the smallest cell (a, b, c = 10.04, 10.04, 11.24 Å; α, β, γ = 106°, 106°, 63°), whose axes needn't be the conventional cell's. Hops that overlap in projection may lie at different depths.

A vacancy's strain and charge reach its images, so the limiting hops were found again in 2×2×2 cells (480 sites, 17.6 Å wide). The largest of the changes in a hop's forward barrier, its backward barrier and its saddle's height above the band's lowest point is taken as the error, or 0.01 eV if it's less.

| Hop | The band's energies in the larger box (eV) | Forward and back there (eV) | In the first box (eV) |
| --- | --- | --- | --- |
| 2 | 0.000, 0.100, 0.677, 1.451, 1.892, 1.353, 0.578, 0.089, 0.002 | 1.892, 1.890 | 1.654, 1.654 |
| 3 | 0.000, 0.189, 1.035, 2.118, 2.505, 2.130, 0.701, -0.074, -0.207 | 2.505, 2.712 | 2.476, 2.735 |

A K vacancy crosses the crystal along [0 0 1] over 1.91 ± 0.24 eV and within the (1 1 0) planes over 2.73 ± 0.03 eV. The error is the change in the limiting hop's own barrier in a larger box,
  though a way in more directions may need an earlier row's hop too, and share its error. It leaves out any change in that hop's height above the lowest vacancy, and the potential's own error. No chain of the hops tried crosses it in the third direction.

With no vacancies put in, no diffusion of K through the framework was resolved in 40 ps at up to 1000 K.

### Hops of an Rb vacancy

Taking out one Rb ion leaves a cell of charge -1, by the nominal charges, and that was given to the potential. The box was 2×2×1 cells, with 240 sites and a width of 10.7 Å. All energies are differences at one charge. In C2/c the cell's 4 Rb sites are of 1 kind, with 3 distinct hops of up to 6.5 Å. All were calculated. A longer hop, or a way through another element's sites, can be easier, so the barriers below are upper bounds in that respect.

For each hop both ends were relaxed, and a band of seven images between them was relaxed with its highest image climbing to the saddle, until no nudged force was over 0.03 eV/Å. Each band follows, with the moving ion's fractional coordinates. Energies are measured from the lowest point of all the bands, which is the vacancy's lowest form and can lie between two sites. A band can settle on a ridge or fail to converge, so those that failed, and those within 0.25 eV of the highest crossing, were tried twice more from other starts. The lowest is kept.

Hop 1 takes the ion from the site of atom 54 in cell [0 1 1] to that of atom 53. At the highest image its neighbours are O at 2.64, O at 2.65, O at 3.13, O at 3.14, O at 3.14, O at 3.15 Å. The tries that converged had saddles at 2.317, 2.316 and 2.331 eV.

| Path (Å) | x | y | z | Energy (eV) |
| --- | --- | --- | --- | --- |
| 0.00 | 0.399 | 1.273 | 1.083 | 0.000 |
| 0.83 | 0.399 | 1.251 | 1.081 | 0.075 |
| 1.67 | 0.406 | 1.219 | 1.072 | 0.435 |
| 2.51 | 0.429 | 1.163 | 1.053 | 1.137 |
| 3.33 | 0.464 | 1.088 | 1.028 | 1.931 |
| 4.15 | 0.500 | 1.002 | 1.000 | 2.316 |
| 5.49 | 0.560 | 0.868 | 0.957 | 1.454 |
| 6.84 | 0.596 | 0.774 | 0.925 | 0.291 |
| 8.20 | 0.601 | 0.728 | 0.917 | 0.002 |

Hop 2 takes the ion from the site of atom 56 in cell [0 0 0] to that of atom 53. At the highest image its neighbours are O at 2.65, O at 2.66, O at 2.84, O at 2.84, K at 3.00, V at 3.03 Å. The tries that converged had saddles at 2.707, 2.728 and 2.700 eV.

| Path (Å) | x | y | z | Energy (eV) |
| --- | --- | --- | --- | --- |
| 0.00 | 0.280 | 0.399 | 0.583 | 0.002 |
| 0.98 | 0.306 | 0.422 | 0.604 | 0.259 |
| 1.96 | 0.348 | 0.459 | 0.644 | 1.118 |
| 2.93 | 0.389 | 0.509 | 0.693 | 2.150 |
| 3.89 | 0.428 | 0.570 | 0.751 | 2.700 |
| 4.88 | 0.491 | 0.611 | 0.811 | 2.135 |
| 5.88 | 0.541 | 0.654 | 0.861 | 1.087 |
| 6.85 | 0.578 | 0.695 | 0.900 | 0.235 |
| 7.82 | 0.601 | 0.720 | 0.916 | 0.002 |

Hop 3 takes the ion from the site of atom 56 in cell [0 0 −1] to that of atom 54. At the highest image its neighbours are O at 2.67, O at 2.70, O at 2.81, O at 2.87, V at 3.05, V at 3.08 Å. The tries that converged had saddles at 1.868, 1.875 and 1.884 eV.

| Path (Å) | x | y | z | Energy (eV) |
| --- | --- | --- | --- | --- |
| 0.00 | 0.280 | 0.393 | -0.417 | 0.001 |
| 1.53 | 0.281 | 0.377 | -0.395 | 0.208 |
| 3.06 | 0.306 | 0.348 | -0.302 | 1.149 |
| 4.57 | 0.350 | 0.336 | -0.176 | 1.868 |
| 5.54 | 0.381 | 0.332 | -0.093 | 1.609 |
| 6.52 | 0.385 | 0.329 | -0.017 | 0.989 |
| 7.51 | 0.393 | 0.308 | 0.046 | 0.366 |
| 8.51 | 0.397 | 0.288 | 0.075 | 0.066 |
| 9.51 | 0.394 | 0.281 | 0.082 | 0.002 |

A hop's forward barrier is its saddle less its start, and its backward one the saddle less its end. The last column is the furthest that any other atom ends from where it began, which is large when the hop rearranges its surroundings.

| Hop | Length (Å) | Start (eV) | Saddle (eV) | End (eV) | Forward (eV) | Back (eV) | Steps | Others move (Å) |
| --- | --- | --- | --- | --- | --- | --- | --- | --- |
| 1 | 4.97 | 0.000 | 2.316 | 0.002 | 2.316 | 2.315 | 119 | 0.28 |
| 2 | 5.67 | 0.002 | 2.700 | 0.002 | 2.699 | 2.698 | 130 | 0.45 |
| 3 | 5.76 | 0.001 | 1.868 | 0.002 | 1.867 | 1.867 | 140 | 0.31 |

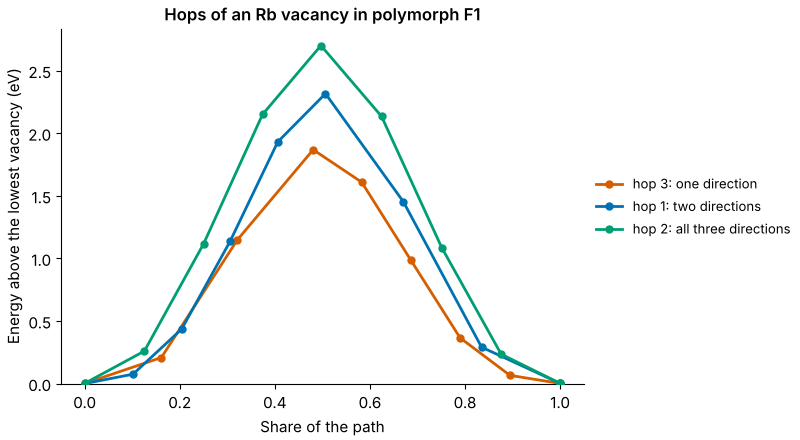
The energy along 3 hops of an Rb vacancy in polymorph F1, with a point for each image of the band. The coloured ones are those that first open a way across the crystal.

The ends also give a vacancy's energy on each kind of site. Where the lowest and highest differ, the vacancy can relax in more than one way.

| Atoms | Lowest end (eV) | Highest end (eV) |
| --- | --- | --- |
| 53, 54, 55 and 56 | 0.000 | 0.002 |

An easy hop may only rattle a vacancy between two sites. So the hops and their copies under the symmetry were added in order of their saddles, until they joined a site to its own image in another cell. That saddle, measured from the lowest vacancy, is the barrier to crossing the crystal.

| Crosses | Barrier (eV) | Set by hop |
| --- | --- | --- |
| along [0 0 1] | 1.868 | 3 |
| within the (1 1 0) planes | 2.316 | 1 |
| in all three directions | 2.700 | 2 |

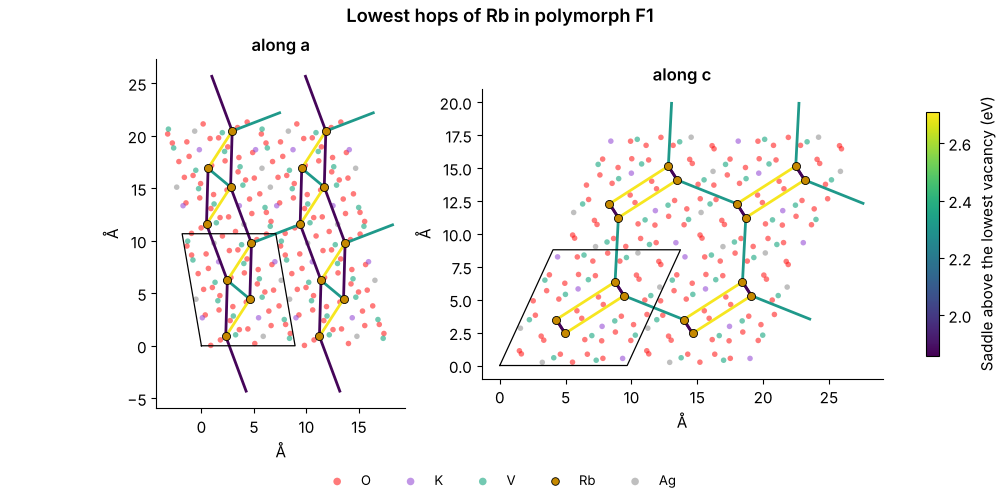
The Rb sites of polymorph F1 (outlined) and the hops between them whose saddles lie at most 2.70 eV above the lowest vacancy, drawn as straight lines and coloured by that height. They cross the crystal in all three directions. The black outline is the smallest cell (a, b, c = 10.04, 10.04, 11.24 Å; α, β, γ = 106°, 106°, 63°), whose axes needn't be the conventional cell's. Hops that overlap in projection may lie at different depths.

A vacancy's strain and charge reach its images, so the limiting hops were found again in 2×2×2 cells (480 sites, 17.6 Å wide). The largest of the changes in a hop's forward barrier, its backward barrier and its saddle's height above the band's lowest point is taken as the error, or 0.01 eV if it's less.

| Hop | The band's energies in the larger box (eV) | Forward and back there (eV) | In the first box (eV) |
| --- | --- | --- | --- |
| 1 | 0.000, 0.126, 0.719, 1.749, 2.386, 1.752, 0.704, 0.114, 0.000 | 2.386, 2.386 | 2.316, 2.315 |
| 2 | 0.000, 0.216, 1.052, 2.144, 2.710, 2.042, 0.859, 0.168, -0.001 | 2.710, 2.710 | 2.699, 2.698 |
| 3 | 0.000, 0.111, 0.576, 1.407, 2.017, 1.495, 0.630, 0.111, 0.000 | 2.017, 2.017 | 1.867, 1.867 |

An Rb vacancy crosses the crystal along [0 0 1] over 1.87 ± 0.15 eV, within the (1 1 0) planes over 2.32 ± 0.07 eV and in all three directions over 2.70 ± 0.01 eV. The error is the change in the limiting hop's own barrier in a larger box,
  though a way in more directions may need an earlier row's hop too, and share its error. It leaves out any change in that hop's height above the lowest vacancy, and the potential's own error.

With no vacancies put in, no diffusion of Rb through the framework was resolved in 40 ps at up to 1000 K.

The runs with vacancies failed.

The potential refused 5 configurations in the runs with vacancies, and what depended on them is left out.

Further known sources of error: forms, sites, paths or phases that the search missed.

## NMR shieldings of KRbV3AgO9, polymorph F1

A magnetic field drives currents in the electrons, whose own field at a nucleus is −σB. The shielding tensor σ has principal values σ₁₁ ≤ σ₂₂ ≤ σ₃₃. Their mean is the isotropic shielding, which places a line under fast spinning. The span σ₃₃ − σ₁₁ and the skew, 3(mean − σ₂₂)/span, give the shape of a powder's line at rest. A spectrum shows shifts and not shieldings, δ = σ(reference) − σ, so each reference here is calculated too.

VASP finds the currents by linear response with gauge-including projectors (GIPAW), at a cutoff of 600 eV and with scalar relativity. It has that response neither for hybrids nor with the kinetic-energy density, so the functional is r²SCAN-L, the form of r²SCAN that takes the density's Laplacian in its place, on the structures as r²SCAN+rVV10 relaxed them. Its gaps are too narrow, which tends to stretch the differences between sites. The k-meshes are moved off Γ, which makes them converge faster, and each crystal is run on two. Their difference is the error bar, which leaves out the functional's error, vibrations and spin–orbit coupling.

VASP lists each atom's tensor without and with the field of the sample's own magnetisation. The first is used here, and that field is added for a sphere from the valence electrons' susceptibility, since spherical cores add nothing to another nucleus's isotropic shielding. VASP has two approximations to that susceptibility, and this is the one called vGv, whereas its own second column takes pGv. The tensors are then averaged over the crystal's symmetry, of which VASP may use only a part.

Ordering of polymorph F1: F1-1, C2/c, 60 atoms, standing for orderings with 81% of the polymorph's weight at 300 K. Rb has a softer PAW file than is usual for shieldings, and ± leaves out any error from that.

For reference, KV2AgO6 and RbVO3 are relaxed in the same way and put through the same calculation. They made up the lowest mixture of competing phases at 0 K in the learned potential of the structure search. DFT may favour another mixture, so a sample that split could hold other phases, with other spectra.

### KRbV3AgO9, polymorph F1, ordering F1-1

Within 0.02 Å its space group is C2/c, and its cell of 60 atoms has these vectors in Å, which fix x, y and z: a₁ = (8.5623, -5.1720, 0.0000); a₂ = (8.5623, 5.1720, 0.0000); a₃ = (-3.5103, 0.0000, 10.5908). Each atom's number in VASP's tables for this cell (a supercell has its own), its site and its fractional coordinates are:

```
  1 O1    0.87648 0.89440 0.49551
  2 O2    0.74812 0.77726 0.67868
  3 O3    0.47369 0.40834 0.85295
  4 O2    0.25188 0.22274 0.32132
  5 O4    0.55866 0.02836 0.39218
  6 O5    0.64795 0.09706 0.77343
  7 O4    0.44134 0.97164 0.60782
  8 O6    0.71392 0.21049 0.55199
  9 O7    0.77969 0.05950 0.30634
 10 O8    0.56298 0.90534 0.85480
 11 O7    0.22031 0.94050 0.69366
 12 O9    0.78444 0.41988 0.48003
 13 O2    0.22274 0.25188 0.82132
 14 O1    0.10560 0.12352 0.00449
 15 O2    0.77726 0.74812 0.17868
 16 O3    0.59166 0.52631 0.64705
 17 O5    0.90294 0.35205 0.72657
 18 O4    0.97164 0.44134 0.10782
 19 O6    0.78950 0.28608 0.94801
 20 O4    0.02836 0.55866 0.89218
 21 O8    0.09466 0.43702 0.64520
 22 O7    0.94050 0.22031 0.19366
 23 O9    0.58012 0.21556 0.01997
 24 O7    0.05950 0.77969 0.80634
 25 O3    0.52631 0.59166 0.14705
 26 O3    0.40834 0.47369 0.35295
 27 O1    0.12352 0.10560 0.50449
 28 O1    0.89440 0.87648 0.99551
 29 O6    0.21049 0.71392 0.05199
 30 O6    0.28608 0.78950 0.44801
 31 O5    0.09706 0.64795 0.27343
 32 O5    0.35205 0.90294 0.22657
 33 O9    0.41988 0.78444 0.98003
 34 O9    0.21556 0.58012 0.51997
 35 O8    0.90534 0.56298 0.35480
 36 O8    0.43702 0.09466 0.14520
 37 K1    0.94355 0.05645 0.75000
 38 K2    0.33767 0.66233 0.75000
 39 K2    0.66233 0.33767 0.25000
 40 K1    0.05645 0.94355 0.25000
 41 V1    0.73880 0.04240 0.43316
 42 V2    0.60557 0.93222 0.73244
 43 V3    0.61727 0.25609 0.90254
 44 V2    0.39443 0.06778 0.26756
 45 V2    0.06777 0.39443 0.76756
 46 V1    0.95760 0.26120 0.06684
 47 V2    0.93222 0.60557 0.23244
 48 V3    0.74391 0.38273 0.59746
 49 V3    0.38273 0.74391 0.09747
 50 V3    0.25609 0.61727 0.40254
 51 V1    0.26120 0.95760 0.56684
 52 V1    0.04240 0.73880 0.93316
 53 Rb1   0.60503 0.71560 0.41550
 54 Rb1   0.39497 0.28440 0.58450
 55 Rb1   0.71560 0.60503 0.91550
 56 Rb1   0.28440 0.39497 0.08450
 57 Ag1   0.97056 0.67668 0.58361
 58 Ag1   0.02944 0.32332 0.41639
 59 Ag1   0.32332 0.02944 0.91639
 60 Ag1   0.67668 0.97056 0.08361
```

| Site | Atoms in the cell | Neighbours (within 1.2 times either atom's nearest, as they are or scaled by covalent radii, with no atom but hydrogen between; a cation among anions lists only those) |
| --- | --- | --- |
| O1 | 4 | 1 V at 1.65 Å; 1 Ag at 2.31 Å; 1 K at 2.94 Å |
| O2 | 4 | 1 V at 1.64 Å; 1 Ag at 2.39 Å; 1 Rb at 2.94 Å |
| O3 | 4 | 1 V at 1.64 Å; 1 K at 2.67 Å; 1 Rb at 2.96 Å |
| O4 | 4 | 2 V at 1.80 Å; 2 Rb at 2.98–3.02 Å |
| O5 | 4 | 2 V at 1.80 Å; 1 K at 2.87 Å; 1 Rb at 3.03 Å |
| O6 | 4 | 2 V at 1.80 Å; 1 K at 2.89 Å; 1 Rb at 3.02 Å |
| O7 | 4 | 1 V at 1.64 Å; 1 Ag at 2.51 Å; 2 K at 2.64–2.65 Å |
| O8 | 4 | 1 V at 1.65 Å; 2 Ag at 2.33–2.54 Å; 1 Rb at 2.84 Å |
| O9 | 4 | 1 V at 1.65 Å; 1 Ag at 2.41 Å; 1 K at 2.62 Å; 1 Rb at 2.83 Å |
| K1 | 2 | 8 O at 2.64–2.94 Å |
| K2 | 2 | 6 O at 2.62–2.67 Å |
| V1 | 4 | 4 O at 1.64–1.80 Å |
| V2 | 4 | 4 O at 1.64–1.80 Å |
| V3 | 4 | 4 O at 1.64–1.80 Å |
| Rb1 | 4 | 8 O at 2.83–3.03 Å |
| Ag1 | 4 | 6 O at 2.31–2.54 Å |

The main mesh makes the crystal repeat after at least 17.1 Å, with 8 k-points. On it r²SCAN-L's least direct gap is 2.07 eV. VASP's susceptibility, in 10⁻⁶ cm³ per mole of cells, and its tensors, in ppm, are:

```
Approximate magnetic susceptibility, vGv (10^-6 cm^3/mole)
     1       -304.012820          0.000000         -9.139188
     2          0.000000       -243.253461          0.000000
     3        -13.251984          0.000000       -302.564199

CSA tensor (J. Mason, Solid State Nucl. Magn. Reson. 2, 285 (1993))
  for chemical shielding  (including the isotropic core contribution)
  BDIR labels direction of applied magnetic field (i.e. B0)
  For BDIR==1, B0 along x-axis, etc.
  Induced field listed along cartesian directions for each BDIR
 ------------------------------------------------------------------------------------------
                 EXCLUDING G=0 CONTRIBUTION              INCLUDING G=0 CONTRIBUTION
 ------------------------------------------------------------------------------------------
  ion  BDIR            X           Y           Z                X           Y           Z
          (   iso_shield        span        skew ) (   iso_shield        span        skew )
 ------------------------------------------------------------------------------------------
    1     1    -702.5412    192.4368    133.2348        -697.0690    192.4368    133.2786
          2     186.5601   -188.8794   -331.5960         186.5601   -184.1705   -331.5960
          3     128.8707   -369.3586   -682.2619         128.9605   -369.3586   -676.8116
          (    -524.5608   1016.6418      0.1577 ) (    -519.3504   1016.2271      0.1569 )
    2     1    -831.6891   -114.5339    189.2366        -826.2169   -114.5339    189.2804
          2     -97.1885   -126.6624    278.3746         -97.1885   -121.9534    278.3746
          3     198.5942    301.2127   -743.2877         198.6840    301.2127   -737.8374
          (    -567.2131   1053.9993      0.1669 ) (    -562.0026   1053.4641      0.1662 )
    3     1    -834.8643    219.0200    151.1933        -829.3921    219.0200    151.2371
          2     192.2752   -169.5709   -297.5823         192.2752   -164.8620   -297.5823
          3     161.2724   -327.5376   -804.0948         161.3622   -327.5376   -798.6445
          (    -602.8433   1098.8206      0.1884 ) (    -597.6328   1098.3233      0.1877 )
    4     1    -831.6891   -114.5339    189.2366        -826.2169   -114.5339    189.2804
          2     -97.1885   -126.6624    278.3746         -97.1885   -121.9534    278.3746
          3     198.5942    301.2127   -743.2877         198.6840    301.2127   -737.8374
          (    -567.2131   1053.9993      0.1669 ) (    -562.0026   1053.4641      0.1662 )
    5     1    -206.0449   -111.1927    162.6534        -200.5727   -111.1927    162.6972
          2     -67.3106   -309.7089    -38.3622         -67.3106   -305.0000    -38.3622
          3     160.0260    -65.5879   -339.6949         160.1157    -65.5879   -334.2446
          (    -285.1496    391.5892      0.5067 ) (    -279.9391    391.6078      0.5096 )
    6     1    -190.7831     81.9696    164.5312        -185.3109     81.9696    164.5750
          2      41.3182   -335.9410     18.5744          41.3182   -331.2321     18.5744
          3     160.6828     48.1809   -307.2492         160.7726     48.1809   -301.7989
          (    -277.9911    363.8636      0.6145 ) (    -272.7806    363.9572      0.6180 )
    7     1    -206.0449   -111.1927    162.6534        -200.5727   -111.1927    162.6972
          2     -67.3106   -309.7089    -38.3622         -67.3106   -305.0000    -38.3622
          3     160.0260    -65.5879   -339.6949         160.1157    -65.5879   -334.2446
          (    -285.1496    391.5892      0.5067 ) (    -279.9391    391.6078      0.5096 )
    8     1    -174.8905     82.4149    178.8700        -169.4183     82.4149    178.9138
          2      50.0032   -264.0597     16.2055          50.0032   -259.3507     16.2055
          3     175.6539     51.2825   -305.2458         175.7436     51.2825   -299.7955
          (    -248.0653    401.4165      0.2862 ) (    -242.8549    401.4801      0.2894 )
    9     1    -359.1414    -22.5388   -306.2425        -353.6691    -22.5388   -306.1987
          2      21.3093  -1061.1451     47.5344          21.3093  -1056.4362     47.5344
          3    -299.9648     90.6291   -213.3556        -299.8750     90.6291   -207.9054
          (    -544.5474   1095.9258      0.1359 ) (    -539.3369   1096.6006      0.1350 )
   10     1    -301.6050    -74.4763   -285.7334        -296.1328    -74.4763   -285.6895
          2    -124.7857  -1040.8734     12.8148        -124.7857  -1036.1644     12.8148
          3    -298.9039    -28.2151   -158.8442        -298.8141    -28.2151   -153.3939
          (    -500.4409   1130.2192      0.0467 ) (    -495.2304   1130.8808      0.0459 )
   11     1    -359.1414    -22.5388   -306.2425        -353.6691    -22.5388   -306.1987
          2      21.3093  -1061.1451     47.5344          21.3093  -1056.4362     47.5344
          3    -299.9648     90.6291   -213.3556        -299.8750     90.6291   -207.9054
          (    -544.5474   1095.9258      0.1359 ) (    -539.3369   1096.6006      0.1350 )
   12     1    -313.6641    -34.1491   -275.2726        -308.1919    -34.1491   -275.2288
          2     -84.2039  -1077.7667     13.1765         -84.2039  -1073.0578     13.1765
          3    -289.9887    -49.4486   -195.1486        -289.8990    -49.4486   -189.6984
          (    -528.8598   1119.1880      0.0221 ) (    -523.6494   1119.8630      0.0213 )
   13     1    -831.6891    114.5339    189.2366        -826.2169    114.5339    189.2804
          2      97.1885   -126.6624   -278.3746          97.1885   -121.9534   -278.3746
          3     198.5942   -301.2127   -743.2877         198.6840   -301.2127   -737.8374
          (    -567.2131   1053.9993      0.1669 ) (    -562.0026   1053.4641      0.1662 )
   14     1    -702.5412   -192.4368    133.2348        -697.0690   -192.4368    133.2786
          2    -186.5601   -188.8794    331.5960        -186.5601   -184.1705    331.5960
          3     128.8707    369.3586   -682.2619         128.9605    369.3586   -676.8116
          (    -524.5608   1016.6418      0.1577 ) (    -519.3504   1016.2271      0.1569 )
   15     1    -831.6891    114.5339    189.2366        -826.2169    114.5339    189.2804
          2      97.1885   -126.6624   -278.3746          97.1885   -121.9534   -278.3746
          3     198.5942   -301.2127   -743.2877         198.6840   -301.2127   -737.8374
          (    -567.2131   1053.9993      0.1669 ) (    -562.0026   1053.4641      0.1662 )
   16     1    -834.8643   -219.0200    151.1933        -829.3921   -219.0200    151.2371
          2    -192.2752   -169.5709    297.5823        -192.2752   -164.8620    297.5823
          3     161.2724    327.5376   -804.0948         161.3622    327.5376   -798.6445
          (    -602.8433   1098.8206      0.1884 ) (    -597.6328   1098.3233      0.1877 )
   17     1    -190.7831    -81.9696    164.5312        -185.3109    -81.9696    164.5750
          2     -41.3182   -335.9410    -18.5744         -41.3182   -331.2321    -18.5744
          3     160.6828    -48.1809   -307.2492         160.7726    -48.1809   -301.7989
          (    -277.9911    363.8636      0.6145 ) (    -272.7806    363.9572      0.6180 )
   18     1    -206.0449    111.1927    162.6534        -200.5727    111.1927    162.6972
          2      67.3106   -309.7089     38.3622          67.3106   -305.0000     38.3622
          3     160.0260     65.5879   -339.6949         160.1157     65.5879   -334.2446
          (    -285.1496    391.5892      0.5067 ) (    -279.9391    391.6078      0.5096 )
   19     1    -174.8905    -82.4149    178.8700        -169.4183    -82.4149    178.9138
          2     -50.0032   -264.0597    -16.2055         -50.0032   -259.3507    -16.2055
          3     175.6539    -51.2825   -305.2458         175.7436    -51.2825   -299.7955
          (    -248.0653    401.4165      0.2862 ) (    -242.8549    401.4801      0.2894 )
   20     1    -206.0449    111.1927    162.6534        -200.5727    111.1927    162.6972
          2      67.3106   -309.7089     38.3622          67.3106   -305.0000     38.3622
          3     160.0260     65.5879   -339.6949         160.1157     65.5879   -334.2446
          (    -285.1496    391.5892      0.5067 ) (    -279.9391    391.6078      0.5096 )
   21     1    -301.6050     74.4763   -285.7334        -296.1328     74.4763   -285.6895
          2     124.7857  -1040.8734    -12.8148         124.7857  -1036.1644    -12.8148
          3    -298.9039     28.2151   -158.8442        -298.8141     28.2151   -153.3939
          (    -500.4409   1130.2192      0.0467 ) (    -495.2304   1130.8808      0.0459 )
   22     1    -359.1414     22.5388   -306.2425        -353.6691     22.5388   -306.1987
          2     -21.3093  -1061.1451    -47.5344         -21.3093  -1056.4362    -47.5344
          3    -299.9648    -90.6291   -213.3556        -299.8750    -90.6291   -207.9054
          (    -544.5474   1095.9258      0.1359 ) (    -539.3369   1096.6006      0.1350 )
   23     1    -313.6641     34.1491   -275.2726        -308.1919     34.1491   -275.2288
          2      84.2039  -1077.7667    -13.1765          84.2039  -1073.0578    -13.1765
          3    -289.9887     49.4486   -195.1486        -289.8990     49.4486   -189.6984
          (    -528.8598   1119.1880      0.0221 ) (    -523.6494   1119.8630      0.0213 )
   24     1    -359.1414     22.5388   -306.2425        -353.6691     22.5388   -306.1987
          2     -21.3093  -1061.1451    -47.5344         -21.3093  -1056.4362    -47.5344
          3    -299.9648    -90.6291   -213.3556        -299.8750    -90.6291   -207.9054
          (    -544.5474   1095.9258      0.1359 ) (    -539.3369   1096.6006      0.1350 )
   25     1    -834.8643    219.0200    151.1933        -829.3921    219.0200    151.2371
          2     192.2752   -169.5709   -297.5823         192.2752   -164.8620   -297.5823
          3     161.2724   -327.5376   -804.0948         161.3622   -327.5376   -798.6445
          (    -602.8433   1098.8206      0.1884 ) (    -597.6328   1098.3233      0.1877 )
   26     1    -834.8643   -219.0200    151.1933        -829.3921   -219.0200    151.2371
          2    -192.2752   -169.5709    297.5823        -192.2752   -164.8620    297.5823
          3     161.2724    327.5376   -804.0948         161.3622    327.5376   -798.6445
          (    -602.8433   1098.8206      0.1884 ) (    -597.6328   1098.3233      0.1877 )
   27     1    -702.5412    192.4368    133.2348        -697.0690    192.4368    133.2786
          2     186.5601   -188.8794   -331.5960         186.5601   -184.1705   -331.5960
          3     128.8707   -369.3586   -682.2619         128.9605   -369.3586   -676.8116
          (    -524.5608   1016.6418      0.1577 ) (    -519.3504   1016.2271      0.1569 )
   28     1    -702.5412   -192.4368    133.2348        -697.0690   -192.4368    133.2786
          2    -186.5601   -188.8794    331.5960        -186.5601   -184.1705    331.5960
          3     128.8707    369.3586   -682.2619         128.9605    369.3586   -676.8116
          (    -524.5608   1016.6418      0.1577 ) (    -519.3504   1016.2271      0.1569 )
   29     1    -174.8905    -82.4149    178.8700        -169.4183    -82.4149    178.9138
          2     -50.0032   -264.0597    -16.2055         -50.0032   -259.3507    -16.2055
          3     175.6539    -51.2825   -305.2458         175.7436    -51.2825   -299.7955
          (    -248.0653    401.4165      0.2862 ) (    -242.8549    401.4801      0.2894 )
   30     1    -174.8905     82.4149    178.8700        -169.4183     82.4149    178.9138
          2      50.0032   -264.0597     16.2055          50.0032   -259.3507     16.2055
          3     175.6539     51.2825   -305.2458         175.7436     51.2825   -299.7955
          (    -248.0653    401.4165      0.2862 ) (    -242.8549    401.4801      0.2894 )
   31     1    -190.7831    -81.9696    164.5312        -185.3109    -81.9696    164.5750
          2     -41.3182   -335.9410    -18.5744         -41.3182   -331.2321    -18.5744
          3     160.6828    -48.1809   -307.2492         160.7726    -48.1809   -301.7989
          (    -277.9911    363.8636      0.6145 ) (    -272.7806    363.9572      0.6180 )
   32     1    -190.7831     81.9696    164.5312        -185.3109     81.9696    164.5750
          2      41.3182   -335.9410     18.5744          41.3182   -331.2321     18.5744
          3     160.6828     48.1809   -307.2492         160.7726     48.1809   -301.7989
          (    -277.9911    363.8636      0.6145 ) (    -272.7806    363.9572      0.6180 )
   33     1    -313.6641     34.1491   -275.2726        -308.1919     34.1491   -275.2288
          2      84.2039  -1077.7667    -13.1765          84.2039  -1073.0578    -13.1765
          3    -289.9887     49.4486   -195.1486        -289.8990     49.4486   -189.6984
          (    -528.8598   1119.1880      0.0221 ) (    -523.6494   1119.8630      0.0213 )
   34     1    -313.6641    -34.1491   -275.2726        -308.1919    -34.1491   -275.2288
          2     -84.2039  -1077.7667     13.1765         -84.2039  -1073.0578     13.1765
          3    -289.9887    -49.4486   -195.1486        -289.8990    -49.4486   -189.6984
          (    -528.8598   1119.1880      0.0221 ) (    -523.6494   1119.8630      0.0213 )
   35     1    -301.6050     74.4763   -285.7334        -296.1328     74.4763   -285.6895
          2     124.7857  -1040.8734    -12.8148         124.7857  -1036.1644    -12.8148
          3    -298.9039     28.2151   -158.8442        -298.8141     28.2151   -153.3939
          (    -500.4409   1130.2192      0.0467 ) (    -495.2304   1130.8808      0.0459 )
   36     1    -301.6050    -74.4763   -285.7334        -296.1328    -74.4763   -285.6895
          2    -124.7857  -1040.8734     12.8148        -124.7857  -1036.1644     12.8148
          3    -298.9039    -28.2151   -158.8442        -298.8141    -28.2151   -153.3939
          (    -500.4409   1130.2192      0.0467 ) (    -495.2304   1130.8808      0.0459 )
   37     1    1257.9821     -0.0000    -20.3270        1263.4544     -0.0000    -20.2832
          2       0.0000   1243.6429      0.0000           0.0000   1248.3518      0.0000
          3     -20.9347      0.0000   1230.1186         -20.8449      0.0000   1235.5688
          (    1243.9145     49.7886      0.0164 ) (    1249.1250     49.6902      0.0467 )
   38     1    1188.9523     -0.0000      7.2989        1194.4245     -0.0000      7.3427
          2      -0.0000   1227.8993      0.0000          -0.0000   1232.6082      0.0000
          3      14.6793     -0.0000   1196.9174          14.7690     -0.0000   1202.3676
          (    1204.5897     46.6530     -0.0022 ) (    1209.8001     45.9598     -0.0224 )
   39     1    1188.9523     -0.0000      7.2989        1194.4245     -0.0000      7.3427
          2      -0.0000   1227.8993      0.0000          -0.0000   1232.6082      0.0000
          3      14.6793     -0.0000   1196.9174          14.7690     -0.0000   1202.3676
          (    1204.5897     46.6530     -0.0022 ) (    1209.8001     45.9598     -0.0224 )
   40     1    1257.9821     -0.0000    -20.3270        1263.4544     -0.0000    -20.2832
          2       0.0000   1243.6429      0.0000           0.0000   1248.3518      0.0000
          3     -20.9347      0.0000   1230.1186         -20.8449      0.0000   1235.5688
          (    1243.9145     49.7886      0.0164 ) (    1249.1250     49.6902      0.0467 )
   41     1   -1387.9344     50.2320    -79.7818       -1382.4622     50.2320    -79.7379
          2     -10.0729  -1451.3445   -115.6299         -10.0729  -1446.6356   -115.6299
          3     -92.0835   -158.7296  -1276.9744         -91.9937   -158.7296  -1271.5242
          (   -1372.0844    362.8807      0.3666 ) (   -1366.8740    363.2122      0.3647 )
   42     1   -1406.4881    -59.4113    -61.8194       -1401.0159    -59.4113    -61.7756
          2     -38.9923  -1524.6483     65.8741         -38.9923  -1519.9394     65.8741
          3     -51.6535     96.5537  -1371.0973         -51.5637     96.5537  -1365.6470
          (   -1434.0779    272.4752      0.1506 ) (   -1428.8674    272.9646      0.1468 )
   43     1   -1330.0649     78.9802    -74.7698       -1324.5927     78.9802    -74.7260
          2      82.4416  -1418.1807    -65.9987          82.4416  -1413.4718    -65.9987
          3     -65.5859    -79.2046  -1291.6015         -65.4961    -79.2046  -1286.1512
          (   -1346.6157    283.3871      0.3552 ) (   -1341.4053    283.8033      0.3515 )
   44     1   -1406.4881    -59.4113    -61.8194       -1401.0159    -59.4113    -61.7756
          2     -38.9923  -1524.6483     65.8741         -38.9923  -1519.9394     65.8741
          3     -51.6535     96.5537  -1371.0973         -51.5637     96.5537  -1365.6470
          (   -1434.0779    272.4752      0.1506 ) (   -1428.8674    272.9646      0.1468 )
   45     1   -1406.4881     59.4113    -61.8194       -1401.0159     59.4113    -61.7756
          2      38.9923  -1524.6483    -65.8741          38.9923  -1519.9394    -65.8741
          3     -51.6535    -96.5537  -1371.0973         -51.5637    -96.5537  -1365.6470
          (   -1434.0779    272.4752      0.1506 ) (   -1428.8674    272.9646      0.1468 )
   46     1   -1387.9344    -50.2320    -79.7818       -1382.4622    -50.2320    -79.7379
          2      10.0729  -1451.3445    115.6299          10.0729  -1446.6356    115.6299
          3     -92.0835    158.7296  -1276.9744         -91.9937    158.7296  -1271.5242
          (   -1372.0844    362.8807      0.3666 ) (   -1366.8740    363.2122      0.3647 )
   47     1   -1406.4881     59.4113    -61.8194       -1401.0159     59.4113    -61.7756
          2      38.9923  -1524.6483    -65.8741          38.9923  -1519.9394    -65.8741
          3     -51.6535    -96.5537  -1371.0973         -51.5637    -96.5537  -1365.6470
          (   -1434.0779    272.4752      0.1506 ) (   -1428.8674    272.9646      0.1468 )
   48     1   -1330.0649    -78.9802    -74.7698       -1324.5927    -78.9802    -74.7260
          2     -82.4416  -1418.1807     65.9987         -82.4416  -1413.4718     65.9987
          3     -65.5859     79.2046  -1291.6015         -65.4961     79.2046  -1286.1512
          (   -1346.6157    283.3871      0.3552 ) (   -1341.4053    283.8033      0.3515 )
   49     1   -1330.0649     78.9802    -74.7698       -1324.5927     78.9802    -74.7260
          2      82.4416  -1418.1807    -65.9987          82.4416  -1413.4718    -65.9987
          3     -65.5859    -79.2046  -1291.6015         -65.4961    -79.2046  -1286.1512
          (   -1346.6157    283.3871      0.3552 ) (   -1341.4053    283.8033      0.3515 )
   50     1   -1330.0649    -78.9802    -74.7698       -1324.5927    -78.9802    -74.7260
          2     -82.4416  -1418.1807     65.9987         -82.4416  -1413.4718     65.9987
          3     -65.5859     79.2046  -1291.6015         -65.4961     79.2046  -1286.1512
          (   -1346.6157    283.3871      0.3552 ) (   -1341.4053    283.8033      0.3515 )
   51     1   -1387.9344     50.2320    -79.7818       -1382.4622     50.2320    -79.7379
          2     -10.0729  -1451.3445   -115.6299         -10.0729  -1446.6356   -115.6299
          3     -92.0835   -158.7296  -1276.9744         -91.9937   -158.7296  -1271.5242
          (   -1372.0844    362.8807      0.3666 ) (   -1366.8740    363.2122      0.3647 )
   52     1   -1387.9344    -50.2320    -79.7818       -1382.4622    -50.2320    -79.7379
          2      10.0729  -1451.3445    115.6299          10.0729  -1446.6356    115.6299
          3     -92.0835    158.7296  -1276.9744         -91.9937    158.7296  -1271.5242
          (   -1372.0844    362.8807      0.3666 ) (   -1366.8740    363.2122      0.3647 )
   53     1    3315.3131      4.6092    -10.7815        3320.7853      4.6092    -10.7377
          2      -3.4205   3231.9644     -0.9950          -3.4205   3236.6733     -0.9950
          3     -20.6433     -5.6405   3297.4867         -20.5535     -5.6405   3302.9370
          (    3281.5881     92.7197     -0.2221 ) (    3286.7985     93.4169     -0.2301 )
   54     1    3315.3131      4.6092    -10.7815        3320.7853      4.6092    -10.7377
          2      -3.4205   3231.9644     -0.9950          -3.4205   3236.6733     -0.9950
          3     -20.6433     -5.6405   3297.4867         -20.5535     -5.6405   3302.9370
          (    3281.5881     92.7197     -0.2221 ) (    3286.7985     93.4169     -0.2301 )
   55     1    3315.3131     -4.6092    -10.7815        3320.7853     -4.6092    -10.7377
          2       3.4205   3231.9644      0.9950           3.4205   3236.6733      0.9950
          3     -20.6433      5.6405   3297.4867         -20.5535      5.6405   3302.9370
          (    3281.5881     92.7197     -0.2221 ) (    3286.7985     93.4169     -0.2301 )
   56     1    3315.3131     -4.6092    -10.7815        3320.7853     -4.6092    -10.7377
          2       3.4205   3231.9644      0.9950           3.4205   3236.6733      0.9950
          3     -20.6433      5.6405   3297.4867         -20.5535      5.6405   3302.9370
          (    3281.5881     92.7197     -0.2221 ) (    3286.7985     93.4169     -0.2301 )
   57     1    3570.2871     21.7445    -12.0980        3575.7593     21.7445    -12.0541
          2     -30.9922   3998.7643      4.9324         -30.9922   4003.4733      4.9324
          3     127.3678    -21.1155   3370.7325         127.4576    -21.1155   3376.1827
          (    3646.5946    643.7220      0.2841 ) (    3651.8051    643.0130      0.2831 )
   58     1    3570.2871     21.7445    -12.0980        3575.7593     21.7445    -12.0541
          2     -30.9922   3998.7643      4.9324         -30.9922   4003.4733      4.9324
          3     127.3678    -21.1155   3370.7325         127.4576    -21.1155   3376.1827
          (    3646.5946    643.7220      0.2841 ) (    3651.8051    643.0130      0.2831 )
   59     1    3570.2871    -21.7445    -12.0980        3575.7593    -21.7445    -12.0541
          2      30.9922   3998.7643     -4.9324          30.9922   4003.4733     -4.9324
          3     127.3678     21.1155   3370.7325         127.4576     21.1155   3376.1827
          (    3646.5946    643.7220      0.2841 ) (    3651.8051    643.0130      0.2831 )
   60     1    3570.2871    -21.7445    -12.0980        3575.7593    -21.7445    -12.0541
          2      30.9922   3998.7643     -4.9324          30.9922   4003.4733     -4.9324
          3     127.3678     21.1155   3370.7325         127.4576     21.1155   3376.1827
          (    3646.5946    643.7220      0.2841 ) (    3651.8051    643.0130      0.2831 )
```

The susceptibility's mean is -283.3. For a cell of 938.0 Å³ that is -0.501×10⁻⁶ by volume, so the sample's own field adds −(8π/3) × (-0.501) = 4.20 ppm. Atom 1's tensor without that term has the diagonal -702.54, -188.88, -682.26, whose mean is -524.56. With the term, and averaged over like atoms, O1 has -520.36 ppm. Like atoms differ by at most 0.00 ppm before they are averaged.

| Site | σ₁₁ | σ₂₂ | σ₃₃ | Isotropic |
| --- | --- | --- | --- | --- |
| O1 | -1002.0 | -573.4 | 14.3 | -520.4 |
| O2 | -1060.6 | -621.2 | -7.2 | -563.0 |
| O3 | -1113.5 | -667.2 | -15.2 | -598.6 |
| O4 | -443.5 | -347.5 | -51.8 | -280.9 |
| O5 | -418.3 | -348.8 | -54.2 | -273.8 |
| O6 | -425.3 | -282.7 | -23.6 | -243.9 |
| O7 | -1064.1 | -589.6 | 32.6 | -540.3 |
| O8 | -1053.1 | -513.4 | 77.8 | -496.2 |
| O9 | -1080.7 | -532.5 | 39.2 | -524.7 |
| K1 | 1223.8 | 1247.3 | 1273.3 | 1248.1 |
| K2 | 1185.6 | 1209.3 | 1231.5 | 1208.8 |
| V1 | -1527.4 | -1412.0 | -1164.2 | -1367.9 |
| V2 | -1559.8 | -1443.1 | -1286.8 | -1429.9 |
| V3 | -1467.8 | -1375.5 | -1183.9 | -1342.4 |
| Rb1 | 3235.4 | 3293.1 | 3328.9 | 3285.8 |
| Ag1 | 3359.6 | 3590.2 | 4002.5 | 3650.8 |

The coarser mesh makes the crystal repeat after at least 10.3 Å, with 2 k-points. On it r²SCAN-L's least direct gap is 2.10 eV. VASP's susceptibility, in 10⁻⁶ cm³ per mole of cells, and its tensors, in ppm, are:

```
Approximate magnetic susceptibility, vGv (10^-6 cm^3/mole)
     1       -297.479128          0.000000        -10.814045
     2          0.000000       -238.611567          0.000000
     3         -9.167537          0.000000       -286.709818

CSA tensor (J. Mason, Solid State Nucl. Magn. Reson. 2, 285 (1993))
  for chemical shielding  (including the isotropic core contribution)
  BDIR labels direction of applied magnetic field (i.e. B0)
  For BDIR==1, B0 along x-axis, etc.
  Induced field listed along cartesian directions for each BDIR
 ------------------------------------------------------------------------------------------
                 EXCLUDING G=0 CONTRIBUTION              INCLUDING G=0 CONTRIBUTION
 ------------------------------------------------------------------------------------------
  ion  BDIR            X           Y           Z                X           Y           Z
          (   iso_shield        span        skew ) (   iso_shield        span        skew )
 ------------------------------------------------------------------------------------------
    1     1    -694.4787    191.7399    142.4827        -689.0605    191.7399    142.5104
          2     186.3534   -186.9369   -331.7965         186.3534   -182.2818   -331.7965
          3     129.7524   -364.0711   -684.7645         129.7691   -364.0711   -679.4192
          (    -522.0600   1015.7877      0.1374 ) (    -516.9205   1015.3558      0.1367 )
    2     1    -826.7891   -120.0632    187.8747        -821.3709   -120.0632    187.9024
          2     -98.0065   -124.2286    279.5468         -98.0065   -119.5735    279.5468
          3     198.0670    303.8389   -742.9324         198.0837    303.8389   -737.5870
          (    -564.6500   1056.1419      0.1669 ) (    -559.5105   1055.5852      0.1663 )
    3     1    -830.2256    223.1636    153.1818        -824.8074    223.1636    153.2094
          2     194.9564   -169.4998   -297.9174         194.9564   -164.8448   -297.9174
          3     158.8358   -330.6806   -805.9481         158.8525   -330.6806   -800.6028
          (    -601.8912   1102.2210      0.1853 ) (    -596.7516   1101.7106      0.1846 )
    4     1    -826.7891   -120.0632    187.8747        -821.3709   -120.0632    187.9024
          2     -98.0065   -124.2286    279.5468         -98.0065   -119.5735    279.5468
          3     198.0670    303.8389   -742.9324         198.0837    303.8389   -737.5870
          (    -564.6500   1056.1419      0.1669 ) (    -559.5105   1055.5852      0.1663 )
    5     1    -207.4625   -113.8369    161.2436        -202.0443   -113.8369    161.2713
          2     -69.8581   -306.9848    -41.3210         -69.8581   -302.3297    -41.3210
          3     159.2965    -68.1544   -337.3674         159.3132    -68.1544   -332.0220
          (    -283.9382    391.3245      0.5201 ) (    -278.7987    391.2794      0.5230 )
    6     1    -194.8679     83.7693    164.8017        -189.4497     83.7693    164.8293
          2      42.1615   -335.2839     18.2254          42.1615   -330.6288     18.2254
          3     165.3333     51.4710   -307.8478         165.3500     51.4710   -302.5024
          (    -279.3332    368.2924      0.5990 ) (    -274.1936    368.3176      0.6025 )
    7     1    -207.4625   -113.8369    161.2436        -202.0443   -113.8369    161.2713
          2     -69.8581   -306.9848    -41.3210         -69.8581   -302.3297    -41.3210
          3     159.2965    -68.1544   -337.3674         159.3132    -68.1544   -332.0220
          (    -283.9382    391.3245      0.5201 ) (    -278.7987    391.2794      0.5230 )
    8     1    -174.0907     82.9255    182.1915        -168.6725     82.9255    182.2191
          2      52.3769   -262.6247     17.0155          52.3769   -257.9696     17.0155
          3     176.9306     52.1368   -307.1741         176.9473     52.1368   -301.8287
          (    -247.9631    407.5639      0.2788 ) (    -242.8236    407.5641      0.2819 )
    9     1    -346.8846    -29.3350   -311.0150        -341.4665    -29.3350   -310.9874
          2      19.6048  -1061.2776     51.2223          19.6048  -1056.6225     51.2223
          3    -299.1899     89.4676   -214.1106        -299.1732     89.4676   -208.7653
          (    -540.7576   1102.5485      0.1322 ) (    -535.6181   1103.2366      0.1314 )
   10     1    -296.0922    -69.6527   -292.8625        -290.6740    -69.6527   -292.8349
          2    -118.1121  -1041.4376      8.2677        -118.1121  -1036.7825      8.2677
          3    -304.5131    -34.2999   -156.3894        -304.4964    -34.2999   -151.0441
          (    -497.9731   1138.8040      0.0588 ) (    -492.8335   1139.4803      0.0581 )
   11     1    -346.8846    -29.3350   -311.0150        -341.4665    -29.3350   -310.9874
          2      19.6048  -1061.2776     51.2223          19.6048  -1056.6225     51.2223
          3    -299.1899     89.4676   -214.1106        -299.1732     89.4676   -208.7653
          (    -540.7576   1102.5485      0.1322 ) (    -535.6181   1103.2366      0.1314 )
   12     1    -310.6444    -29.6643   -281.2655        -305.2262    -29.6643   -281.2378
          2     -81.4836  -1075.8182      8.4016         -81.4836  -1071.1631      8.4016
          3    -291.4606    -53.3552   -192.9001        -291.4439    -53.3552   -187.5548
          (    -526.4542   1123.0555      0.0309 ) (    -521.3147   1123.7443      0.0302 )
   13     1    -826.7891    120.0632    187.8747        -821.3709    120.0632    187.9024
          2      98.0065   -124.2286   -279.5468          98.0065   -119.5735   -279.5468
          3     198.0670   -303.8389   -742.9324         198.0837   -303.8389   -737.5870
          (    -564.6500   1056.1419      0.1669 ) (    -559.5105   1055.5852      0.1663 )
   14     1    -694.4787   -191.7399    142.4827        -689.0605   -191.7399    142.5104
          2    -186.3534   -186.9369    331.7965        -186.3534   -182.2818    331.7965
          3     129.7524    364.0711   -684.7645         129.7691    364.0711   -679.4192
          (    -522.0600   1015.7877      0.1374 ) (    -516.9205   1015.3558      0.1367 )
   15     1    -826.7891    120.0632    187.8747        -821.3709    120.0632    187.9024
          2      98.0065   -124.2286   -279.5468          98.0065   -119.5735   -279.5468
          3     198.0670   -303.8389   -742.9324         198.0837   -303.8389   -737.5870
          (    -564.6500   1056.1419      0.1669 ) (    -559.5105   1055.5852      0.1663 )
   16     1    -830.2256   -223.1636    153.1818        -824.8074   -223.1636    153.2094
          2    -194.9564   -169.4998    297.9174        -194.9564   -164.8448    297.9174
          3     158.8358    330.6806   -805.9481         158.8525    330.6806   -800.6028
          (    -601.8912   1102.2210      0.1853 ) (    -596.7516   1101.7106      0.1846 )
   17     1    -194.8679    -83.7693    164.8017        -189.4497    -83.7693    164.8293
          2     -42.1615   -335.2839    -18.2254         -42.1615   -330.6288    -18.2254
          3     165.3333    -51.4710   -307.8478         165.3500    -51.4710   -302.5024
          (    -279.3332    368.2924      0.5990 ) (    -274.1936    368.3176      0.6025 )
   18     1    -207.4625    113.8369    161.2436        -202.0443    113.8369    161.2713
          2      69.8581   -306.9848     41.3210          69.8581   -302.3297     41.3210
          3     159.2965     68.1544   -337.3674         159.3132     68.1544   -332.0220
          (    -283.9382    391.3245      0.5201 ) (    -278.7987    391.2794      0.5230 )
   19     1    -174.0907    -82.9255    182.1915        -168.6725    -82.9255    182.2191
          2     -52.3769   -262.6247    -17.0155         -52.3769   -257.9696    -17.0155
          3     176.9306    -52.1368   -307.1741         176.9473    -52.1368   -301.8287
          (    -247.9631    407.5639      0.2788 ) (    -242.8236    407.5641      0.2819 )
   20     1    -207.4625    113.8369    161.2436        -202.0443    113.8369    161.2713
          2      69.8581   -306.9848     41.3210          69.8581   -302.3297     41.3210
          3     159.2965     68.1544   -337.3674         159.3132     68.1544   -332.0220
          (    -283.9382    391.3245      0.5201 ) (    -278.7987    391.2794      0.5230 )
   21     1    -296.0922     69.6527   -292.8625        -290.6740     69.6527   -292.8349
          2     118.1121  -1041.4376     -8.2677         118.1121  -1036.7825     -8.2677
          3    -304.5131     34.2999   -156.3894        -304.4964     34.2999   -151.0441
          (    -497.9731   1138.8040      0.0588 ) (    -492.8335   1139.4803      0.0581 )
   22     1    -346.8846     29.3350   -311.0150        -341.4665     29.3350   -310.9874
          2     -19.6048  -1061.2776    -51.2223         -19.6048  -1056.6225    -51.2223
          3    -299.1899    -89.4676   -214.1106        -299.1732    -89.4676   -208.7653
          (    -540.7576   1102.5485      0.1322 ) (    -535.6181   1103.2366      0.1314 )
   23     1    -310.6444     29.6643   -281.2655        -305.2262     29.6643   -281.2378
          2      81.4836  -1075.8182     -8.4016          81.4836  -1071.1631     -8.4016
          3    -291.4606     53.3552   -192.9001        -291.4439     53.3552   -187.5548
          (    -526.4542   1123.0555      0.0309 ) (    -521.3147   1123.7443      0.0302 )
   24     1    -346.8846     29.3350   -311.0150        -341.4665     29.3350   -310.9874
          2     -19.6048  -1061.2776    -51.2223         -19.6048  -1056.6225    -51.2223
          3    -299.1899    -89.4676   -214.1106        -299.1732    -89.4676   -208.7653
          (    -540.7576   1102.5485      0.1322 ) (    -535.6181   1103.2366      0.1314 )
   25     1    -830.2256    223.1636    153.1818        -824.8074    223.1636    153.2094
          2     194.9564   -169.4998   -297.9174         194.9564   -164.8448   -297.9174
          3     158.8358   -330.6806   -805.9481         158.8525   -330.6806   -800.6028
          (    -601.8912   1102.2210      0.1853 ) (    -596.7516   1101.7106      0.1846 )
   26     1    -830.2256   -223.1636    153.1818        -824.8074   -223.1636    153.2094
          2    -194.9564   -169.4998    297.9174        -194.9564   -164.8448    297.9174
          3     158.8358    330.6806   -805.9481         158.8525    330.6806   -800.6028
          (    -601.8912   1102.2210      0.1853 ) (    -596.7516   1101.7106      0.1846 )
   27     1    -694.4787    191.7399    142.4827        -689.0605    191.7399    142.5104
          2     186.3534   -186.9369   -331.7965         186.3534   -182.2818   -331.7965
          3     129.7524   -364.0711   -684.7645         129.7691   -364.0711   -679.4192
          (    -522.0600   1015.7877      0.1374 ) (    -516.9205   1015.3558      0.1367 )
   28     1    -694.4787   -191.7399    142.4827        -689.0605   -191.7399    142.5104
          2    -186.3534   -186.9369    331.7965        -186.3534   -182.2818    331.7965
          3     129.7524    364.0711   -684.7645         129.7691    364.0711   -679.4192
          (    -522.0600   1015.7877      0.1374 ) (    -516.9205   1015.3558      0.1367 )
   29     1    -174.0907    -82.9255    182.1915        -168.6725    -82.9255    182.2191
          2     -52.3769   -262.6247    -17.0155         -52.3769   -257.9696    -17.0155
          3     176.9306    -52.1368   -307.1741         176.9473    -52.1368   -301.8287
          (    -247.9631    407.5639      0.2788 ) (    -242.8236    407.5641      0.2819 )
   30     1    -174.0907     82.9255    182.1915        -168.6725     82.9255    182.2191
          2      52.3769   -262.6247     17.0155          52.3769   -257.9696     17.0155
          3     176.9306     52.1368   -307.1741         176.9473     52.1368   -301.8287
          (    -247.9631    407.5639      0.2788 ) (    -242.8236    407.5641      0.2819 )
   31     1    -194.8679    -83.7693    164.8017        -189.4497    -83.7693    164.8293
          2     -42.1615   -335.2839    -18.2254         -42.1615   -330.6288    -18.2254
          3     165.3333    -51.4710   -307.8478         165.3500    -51.4710   -302.5024
          (    -279.3332    368.2924      0.5990 ) (    -274.1936    368.3176      0.6025 )
   32     1    -194.8679     83.7693    164.8017        -189.4497     83.7693    164.8293
          2      42.1615   -335.2839     18.2254          42.1615   -330.6288     18.2254
          3     165.3333     51.4710   -307.8478         165.3500     51.4710   -302.5024
          (    -279.3332    368.2924      0.5990 ) (    -274.1936    368.3176      0.6025 )
   33     1    -310.6444     29.6643   -281.2655        -305.2262     29.6643   -281.2378
          2      81.4836  -1075.8182     -8.4016          81.4836  -1071.1631     -8.4016
          3    -291.4606     53.3552   -192.9001        -291.4439     53.3552   -187.5548
          (    -526.4542   1123.0555      0.0309 ) (    -521.3147   1123.7443      0.0302 )
   34     1    -310.6444    -29.6643   -281.2655        -305.2262    -29.6643   -281.2378
          2     -81.4836  -1075.8182      8.4016         -81.4836  -1071.1631      8.4016
          3    -291.4606    -53.3552   -192.9001        -291.4439    -53.3552   -187.5548
          (    -526.4542   1123.0555      0.0309 ) (    -521.3147   1123.7443      0.0302 )
   35     1    -296.0922     69.6527   -292.8625        -290.6740     69.6527   -292.8349
          2     118.1121  -1041.4376     -8.2677         118.1121  -1036.7825     -8.2677
          3    -304.5131     34.2999   -156.3894        -304.4964     34.2999   -151.0441
          (    -497.9731   1138.8040      0.0588 ) (    -492.8335   1139.4803      0.0581 )
   36     1    -296.0922    -69.6527   -292.8625        -290.6740    -69.6527   -292.8349
          2    -118.1121  -1041.4376      8.2677        -118.1121  -1036.7825      8.2677
          3    -304.5131    -34.2999   -156.3894        -304.4964    -34.2999   -151.0441
          (    -497.9731   1138.8040      0.0588 ) (    -492.8335   1139.4803      0.0581 )
   37     1    1258.6845     -0.0000    -19.5521        1264.1027     -0.0000    -19.5245
          2      -0.0000   1243.9858      0.0000          -0.0000   1248.6409      0.0000
          3     -20.4436     -0.0000   1231.1032         -20.4269     -0.0000   1236.4485
          (    1244.5912     48.5837      0.0374 ) (    1249.7307     48.5887      0.0673 )
   38     1    1189.4873      0.0000      3.1637        1194.9055      0.0000      3.1914
          2       0.0000   1228.1021      0.0000           0.0000   1232.7572      0.0000
          3      13.8399     -0.0000   1192.5383          13.8566     -0.0000   1197.8836
          (    1203.3759     45.7269      0.2444 ) (    1208.5154     45.0158      0.2311 )
   39     1    1189.4873      0.0000      3.1637        1194.9055      0.0000      3.1914
          2       0.0000   1228.1021      0.0000           0.0000   1232.7572      0.0000
          3      13.8399     -0.0000   1192.5383          13.8566     -0.0000   1197.8836
          (    1203.3759     45.7269      0.2444 ) (    1208.5154     45.0158      0.2311 )
   40     1    1258.6845     -0.0000    -19.5521        1264.1027     -0.0000    -19.5245
          2      -0.0000   1243.9858      0.0000          -0.0000   1248.6409      0.0000
          3     -20.4436     -0.0000   1231.1032         -20.4269     -0.0000   1236.4485
          (    1244.5912     48.5837      0.0374 ) (    1249.7307     48.5887      0.0673 )
   41     1   -1390.7330     58.6897    -72.6404       -1385.3148     58.6897    -72.6128
          2     -16.8470  -1443.5122   -116.9738         -16.8470  -1438.8571   -116.9738
          3     -82.8179   -160.7489  -1278.5941         -82.8012   -160.7489  -1273.2488
          (   -1370.9464    354.3726      0.3735 ) (   -1365.8069    354.7059      0.3714 )
   42     1   -1413.7066    -40.5578    -52.4235       -1408.2885    -40.5578    -52.3959
          2     -35.1694  -1509.1015     67.5955         -35.1694  -1504.4464     67.5955
          3     -52.3837    107.9231  -1362.5058         -52.3670    107.9231  -1357.1605
          (   -1428.4380    262.3874      0.1890 ) (   -1423.2985    262.8545      0.1856 )
   43     1   -1331.2229     73.7718    -72.4983       -1325.8047     73.7718    -72.4707
          2      82.3501  -1414.5869    -68.5475          82.3501  -1409.9318    -68.5475
          3     -67.7753    -80.9897  -1291.7787         -67.7586    -80.9897  -1286.4334
          (   -1345.8628    279.7677      0.3850 ) (   -1340.7233    280.1889      0.3817 )
   44     1   -1413.7066    -40.5578    -52.4235       -1408.2885    -40.5578    -52.3959
          2     -35.1694  -1509.1015     67.5955         -35.1694  -1504.4464     67.5955
          3     -52.3837    107.9231  -1362.5058         -52.3670    107.9231  -1357.1605
          (   -1428.4380    262.3874      0.1890 ) (   -1423.2985    262.8545      0.1856 )
   45     1   -1413.7066     40.5578    -52.4235       -1408.2885     40.5578    -52.3959
          2      35.1694  -1509.1015    -67.5955          35.1694  -1504.4464    -67.5955
          3     -52.3837   -107.9231  -1362.5058         -52.3670   -107.9231  -1357.1605
          (   -1428.4380    262.3874      0.1890 ) (   -1423.2985    262.8545      0.1856 )
   46     1   -1390.7330    -58.6897    -72.6404       -1385.3148    -58.6897    -72.6128
          2      16.8470  -1443.5122    116.9738          16.8470  -1438.8571    116.9738
          3     -82.8179    160.7489  -1278.5941         -82.8012    160.7489  -1273.2488
          (   -1370.9464    354.3726      0.3735 ) (   -1365.8069    354.7059      0.3714 )
   47     1   -1413.7066     40.5578    -52.4235       -1408.2885     40.5578    -52.3959
          2      35.1694  -1509.1015    -67.5955          35.1694  -1504.4464    -67.5955
          3     -52.3837   -107.9231  -1362.5058         -52.3670   -107.9231  -1357.1605
          (   -1428.4380    262.3874      0.1890 ) (   -1423.2985    262.8545      0.1856 )
   48     1   -1331.2229    -73.7718    -72.4983       -1325.8047    -73.7718    -72.4707
          2     -82.3501  -1414.5869     68.5475         -82.3501  -1409.9318     68.5475
          3     -67.7753     80.9897  -1291.7787         -67.7586     80.9897  -1286.4334
          (   -1345.8628    279.7677      0.3850 ) (   -1340.7233    280.1889      0.3817 )
   49     1   -1331.2229     73.7718    -72.4983       -1325.8047     73.7718    -72.4707
          2      82.3501  -1414.5869    -68.5475          82.3501  -1409.9318    -68.5475
          3     -67.7753    -80.9897  -1291.7787         -67.7586    -80.9897  -1286.4334
          (   -1345.8628    279.7677      0.3850 ) (   -1340.7233    280.1889      0.3817 )
   50     1   -1331.2229    -73.7718    -72.4983       -1325.8047    -73.7718    -72.4707
          2     -82.3501  -1414.5869     68.5475         -82.3501  -1409.9318     68.5475
          3     -67.7753     80.9897  -1291.7787         -67.7586     80.9897  -1286.4334
          (   -1345.8628    279.7677      0.3850 ) (   -1340.7233    280.1889      0.3817 )
   51     1   -1390.7330     58.6897    -72.6404       -1385.3148     58.6897    -72.6128
          2     -16.8470  -1443.5122   -116.9738         -16.8470  -1438.8571   -116.9738
          3     -82.8179   -160.7489  -1278.5941         -82.8012   -160.7489  -1273.2488
          (   -1370.9464    354.3726      0.3735 ) (   -1365.8069    354.7059      0.3714 )
   52     1   -1390.7330    -58.6897    -72.6404       -1385.3148    -58.6897    -72.6128
          2      16.8470  -1443.5122    116.9738          16.8470  -1438.8571    116.9738
          3     -82.8179    160.7489  -1278.5941         -82.8012    160.7489  -1273.2488
          (   -1370.9464    354.3726      0.3735 ) (   -1365.8069    354.7059      0.3714 )
   53     1    3313.2262      4.5679    -15.5848        3318.6444      4.5679    -15.5572
          2      -4.5505   3233.6244     -1.3625          -4.5505   3238.2795     -1.3625
          3     -22.6779     -4.4291   3292.8363         -22.6612     -4.4291   3298.1816
          (    3279.8956     91.2626     -0.0521 ) (    3285.0352     91.9845     -0.0596 )
   54     1    3313.2262      4.5679    -15.5848        3318.6444      4.5679    -15.5572
          2      -4.5505   3233.6244     -1.3625          -4.5505   3238.2795     -1.3625
          3     -22.6779     -4.4291   3292.8363         -22.6612     -4.4291   3298.1816
          (    3279.8956     91.2626     -0.0521 ) (    3285.0352     91.9845     -0.0596 )
   55     1    3313.2262     -4.5679    -15.5848        3318.6444     -4.5679    -15.5572
          2       4.5505   3233.6244      1.3625           4.5505   3238.2795      1.3625
          3     -22.6779      4.4291   3292.8363         -22.6612      4.4291   3298.1816
          (    3279.8956     91.2626     -0.0521 ) (    3285.0352     91.9845     -0.0596 )
   56     1    3313.2262     -4.5679    -15.5848        3318.6444     -4.5679    -15.5572
          2       4.5505   3233.6244      1.3625           4.5505   3238.2795      1.3625
          3     -22.6779      4.4291   3292.8363         -22.6612      4.4291   3298.1816
          (    3279.8956     91.2626     -0.0521 ) (    3285.0352     91.9845     -0.0596 )
   57     1    3526.7642     26.9056     22.7354        3532.1824     26.9056     22.7630
          2     -30.6154   3962.0469     15.6115         -30.6154   3966.7020     15.6115
          3     100.2775    -14.4471   3390.8057         100.2942    -14.4471   3396.1510
          (    3626.5389    594.9471      0.3837 ) (    3631.6785    594.2623      0.3827 )
   58     1    3526.7642     26.9056     22.7354        3532.1824     26.9056     22.7630
          2     -30.6154   3962.0469     15.6115         -30.6154   3966.7020     15.6115
          3     100.2775    -14.4471   3390.8057         100.2942    -14.4471   3396.1510
          (    3626.5389    594.9471      0.3837 ) (    3631.6785    594.2623      0.3827 )
   59     1    3526.7642    -26.9056     22.7354        3532.1824    -26.9056     22.7630
          2      30.6154   3962.0469    -15.6115          30.6154   3966.7020    -15.6115
          3     100.2775     14.4471   3390.8057         100.2942     14.4471   3396.1510
          (    3626.5389    594.9471      0.3837 ) (    3631.6785    594.2623      0.3827 )
   60     1    3526.7642    -26.9056     22.7354        3532.1824    -26.9056     22.7630
          2      30.6154   3962.0469    -15.6115          30.6154   3966.7020    -15.6115
          3     100.2775     14.4471   3390.8057         100.2942     14.4471   3396.1510
          (    3626.5389    594.9471      0.3837 ) (    3631.6785    594.2623      0.3827 )
```

The susceptibility's mean is -274.3. For a cell of 938.0 Å³ that is -0.486×10⁻⁶ by volume, so the sample's own field adds −(8π/3) × (-0.486) = 4.07 ppm. Atom 1's tensor without that term has the diagonal -694.48, -186.94, -684.76, whose mean is -522.06. With the term, and averaged over like atoms, O1 has -517.99 ppm. Like atoms differ by at most 0.00 ppm before they are averaged.

| Site | σ₁₁ | σ₂₂ | σ₃₃ | Isotropic |
| --- | --- | --- | --- | --- |
| O1 | -1002.6 | -564.1 | 12.8 | -518.0 |
| O2 | -1059.2 | -619.0 | -3.6 | -560.6 |
| O3 | -1114.9 | -665.5 | -13.1 | -597.8 |
| O4 | -441.5 | -348.1 | -50.0 | -279.9 |
| O5 | -422.6 | -349.3 | -54.0 | -275.3 |
| O6 | -428.6 | -282.2 | -20.8 | -243.9 |
| O7 | -1064.2 | -584.8 | 39.0 | -536.7 |
| O8 | -1052.7 | -515.8 | 86.8 | -493.9 |
| O9 | -1078.6 | -533.5 | 45.0 | -522.4 |
| K1 | 1225.0 | 1247.5 | 1273.4 | 1248.7 |
| K2 | 1186.6 | 1204.1 | 1231.6 | 1207.4 |
| V1 | -1522.3 | -1410.7 | -1167.7 | -1366.9 |
| V2 | -1547.7 | -1440.5 | -1284.9 | -1424.4 |
| V3 | -1464.1 | -1377.3 | -1184.0 | -1341.8 |
| Rb1 | 3237.0 | 3285.9 | 3329.0 | 3284.0 |
| Ag1 | 3371.3 | 3554.9 | 3965.6 | 3630.6 |

| Site | Atoms | Isotropic shielding (ppm) | Span (ppm) | Skew |
| --- | --- | --- | --- | --- |
| O1 | 4 | -520.4 ± 2.4 | 1016.2 ± 0.8 | +0.16 |
| O2 | 4 | -563.0 ± 2.4 | 1053.4 ± 2.2 | +0.17 |
| O3 | 4 | -598.6 ± 0.8 | 1098.3 ± 3.5 | +0.19 |
| O4 | 4 | -280.9 ± 1.1 | 391.8 ± 0.2 | +0.51 |
| O5 | 4 | -273.8 ± 1.5 | 364.1 ± 4.4 | +0.62 |
| O6 | 4 | -243.9 ± <0.1 | 401.6 ± 6.2 | +0.29 |
| O7 | 4 | -540.3 ± 3.7 | 1096.6 ± 6.5 | +0.13 |
| O8 | 4 | -496.2 ± 2.3 | 1130.9 ± 8.5 | +0.05 |
| O9 | 4 | -524.7 ± 2.3 | 1119.9 ± 3.8 | +0.02 |
| K1 | 2 | 1248.1 ± 0.5 | 49.5 ± 1.1 | +0.05 |
| K2 | 2 | 1208.8 ± 1.3 | 45.9 ± 0.8 | -0.03 |
| V1 | 4 | -1367.9 ± 1.0 | 363.2 ± 8.6 | +0.36 |
| V2 | 4 | -1429.9 ± 5.5 | 273.0 ± 10.2 | +0.15 |
| V3 | 4 | -1342.4 ± 0.6 | 283.8 ± 3.7 | +0.35 |
| Rb1 | 4 | 3285.8 ± 1.8 | 93.5 ± 1.5 | -0.23 |
| Ag1 | 4 | 3650.8 ± 20.2 | 642.9 ± 48.6 | +0.28 |

### KV2AgO6, a competing phase

Within 0.02 Å its space group is C2/c, and its cell of 20 atoms has these vectors in Å, which fix x, y and z: a₁ = (-1.3229, 0.0000, 5.5898); a₂ = (5.3109, -4.9305, 0.0000); a₃ = (5.3109, 4.9305, 0.0000). Each atom's number in VASP's tables for this cell (a supercell has its own), its site and its fractional coordinates are:

```
  1 O1    0.98498 0.86604 0.83330
  2 O1    0.01502 0.13396 0.16670
  3 O1    0.51502 0.16670 0.13396
  4 O1    0.48498 0.83330 0.86604
  5 O2    0.84113 0.28532 0.45693
  6 O2    0.15887 0.71468 0.54307
  7 O2    0.65887 0.54307 0.71468
  8 O2    0.34113 0.45693 0.28532
  9 O3    0.71023 0.91390 0.39858
 10 O3    0.28977 0.08610 0.60142
 11 O3    0.78977 0.60142 0.08610
 12 O3    0.21023 0.39858 0.91390
 13 K1    0.75000 0.19703 0.80297
 14 K1    0.25000 0.80297 0.19703
 15 V1    0.77417 0.12357 0.29872
 16 V1    0.22583 0.87643 0.70128
 17 V1    0.72583 0.70128 0.87643
 18 V1    0.27417 0.29872 0.12357
 19 Ag1   0.75000 0.59545 0.40455
 20 Ag1   0.25000 0.40455 0.59545
```

| Site | Atoms in the cell | Neighbours (within 1.2 times either atom's nearest, as they are or scaled by covalent radii, with no atom but hydrogen between; a cation among anions lists only those) |
| --- | --- | --- |
| O1 | 4 | 2 V at 1.80 Å; 2 K at 2.86–2.92 Å |
| O2 | 4 | 1 V at 1.65 Å; 2 Ag at 2.38–2.43 Å; 1 K at 2.66 Å |
| O3 | 4 | 1 V at 1.64 Å; 1 Ag at 2.35 Å; 1 K at 2.81 Å |
| K1 | 2 | 8 O at 2.66–2.92 Å |
| V1 | 4 | 4 O at 1.64–1.80 Å |
| Ag1 | 2 | 6 O at 2.35–2.43 Å |

The main mesh makes the crystal repeat after at least 29.6 Å, with 108 k-points. On it r²SCAN-L's least direct gap is 2.06 eV. VASP's susceptibility, in 10⁻⁶ cm³ per mole of cells, and its tensors, in ppm, are:

```
Approximate magnetic susceptibility, vGv (10^-6 cm^3/mole)
     1        -79.020929          0.000000          0.091906
     2          0.000000        -60.511067         -0.000000
     3          0.341371         -0.000000        -81.644745

CSA tensor (J. Mason, Solid State Nucl. Magn. Reson. 2, 285 (1993))
  for chemical shielding  (including the isotropic core contribution)
  BDIR labels direction of applied magnetic field (i.e. B0)
  For BDIR==1, B0 along x-axis, etc.
  Induced field listed along cartesian directions for each BDIR
 ------------------------------------------------------------------------------------------
                 EXCLUDING G=0 CONTRIBUTION              INCLUDING G=0 CONTRIBUTION
 ------------------------------------------------------------------------------------------
  ion  BDIR            X           Y           Z                X           Y           Z
          (   iso_shield        span        skew ) (   iso_shield        span        skew )
 ------------------------------------------------------------------------------------------
    1     1    -395.5610     44.5552   -100.0426        -390.8647     44.5552   -100.0460
          2      29.2141   -333.3933    -67.9180          29.2141   -329.4776    -67.9180
          3     -96.4256   -113.3497   -115.5752         -96.4288   -113.3497   -110.8132
          (    -281.5098    376.6642      0.6741 ) (    -277.0518    376.6440      0.6777 )
    2     1    -395.5610     44.5552   -100.0426        -390.8647     44.5552   -100.0460
          2      29.2141   -333.3933    -67.9180          29.2141   -329.4776    -67.9180
          3     -96.4256   -113.3497   -115.5752         -96.4288   -113.3497   -110.8132
          (    -281.5098    376.6642      0.6741 ) (    -277.0518    376.6440      0.6777 )
    3     1    -395.5610    -44.5552   -100.0426        -390.8647    -44.5552   -100.0460
          2     -29.2141   -333.3933     67.9180         -29.2141   -329.4776     67.9180
          3     -96.4256    113.3497   -115.5752         -96.4288    113.3497   -110.8132
          (    -281.5098    376.6642      0.6741 ) (    -277.0518    376.6440      0.6777 )
    4     1    -395.5610    -44.5552   -100.0426        -390.8647    -44.5552   -100.0460
          2     -29.2141   -333.3933     67.9180         -29.2141   -329.4776     67.9180
          3     -96.4256    113.3497   -115.5752         -96.4288    113.3497   -110.8132
          (    -281.5098    376.6642      0.6741 ) (    -277.0518    376.6440      0.6777 )
    5     1      56.1991      0.2698    124.2038          60.8954      0.2698    124.2004
          2     -74.1731  -1028.8997     54.7016         -74.1731  -1024.9841     54.7016
          3     139.1905     56.4641   -508.1810         139.1873     56.4641   -503.4191
          (    -493.6272   1123.1110      0.0962 ) (    -489.1692   1123.8798      0.0954 )
    6     1      56.1991      0.2698    124.2038          60.8954      0.2698    124.2004
          2     -74.1731  -1028.8997     54.7016         -74.1731  -1024.9841     54.7016
          3     139.1905     56.4641   -508.1810         139.1873     56.4641   -503.4191
          (    -493.6272   1123.1110      0.0962 ) (    -489.1692   1123.8798      0.0954 )
    7     1      56.1991     -0.2698    124.2038          60.8954     -0.2698    124.2004
          2      74.1731  -1028.8997    -54.7016          74.1731  -1024.9841    -54.7016
          3     139.1905    -56.4641   -508.1810         139.1873    -56.4641   -503.4191
          (    -493.6272   1123.1110      0.0962 ) (    -489.1692   1123.8798      0.0954 )
    8     1      56.1991     -0.2698    124.2038          60.8954     -0.2698    124.2004
          2      74.1731  -1028.8997    -54.7016          74.1731  -1024.9841    -54.7016
          3     139.1905    -56.4641   -508.1810         139.1873    -56.4641   -503.4191
          (    -493.6272   1123.1110      0.0962 ) (    -489.1692   1123.8798      0.0954 )
    9     1    -926.7780   -310.7032      7.0797        -922.0816   -310.7032      7.0763
          2    -281.9486   -127.5926   -141.4178        -281.9486   -123.6770   -141.4178
          3      -2.7314   -158.6693   -580.7884          -2.7346   -158.6693   -576.0264
          (    -545.0530   1034.7628      0.1916 ) (    -540.5950   1034.1805      0.1909 )
   10     1    -926.7780   -310.7032      7.0797        -922.0816   -310.7032      7.0763
          2    -281.9486   -127.5926   -141.4178        -281.9486   -123.6770   -141.4178
          3      -2.7314   -158.6693   -580.7884          -2.7346   -158.6693   -576.0264
          (    -545.0530   1034.7628      0.1916 ) (    -540.5950   1034.1805      0.1909 )
   11     1    -926.7780    310.7032      7.0797        -922.0816    310.7032      7.0763
          2     281.9486   -127.5926    141.4178         281.9486   -123.6770    141.4178
          3      -2.7314    158.6693   -580.7884          -2.7346    158.6693   -576.0264
          (    -545.0530   1034.7628      0.1916 ) (    -540.5950   1034.1805      0.1909 )
   12     1    -926.7780    310.7032      7.0797        -922.0816    310.7032      7.0763
          2     281.9486   -127.5926    141.4178         281.9486   -123.6770    141.4178
          3      -2.7314    158.6693   -580.7884          -2.7346    158.6693   -576.0264
          (    -545.0530   1034.7628      0.1916 ) (    -540.5950   1034.1805      0.1909 )
   13     1    1262.3252     -0.0000    -10.9114        1267.0216     -0.0000    -10.9148
          2      -0.0000   1230.3445     -0.0000          -0.0000   1234.2601     -0.0000
          3      -6.6602     -0.0000   1234.6504          -6.6634     -0.0000   1239.4124
          (    1242.4400     34.5343      0.8985 ) (    1246.8980     35.3219      0.8532 )
   14     1    1262.3252     -0.0000    -10.9114        1267.0216     -0.0000    -10.9148
          2      -0.0000   1230.3445     -0.0000          -0.0000   1234.2601     -0.0000
          3      -6.6602     -0.0000   1234.6504          -6.6634     -0.0000   1239.4124
          (    1242.4400     34.5343      0.8985 ) (    1246.8980     35.3219      0.8532 )
   15     1   -1345.4653    -96.2901     40.8901       -1340.7690    -96.2901     40.8867
          2     -56.1989  -1564.4791    -37.2629         -56.1989  -1560.5635    -37.2629
          3      32.5957    -43.8884  -1462.4939          32.5925    -43.8884  -1457.7319
          (   -1457.4795    287.6495      0.1398 ) (   -1453.0215    288.2667      0.1365 )
   16     1   -1345.4653    -96.2901     40.8901       -1340.7690    -96.2901     40.8867
          2     -56.1989  -1564.4791    -37.2629         -56.1989  -1560.5635    -37.2629
          3      32.5957    -43.8884  -1462.4939          32.5925    -43.8884  -1457.7319
          (   -1457.4795    287.6495      0.1398 ) (   -1453.0215    288.2667      0.1365 )
   17     1   -1345.4653     96.2901     40.8901       -1340.7690     96.2901     40.8867
          2      56.1989  -1564.4791     37.2629          56.1989  -1560.5635     37.2629
          3      32.5957     43.8884  -1462.4939          32.5925     43.8884  -1457.7319
          (   -1457.4795    287.6495      0.1398 ) (   -1453.0215    288.2667      0.1365 )
   18     1   -1345.4653     96.2901     40.8901       -1340.7690     96.2901     40.8867
          2      56.1989  -1564.4791     37.2629          56.1989  -1560.5635     37.2629
          3      32.5957     43.8884  -1462.4939          32.5925     43.8884  -1457.7319
          (   -1457.4795    287.6495      0.1398 ) (   -1453.0215    288.2667      0.1365 )
   19     1    3346.3196      0.0000    -46.3114        3351.0159      0.0000    -46.3147
          2       0.0000   3923.3514      0.0000          -0.0000   3927.2671      0.0000
          3    -232.5393      0.0000   3467.6751        -232.5425      0.0000   3472.4370
          (    3579.1154    668.4107      0.0900 ) (    3583.5733    667.6133      0.0889 )
   20     1    3346.3196      0.0000    -46.3114        3351.0159      0.0000    -46.3147
          2       0.0000   3923.3514      0.0000          -0.0000   3927.2671      0.0000
          3    -232.5393      0.0000   3467.6751        -232.5425      0.0000   3472.4370
          (    3579.1154    668.4107      0.0900 ) (    3583.5733    667.6133      0.0889 )
```

The susceptibility's mean is -73.7. For a cell of 292.7 Å³ that is -0.418×10⁻⁶ by volume, so the sample's own field adds −(8π/3) × (-0.418) = 3.50 ppm. Atom 1's tensor without that term has the diagonal -395.56, -333.39, -115.58, whose mean is -281.51. With the term, and averaged over like atoms, O1 has -278.01 ppm. Like atoms differ by at most 0.00 ppm before they are averaged.

| Site | σ₁₁ | σ₂₂ | σ₃₃ | Isotropic |
| --- | --- | --- | --- | --- |
| O1 | -423.8 | -363.2 | -47.1 | -278.0 |
| O2 | -1034.3 | -525.8 | 89.7 | -490.1 |
| O3 | -1025.7 | -607.3 | 8.4 | -541.5 |
| K1 | 1233.2 | 1236.0 | 1268.6 | 1245.9 |
| V1 | -1591.6 | -1467.0 | -1303.3 | -1454.0 |
| Ag1 | 3258.7 | 3562.9 | 3926.2 | 3582.6 |

The coarser mesh makes the crystal repeat after at least 21.2 Å, with 48 k-points. On it r²SCAN-L's least direct gap is 2.06 eV. VASP's susceptibility, in 10⁻⁶ cm³ per mole of cells, and its tensors, in ppm, are:

```
Approximate magnetic susceptibility, vGv (10^-6 cm^3/mole)
     1        -80.076555          0.000000          0.023643
     2          0.000000        -60.344602         -0.000000
     3          0.244024         -0.000000        -83.685234

CSA tensor (J. Mason, Solid State Nucl. Magn. Reson. 2, 285 (1993))
  for chemical shielding  (including the isotropic core contribution)
  BDIR labels direction of applied magnetic field (i.e. B0)
  For BDIR==1, B0 along x-axis, etc.
  Induced field listed along cartesian directions for each BDIR
 ------------------------------------------------------------------------------------------
                 EXCLUDING G=0 CONTRIBUTION              INCLUDING G=0 CONTRIBUTION
 ------------------------------------------------------------------------------------------
  ion  BDIR            X           Y           Z                X           Y           Z
          (   iso_shield        span        skew ) (   iso_shield        span        skew )
 ------------------------------------------------------------------------------------------
    1     1    -395.5825     44.5422   -100.0053        -390.8686     44.5422    -99.9929
          2      29.2347   -333.4164    -67.8535          29.2347   -329.5305    -67.8535
          3     -96.3921   -113.3089   -115.6067         -96.3869   -113.3089   -110.8251
          (    -281.5352    376.5941      0.6740 ) (    -277.0747    376.5587      0.6777 )
    2     1    -395.5825     44.5422   -100.0053        -390.8686     44.5422    -99.9929
          2      29.2347   -333.4164    -67.8535          29.2347   -329.5305    -67.8535
          3     -96.3921   -113.3089   -115.6067         -96.3869   -113.3089   -110.8251
          (    -281.5352    376.5941      0.6740 ) (    -277.0747    376.5587      0.6777 )
    3     1    -395.5825    -44.5422   -100.0053        -390.8686    -44.5422    -99.9929
          2     -29.2347   -333.4164     67.8535         -29.2347   -329.5305     67.8535
          3     -96.3921    113.3089   -115.6067         -96.3869    113.3089   -110.8251
          (    -281.5352    376.5941      0.6740 ) (    -277.0747    376.5587      0.6777 )
    4     1    -395.5825    -44.5422   -100.0053        -390.8686    -44.5422    -99.9929
          2     -29.2347   -333.4164     67.8535         -29.2347   -329.5305     67.8535
          3     -96.3921    113.3089   -115.6067         -96.3869    113.3089   -110.8251
          (    -281.5352    376.5941      0.6740 ) (    -277.0747    376.5587      0.6777 )
    5     1      56.1887      0.2456    124.2373          60.9026      0.2456    124.2497
          2     -74.3542  -1028.8351     54.6345         -74.3542  -1024.9491     54.6345
          3     139.1794     56.4049   -508.2884         139.1846     56.4049   -503.5068
          (    -493.6449   1123.0389      0.0965 ) (    -489.1844   1123.8594      0.0956 )
    6     1      56.1887      0.2456    124.2373          60.9026      0.2456    124.2497
          2     -74.3542  -1028.8351     54.6345         -74.3542  -1024.9491     54.6345
          3     139.1794     56.4049   -508.2884         139.1846     56.4049   -503.5068
          (    -493.6449   1123.0389      0.0965 ) (    -489.1844   1123.8594      0.0956 )
    7     1      56.1887     -0.2456    124.2373          60.9026     -0.2456    124.2497
          2      74.3542  -1028.8351    -54.6345          74.3542  -1024.9491    -54.6345
          3     139.1794    -56.4049   -508.2884         139.1846    -56.4049   -503.5068
          (    -493.6449   1123.0389      0.0965 ) (    -489.1844   1123.8594      0.0956 )
    8     1      56.1887     -0.2456    124.2373          60.9026     -0.2456    124.2497
          2      74.3542  -1028.8351    -54.6345          74.3542  -1024.9491    -54.6345
          3     139.1794    -56.4049   -508.2884         139.1846    -56.4049   -503.5068
          (    -493.6449   1123.0389      0.0965 ) (    -489.1844   1123.8594      0.0956 )
    9     1    -926.8656   -310.9285      7.1859        -922.1517   -310.9285      7.1983
          2    -282.0144   -127.6812   -141.4679        -282.0144   -123.7952   -141.4679
          3      -2.7137   -158.6356   -581.1396          -2.7085   -158.6356   -576.3580
          (    -545.2288   1034.9194      0.1921 ) (    -540.7683   1034.3012      0.1914 )
   10     1    -926.8656   -310.9285      7.1859        -922.1517   -310.9285      7.1983
          2    -282.0144   -127.6812   -141.4679        -282.0144   -123.7952   -141.4679
          3      -2.7137   -158.6356   -581.1396          -2.7085   -158.6356   -576.3580
          (    -545.2288   1034.9194      0.1921 ) (    -540.7683   1034.3012      0.1914 )
   11     1    -926.8656    310.9285      7.1859        -922.1517    310.9285      7.1983
          2     282.0144   -127.6812    141.4679         282.0144   -123.7952    141.4679
          3      -2.7137    158.6356   -581.1396          -2.7085    158.6356   -576.3580
          (    -545.2288   1034.9194      0.1921 ) (    -540.7683   1034.3012      0.1914 )
   12     1    -926.8656    310.9285      7.1859        -922.1517    310.9285      7.1983
          2     282.0144   -127.6812    141.4679         282.0144   -123.7952    141.4679
          3      -2.7137    158.6356   -581.1396          -2.7085    158.6356   -576.3580
          (    -545.2288   1034.9194      0.1921 ) (    -540.7683   1034.3012      0.1914 )
   13     1    1262.3346      0.0000    -10.9127        1267.0485      0.0000    -10.9003
          2       0.0000   1230.3664     -0.0000           0.0000   1234.2524     -0.0000
          3      -6.6611     -0.0000   1234.6537          -6.6559     -0.0000   1239.4353
          (    1242.4516     34.5219      0.8996 ) (    1246.9121     35.3504      0.8513 )
   14     1    1262.3346      0.0000    -10.9127        1267.0485      0.0000    -10.9003
          2       0.0000   1230.3664     -0.0000           0.0000   1234.2524     -0.0000
          3      -6.6611     -0.0000   1234.6537          -6.6559     -0.0000   1239.4353
          (    1242.4516     34.5219      0.8996 ) (    1246.9121     35.3504      0.8513 )
   15     1   -1345.9121    -96.7317     41.0418       -1341.1982    -96.7317     41.0542
          2     -56.3320  -1564.7804    -37.2772         -56.3320  -1560.8945    -37.2772
          3      32.6417    -43.7452  -1462.5817          32.6469    -43.7452  -1457.8001
          (   -1457.7581    287.8543      0.1392 ) (   -1453.2976    288.5137      0.1358 )
   16     1   -1345.9121    -96.7317     41.0418       -1341.1982    -96.7317     41.0542
          2     -56.3320  -1564.7804    -37.2772         -56.3320  -1560.8945    -37.2772
          3      32.6417    -43.7452  -1462.5817          32.6469    -43.7452  -1457.8001
          (   -1457.7581    287.8543      0.1392 ) (   -1453.2976    288.5137      0.1358 )
   17     1   -1345.9121     96.7317     41.0418       -1341.1982     96.7317     41.0542
          2      56.3320  -1564.7804     37.2772          56.3320  -1560.8945     37.2772
          3      32.6417     43.7452  -1462.5817          32.6469     43.7452  -1457.8001
          (   -1457.7581    287.8543      0.1392 ) (   -1453.2976    288.5137      0.1358 )
   18     1   -1345.9121     96.7317     41.0418       -1341.1982     96.7317     41.0542
          2      56.3320  -1564.7804     37.2772          56.3320  -1560.8945     37.2772
          3      32.6417     43.7452  -1462.5817          32.6469     43.7452  -1457.8001
          (   -1457.7581    287.8543      0.1392 ) (   -1453.2976    288.5137      0.1358 )
   19     1    3347.4095      0.0000    -46.7838        3352.1234      0.0000    -46.7714
          2       0.0000   3924.8600      0.0000          -0.0000   3928.7460      0.0000
          3    -233.0398      0.0000   3469.0234        -233.0346      0.0000   3473.8050
          (    3580.4310    669.1978      0.0881 ) (    3584.8914    668.3414      0.0869 )
   20     1    3347.4095      0.0000    -46.7838        3352.1234      0.0000    -46.7714
          2       0.0000   3924.8600      0.0000          -0.0000   3928.7460      0.0000
          3    -233.0398      0.0000   3469.0234        -233.0346      0.0000   3473.8050
          (    3580.4310    669.1978      0.0881 ) (    3584.8914    668.3414      0.0869 )
```

The susceptibility's mean is -74.7. For a cell of 292.7 Å³ that is -0.424×10⁻⁶ by volume, so the sample's own field adds −(8π/3) × (-0.424) = 3.55 ppm. Atom 1's tensor without that term has the diagonal -395.58, -333.42, -115.61, whose mean is -281.54. With the term, and averaged over like atoms, O1 has -277.99 ppm. Like atoms differ by at most 0.00 ppm before they are averaged.

| Site | σ₁₁ | σ₂₂ | σ₃₃ | Isotropic |
| --- | --- | --- | --- | --- |
| O1 | -423.7 | -363.1 | -47.1 | -278.0 |
| O2 | -1034.2 | -525.8 | 89.7 | -490.1 |
| O3 | -1025.9 | -607.6 | 8.4 | -541.7 |
| K1 | 1233.2 | 1236.1 | 1268.7 | 1246.0 |
| V1 | -1592.0 | -1467.2 | -1303.4 | -1454.2 |
| Ag1 | 3259.5 | 3564.7 | 3927.7 | 3584.0 |

| Site | Atoms | Isotropic shielding (ppm) | Span (ppm) | Skew |
| --- | --- | --- | --- | --- |
| O1 | 4 | -278.0 ± <0.1 | 376.7 ± <0.1 | +0.68 |
| O2 | 4 | -490.1 ± <0.1 | 1124.0 ± <0.1 | +0.10 |
| O3 | 4 | -541.5 ± 0.1 | 1034.1 ± 0.1 | +0.19 |
| K1 | 2 | 1245.9 ± 0.1 | 35.4 ± <0.1 | +0.85 |
| V1 | 4 | -1454.0 ± 0.2 | 288.3 ± 0.3 | +0.14 |
| Ag1 | 2 | 3582.6 ± 1.4 | 667.5 ± 0.7 | +0.09 |

### RbVO3, a competing phase

Within 0.02 Å its space group is Pbcm, and its cell of 20 atoms has these vectors in Å, which fix x, y and z: a₁ = (-5.2128, 0.0000, 0.0000); a₂ = (0.0000, 0.0000, -5.6761); a₃ = (0.0000, -11.2751, 0.0000). Each atom's number in VASP's tables for this cell (a supercell has its own), its site and its fractional coordinates are:

```
  1 O1    0.56898 0.00000 0.75000
  2 O1    0.43102 0.50000 0.25000
  3 O1    0.43102 0.00000 0.25000
  4 O1    0.56898 0.50000 0.75000
  5 O2    0.40429 0.75000 0.46656
  6 O2    0.40429 0.25000 0.03344
  7 O2    0.59571 0.25000 0.53344
  8 O2    0.59571 0.75000 0.96656
  9 O3    0.14862 0.75000 0.84794
 10 O3    0.14862 0.25000 0.65206
 11 O3    0.85138 0.25000 0.15206
 12 O3    0.85138 0.75000 0.34794
 13 V1    0.53674 0.75000 0.33517
 14 V1    0.53674 0.25000 0.16483
 15 V1    0.46326 0.25000 0.66483
 16 V1    0.46326 0.75000 0.83517
 17 Rb1   0.06796 0.75000 0.10041
 18 Rb1   0.06796 0.25000 0.39959
 19 Rb1   0.93204 0.25000 0.89959
 20 Rb1   0.93204 0.75000 0.60041
```

| Site | Atoms in the cell | Neighbours (within 1.2 times either atom's nearest, as they are or scaled by covalent radii, with no atom but hydrogen between; a cation among anions lists only those) |
| --- | --- | --- |
| O1 | 4 | 2 V at 1.80 Å; 2 Rb at 2.91 Å |
| O2 | 4 | 1 V at 1.63 Å; 4 Rb at 2.89–3.42 Å |
| O3 | 4 | 1 V at 1.65 Å; 4 Rb at 2.88–3.11 Å |
| V1 | 4 | 4 O at 1.63–1.80 Å |
| Rb1 | 4 | 10 O at 2.88–3.42 Å |

The main mesh makes the crystal repeat after at least 33.8 Å, with 126 k-points. On it r²SCAN-L's least direct gap is 3.24 eV. VASP's susceptibility, in 10⁻⁶ cm³ per mole of cells, and its tensors, in ppm, are:

```
Approximate magnetic susceptibility, vGv (10^-6 cm^3/mole)
     1       -120.173501          0.000000          0.000000
     2          0.000000       -113.288045          0.000000
     3          0.000000          0.000000       -134.777644

CSA tensor (J. Mason, Solid State Nucl. Magn. Reson. 2, 285 (1993))
  for chemical shielding  (including the isotropic core contribution)
  BDIR labels direction of applied magnetic field (i.e. B0)
  For BDIR==1, B0 along x-axis, etc.
  Induced field listed along cartesian directions for each BDIR
 ------------------------------------------------------------------------------------------
                 EXCLUDING G=0 CONTRIBUTION              INCLUDING G=0 CONTRIBUTION
 ------------------------------------------------------------------------------------------
  ion  BDIR            X           Y           Z                X           Y           Z
          (   iso_shield        span        skew ) (   iso_shield        span        skew )
 ------------------------------------------------------------------------------------------
    1     1    -444.5795     -0.0000     -0.0000        -438.1514     -0.0000     -0.0000
          2       0.0000   -234.8276    -39.8775           0.0000   -228.7517    -39.8775
          3       0.0000    -97.6990    -47.8998           0.0000    -97.6990    -41.0811
          (    -242.4356    419.2646      0.1072 ) (    -235.9947    419.5831      0.1092 )
    2     1    -444.5795      0.0000      0.0000        -438.1514      0.0000      0.0000
          2       0.0000   -234.8276     39.8775           0.0000   -228.7517     39.8775
          3       0.0000     97.6990    -47.8998           0.0000     97.6990    -41.0811
          (    -242.4356    419.2646      0.1072 ) (    -235.9947    419.5831      0.1092 )
    3     1    -444.5795     -0.0000     -0.0000        -438.1514     -0.0000     -0.0000
          2       0.0000   -234.8276    -39.8775           0.0000   -228.7517    -39.8775
          3       0.0000    -97.6990    -47.8998           0.0000    -97.6990    -41.0811
          (    -242.4356    419.2646      0.1072 ) (    -235.9947    419.5831      0.1092 )
    4     1    -444.5795      0.0000      0.0000        -438.1514      0.0000      0.0000
          2       0.0000   -234.8276     39.8775           0.0000   -228.7517     39.8775
          3      -0.0000     97.6990    -47.8998          -0.0000     97.6990    -41.0811
          (    -242.4356    419.2646      0.1072 ) (    -235.9947    419.5831      0.1092 )
    5     1    -952.3416   -469.9280      0.0000        -945.9135   -469.9280      0.0000
          2    -444.5103   -257.0392      0.0000        -444.5103   -250.9632      0.0000
          3      -0.0000      0.0000   -682.0891          -0.0000      0.0000   -675.2704
          (    -630.4900   1148.7570      0.1348 ) (    -624.0491   1148.5439      0.1338 )
    6     1    -952.3416    469.9280      0.0000        -945.9135    469.9280      0.0000
          2     444.5103   -257.0392     -0.0000         444.5103   -250.9632     -0.0000
          3       0.0000      0.0000   -682.0891           0.0000      0.0000   -675.2704
          (    -630.4900   1148.7570      0.1348 ) (    -624.0491   1148.5439      0.1338 )
    7     1    -952.3416   -469.9280      0.0000        -945.9135   -469.9280      0.0000
          2    -444.5103   -257.0392      0.0000        -444.5103   -250.9632      0.0000
          3      -0.0000      0.0000   -682.0891          -0.0000      0.0000   -675.2704
          (    -630.4900   1148.7570      0.1348 ) (    -624.0491   1148.5439      0.1338 )
    8     1    -952.3416    469.9280     -0.0000        -945.9135    469.9280     -0.0000
          2     444.5103   -257.0392     -0.0000         444.5103   -250.9632     -0.0000
          3       0.0000      0.0000   -682.0891           0.0000      0.0000   -675.2704
          (    -630.4900   1148.7570      0.1348 ) (    -624.0491   1148.5439      0.1338 )
    9     1     -12.5700    -98.7299     -0.0000          -6.1419    -98.7299     -0.0000
          2     -38.8662  -1094.5783      0.0000         -38.8662  -1088.5024      0.0000
          3      -0.0000     -0.0000   -580.3211          -0.0000     -0.0000   -573.5024
          (    -562.4898   1090.7220      0.0490 ) (    -556.0489   1091.0714      0.0480 )
   10     1     -12.5700     98.7299      0.0000          -6.1419     98.7299      0.0000
          2      38.8662  -1094.5783     -0.0000          38.8662  -1088.5024     -0.0000
          3       0.0000     -0.0000   -580.3211           0.0000     -0.0000   -573.5024
          (    -562.4898   1090.7220      0.0490 ) (    -556.0489   1091.0714      0.0480 )
   11     1     -12.5700    -98.7299      0.0000          -6.1419    -98.7299      0.0000
          2     -38.8662  -1094.5783      0.0000         -38.8662  -1088.5024      0.0000
          3       0.0000      0.0000   -580.3211           0.0000      0.0000   -573.5024
          (    -562.4898   1090.7220      0.0490 ) (    -556.0489   1091.0714      0.0480 )
   12     1     -12.5700     98.7299      0.0000          -6.1419     98.7299      0.0000
          2      38.8662  -1094.5783     -0.0000          38.8662  -1088.5024     -0.0000
          3      -0.0000     -0.0000   -580.3211          -0.0000     -0.0000   -573.5024
          (    -562.4898   1090.7220      0.0490 ) (    -556.0489   1091.0714      0.0480 )
   13     1   -1164.6840   -161.3751      0.0000       -1158.2559   -161.3751      0.0000
          2    -116.1591  -1388.4615      0.0000        -116.1591  -1382.3856      0.0000
          3       0.0000     -0.0000  -1391.6467           0.0000     -0.0000  -1384.8279
          (   -1314.9307    356.5131      0.6456 ) (   -1308.4898    356.7343      0.6420 )
   14     1   -1164.6840    161.3751     -0.0000       -1158.2559    161.3751     -0.0000
          2     116.1591  -1388.4615      0.0000         116.1591  -1382.3856      0.0000
          3       0.0000      0.0000  -1391.6467           0.0000      0.0000  -1384.8279
          (   -1314.9307    356.5131      0.6456 ) (   -1308.4898    356.7343      0.6420 )
   15     1   -1164.6840   -161.3751      0.0000       -1158.2559   -161.3751      0.0000
          2    -116.1591  -1388.4615      0.0000        -116.1591  -1382.3856      0.0000
          3       0.0000     -0.0000  -1391.6467           0.0000     -0.0000  -1384.8279
          (   -1314.9307    356.5131      0.6456 ) (   -1308.4898    356.7343      0.6420 )
   16     1   -1164.6840    161.3751      0.0000       -1158.2559    161.3751      0.0000
          2     116.1591  -1388.4615      0.0000         116.1591  -1382.3856      0.0000
          3       0.0000      0.0000  -1391.6467           0.0000      0.0000  -1384.8279
          (   -1314.9307    356.5131      0.6456 ) (   -1308.4898    356.7343      0.6420 )
   17     1    3238.4314    -43.3606      0.0000        3244.8595    -43.3606      0.0000
          2     -14.1271   3249.2356     -0.0000         -14.1271   3255.3115     -0.0000
          3      -0.0000      0.0000   3276.5243          -0.0000      0.0000   3283.3430
          (    3254.7304     61.9378     -0.8888 ) (    3261.1713     62.4725     -0.8706 )
   18     1    3238.4314     43.3606      0.0000        3244.8595     43.3606      0.0000
          2      14.1271   3249.2356      0.0000          14.1271   3255.3115      0.0000
          3       0.0000     -0.0000   3276.5243           0.0000     -0.0000   3283.3430
          (    3254.7304     61.9378     -0.8888 ) (    3261.1713     62.4725     -0.8706 )
   19     1    3238.4314    -43.3606      0.0000        3244.8595    -43.3606      0.0000
          2     -14.1271   3249.2356     -0.0000         -14.1271   3255.3115     -0.0000
          3      -0.0000      0.0000   3276.5243          -0.0000      0.0000   3283.3430
          (    3254.7304     61.9378     -0.8888 ) (    3261.1713     62.4725     -0.8706 )
   20     1    3238.4314     43.3606      0.0000        3244.8595     43.3606      0.0000
          2      14.1271   3249.2356      0.0000          14.1271   3255.3115      0.0000
          3       0.0000      0.0000   3276.5243           0.0000      0.0000   3283.3430
          (    3254.7304     61.9378     -0.8888 ) (    3261.1713     62.4725     -0.8706 )
```

The susceptibility's mean is -122.7. For a cell of 333.6 Å³ that is -0.611×10⁻⁶ by volume, so the sample's own field adds −(8π/3) × (-0.611) = 5.12 ppm. Atom 1's tensor without that term has the diagonal -444.58, -234.83, -47.90, whose mean is -242.44. With the term, and averaged over like atoms, O1 has -237.32 ppm. Like atoms differ by at most 0.00 ppm before they are averaged.

| Site | σ₁₁ | σ₂₂ | σ₃₃ | Isotropic |
| --- | --- | --- | --- | --- |
| O1 | -439.6 | -252.6 | -19.8 | -237.3 |
| O2 | -1174.1 | -676.5 | -25.5 | -625.4 |
| O3 | -1094.2 | -574.7 | -3.2 | -557.4 |
| V1 | -1450.1 | -1386.0 | -1093.4 | -1309.8 |
| Rb1 | 3219.5 | 3277.9 | 3282.1 | 3259.8 |

The coarser mesh makes the crystal repeat after at least 22.6 Å, with 40 k-points. On it r²SCAN-L's least direct gap is 3.27 eV. VASP's susceptibility, in 10⁻⁶ cm³ per mole of cells, and its tensors, in ppm, are:

```
Approximate magnetic susceptibility, vGv (10^-6 cm^3/mole)
     1       -121.900738          0.000000          0.000000
     2          0.000000       -114.548206          0.000000
     3          0.000000          0.000000       -134.999675

CSA tensor (J. Mason, Solid State Nucl. Magn. Reson. 2, 285 (1993))
  for chemical shielding  (including the isotropic core contribution)
  BDIR labels direction of applied magnetic field (i.e. B0)
  For BDIR==1, B0 along x-axis, etc.
  Induced field listed along cartesian directions for each BDIR
 ------------------------------------------------------------------------------------------
                 EXCLUDING G=0 CONTRIBUTION              INCLUDING G=0 CONTRIBUTION
 ------------------------------------------------------------------------------------------
  ion  BDIR            X           Y           Z                X           Y           Z
          (   iso_shield        span        skew ) (   iso_shield        span        skew )
 ------------------------------------------------------------------------------------------
    1     1    -444.6227     -0.0000      0.0000        -438.1056     -0.0000      0.0000
          2       0.0000   -234.8462    -39.8428           0.0000   -228.7379    -39.8428
          3       0.0000    -97.7112    -47.9147           0.0000    -97.7112    -41.0601
          (    -242.4612    419.2859      0.1071 ) (    -235.9679    419.5509      0.1092 )
    2     1    -444.6227     -0.0000     -0.0000        -438.1056     -0.0000     -0.0000
          2       0.0000   -234.8462     39.8428           0.0000   -228.7379     39.8428
          3       0.0000     97.7112    -47.9147           0.0000     97.7112    -41.0601
          (    -242.4612    419.2859      0.1071 ) (    -235.9679    419.5509      0.1092 )
    3     1    -444.6227     -0.0000      0.0000        -438.1056     -0.0000      0.0000
          2       0.0000   -234.8462    -39.8428           0.0000   -228.7379    -39.8428
          3       0.0000    -97.7112    -47.9147           0.0000    -97.7112    -41.0601
          (    -242.4612    419.2859      0.1071 ) (    -235.9679    419.5509      0.1092 )
    4     1    -444.6227     -0.0000     -0.0000        -438.1056     -0.0000     -0.0000
          2       0.0000   -234.8462     39.8428           0.0000   -228.7379     39.8428
          3       0.0000     97.7112    -47.9147           0.0000     97.7112    -41.0601
          (    -242.4612    419.2859      0.1071 ) (    -235.9679    419.5509      0.1092 )
    5     1    -952.4418   -470.2479     -0.0000        -945.9246   -470.2479     -0.0000
          2    -444.5676   -257.0639     -0.0000        -444.5676   -250.9555     -0.0000
          3      -0.0000      0.0000   -682.1316          -0.0000      0.0000   -675.2770
          (    -630.5458   1149.1031      0.1347 ) (    -624.0524   1148.8557      0.1338 )
    6     1    -952.4418    470.2479     -0.0000        -945.9246    470.2479     -0.0000
          2     444.5676   -257.0639     -0.0000         444.5676   -250.9555     -0.0000
          3      -0.0000     -0.0000   -682.1316          -0.0000     -0.0000   -675.2770
          (    -630.5458   1149.1031      0.1347 ) (    -624.0524   1148.8557      0.1338 )
    7     1    -952.4418   -470.2479     -0.0000        -945.9246   -470.2479     -0.0000
          2    -444.5676   -257.0639     -0.0000        -444.5676   -250.9555     -0.0000
          3       0.0000     -0.0000   -682.1316           0.0000     -0.0000   -675.2770
          (    -630.5458   1149.1031      0.1347 ) (    -624.0524   1148.8557      0.1338 )
    8     1    -952.4418    470.2479     -0.0000        -945.9246    470.2479     -0.0000
          2     444.5676   -257.0639     -0.0000         444.5676   -250.9555     -0.0000
          3      -0.0000     -0.0000   -682.1316          -0.0000     -0.0000   -675.2770
          (    -630.5458   1149.1031      0.1347 ) (    -624.0524   1148.8557      0.1338 )
    9     1     -12.5871    -98.7327      0.0000          -6.0699    -98.7327      0.0000
          2     -38.7891  -1094.5486      0.0000         -38.7891  -1088.4403      0.0000
          3       0.0000      0.0000   -580.3413           0.0000      0.0000   -573.4867
          (    -562.4923   1090.6663      0.0491 ) (    -555.9990   1091.0718      0.0481 )
   10     1     -12.5871     98.7327     -0.0000          -6.0699     98.7327     -0.0000
          2      38.7891  -1094.5486     -0.0000          38.7891  -1088.4403     -0.0000
          3       0.0000      0.0000   -580.3413           0.0000      0.0000   -573.4867
          (    -562.4923   1090.6663      0.0491 ) (    -555.9990   1091.0718      0.0481 )
   11     1     -12.5871    -98.7327      0.0000          -6.0699    -98.7327      0.0000
          2     -38.7891  -1094.5486     -0.0000         -38.7891  -1088.4403     -0.0000
          3       0.0000      0.0000   -580.3413           0.0000      0.0000   -573.4867
          (    -562.4923   1090.6663      0.0491 ) (    -555.9990   1091.0718      0.0481 )
   12     1     -12.5871     98.7327     -0.0000          -6.0699     98.7327     -0.0000
          2      38.7891  -1094.5486     -0.0000          38.7891  -1088.4403     -0.0000
          3       0.0000     -0.0000   -580.3413           0.0000     -0.0000   -573.4867
          (    -562.4923   1090.6663      0.0491 ) (    -555.9990   1091.0718      0.0481 )
   13     1   -1164.7419   -161.3901     -0.0000       -1158.2248   -161.3901     -0.0000
          2    -116.1746  -1388.4694      0.0000        -116.1746  -1382.3611      0.0000
          3       0.0000     -0.0000  -1391.6653           0.0000     -0.0000  -1384.8107
          (   -1314.9589    356.5055      0.6455 ) (   -1308.4655    356.7622      0.6420 )
   14     1   -1164.7419    161.3901      0.0000       -1158.2248    161.3901      0.0000
          2     116.1746  -1388.4694      0.0000         116.1746  -1382.3611      0.0000
          3       0.0000      0.0000  -1391.6653           0.0000      0.0000  -1384.8107
          (   -1314.9589    356.5055      0.6455 ) (   -1308.4655    356.7622      0.6420 )
   15     1   -1164.7419   -161.3901      0.0000       -1158.2248   -161.3901      0.0000
          2    -116.1746  -1388.4694      0.0000        -116.1746  -1382.3611      0.0000
          3       0.0000     -0.0000  -1391.6653           0.0000     -0.0000  -1384.8107
          (   -1314.9589    356.5055      0.6455 ) (   -1308.4655    356.7622      0.6420 )
   16     1   -1164.7419    161.3901      0.0000       -1158.2248    161.3901      0.0000
          2     116.1746  -1388.4694      0.0000         116.1746  -1382.3611      0.0000
          3       0.0000      0.0000  -1391.6653           0.0000      0.0000  -1384.8107
          (   -1314.9589    356.5055      0.6455 ) (   -1308.4655    356.7622      0.6420 )
   17     1    3238.4261    -43.3332     -0.0000        3244.9432    -43.3332     -0.0000
          2     -14.1043   3249.2803     -0.0000         -14.1043   3255.3886     -0.0000
          3       0.0000      0.0000   3276.5084           0.0000      0.0000   3283.3629
          (    3254.7382     61.8822     -0.8892 ) (    3261.2316     62.3868     -0.8715 )
   18     1    3238.4261     43.3332      0.0000        3244.9432     43.3332      0.0000
          2      14.1043   3249.2803     -0.0000          14.1043   3255.3886     -0.0000
          3       0.0000      0.0000   3276.5084           0.0000      0.0000   3283.3629
          (    3254.7382     61.8822     -0.8892 ) (    3261.2316     62.3868     -0.8715 )
   19     1    3238.4261    -43.3332      0.0000        3244.9432    -43.3332      0.0000
          2     -14.1043   3249.2803     -0.0000         -14.1043   3255.3886     -0.0000
          3       0.0000      0.0000   3276.5084           0.0000      0.0000   3283.3629
          (    3254.7382     61.8822     -0.8892 ) (    3261.2316     62.3868     -0.8715 )
   20     1    3238.4261     43.3332     -0.0000        3244.9432     43.3332     -0.0000
          2      14.1043   3249.2803     -0.0000          14.1043   3255.3886     -0.0000
          3       0.0000     -0.0000   3276.5084           0.0000     -0.0000   3283.3629
          (    3254.7382     61.8822     -0.8892 ) (    3261.2316     62.3868     -0.8715 )
```

The susceptibility's mean is -123.8. For a cell of 333.6 Å³ that is -0.616×10⁻⁶ by volume, so the sample's own field adds −(8π/3) × (-0.616) = 5.16 ppm. Atom 1's tensor without that term has the diagonal -444.62, -234.85, -47.91, whose mean is -242.46. With the term, and averaged over like atoms, O1 has -237.30 ppm. Like atoms differ by at most 0.00 ppm before they are averaged.

| Site | σ₁₁ | σ₂₂ | σ₃₃ | Isotropic |
| --- | --- | --- | --- | --- |
| O1 | -439.5 | -252.6 | -19.8 | -237.3 |
| O2 | -1174.3 | -676.5 | -25.4 | -625.4 |
| O3 | -1094.1 | -574.7 | -3.2 | -557.3 |
| V1 | -1450.0 | -1386.0 | -1093.3 | -1309.8 |
| Rb1 | 3219.6 | 3278.0 | 3282.1 | 3259.9 |

| Site | Atoms | Isotropic shielding (ppm) | Span (ppm) | Skew |
| --- | --- | --- | --- | --- |
| O1 | 4 | -237.3 ± <0.1 | 419.8 ± <0.1 | +0.11 |
| O2 | 4 | -625.4 ± <0.1 | 1148.6 ± 0.3 | +0.13 |
| O3 | 4 | -557.4 ± <0.1 | 1091.0 ± <0.1 | +0.05 |
| V1 | 4 | -1309.8 ± <0.1 | 356.7 ± <0.1 | +0.64 |
| Rb1 | 4 | 3259.8 ± 0.1 | 62.7 ± 0.1 | -0.87 |

### Shifts

O's mean shielding in KV2AgO6 is -436.6 ppm, so O1 has a shift of -436.6 − (-520.4) = +83.8 ppm. The others follow in the same way.

| Element | Reference | Its mean shielding (ppm) |
| --- | --- | --- |
| O | KV2AgO6 | -436.6 |
| K | KV2AgO6 | 1245.9 |
| V | KV2AgO6 | -1454.0 |
| Rb | RbVO3 | 3259.8 |
| Ag | KV2AgO6 | 3582.6 |

| Phase | Site | Reference | Shift (ppm) |
| --- | --- | --- | --- |
| F1-1 | O1 | KV2AgO6 | +83.8 ± 2.4 |
| F1-1 | O2 | KV2AgO6 | +126.5 ± 2.5 |
| F1-1 | O3 | KV2AgO6 | +162.1 ± 0.8 |
| F1-1 | O4 | KV2AgO6 | -155.6 ± 1.1 |
| F1-1 | O5 | KV2AgO6 | -162.8 ± 1.4 |
| F1-1 | O6 | KV2AgO6 | -192.7 ± <0.1 |
| F1-1 | O7 | KV2AgO6 | +103.8 ± 3.7 |
| F1-1 | O8 | KV2AgO6 | +59.7 ± 2.4 |
| F1-1 | O9 | KV2AgO6 | +88.1 ± 2.3 |
| KV2AgO6 | O1 | KV2AgO6 | -158.6 ± <0.1 |
| KV2AgO6 | O2 | KV2AgO6 | +53.6 ± 0.1 |
| KV2AgO6 | O3 | KV2AgO6 | +105.0 ± 0.1 |
| RbVO3 | O1 | KV2AgO6 | -199.2 ± <0.1 |
| RbVO3 | O2 | KV2AgO6 | +188.8 ± <0.1 |
| RbVO3 | O3 | KV2AgO6 | +120.8 ± 0.1 |
| F1-1 | K1 | KV2AgO6 | -2.2 ± 0.5 |
| F1-1 | K2 | KV2AgO6 | +37.2 ± 1.4 |
| F1-1 | V1 | KV2AgO6 | -86.1 ± 1.2 |
| F1-1 | V2 | KV2AgO6 | -24.1 ± 5.7 |
| F1-1 | V3 | KV2AgO6 | -111.6 ± 0.9 |
| RbVO3 | V1 | KV2AgO6 | -144.2 ± 0.2 |
| F1-1 | Rb1 | RbVO3 | -25.9 ± 1.9 |
| F1-1 | Ag1 | KV2AgO6 | -68.2 ± 21.6 |

### Pictures

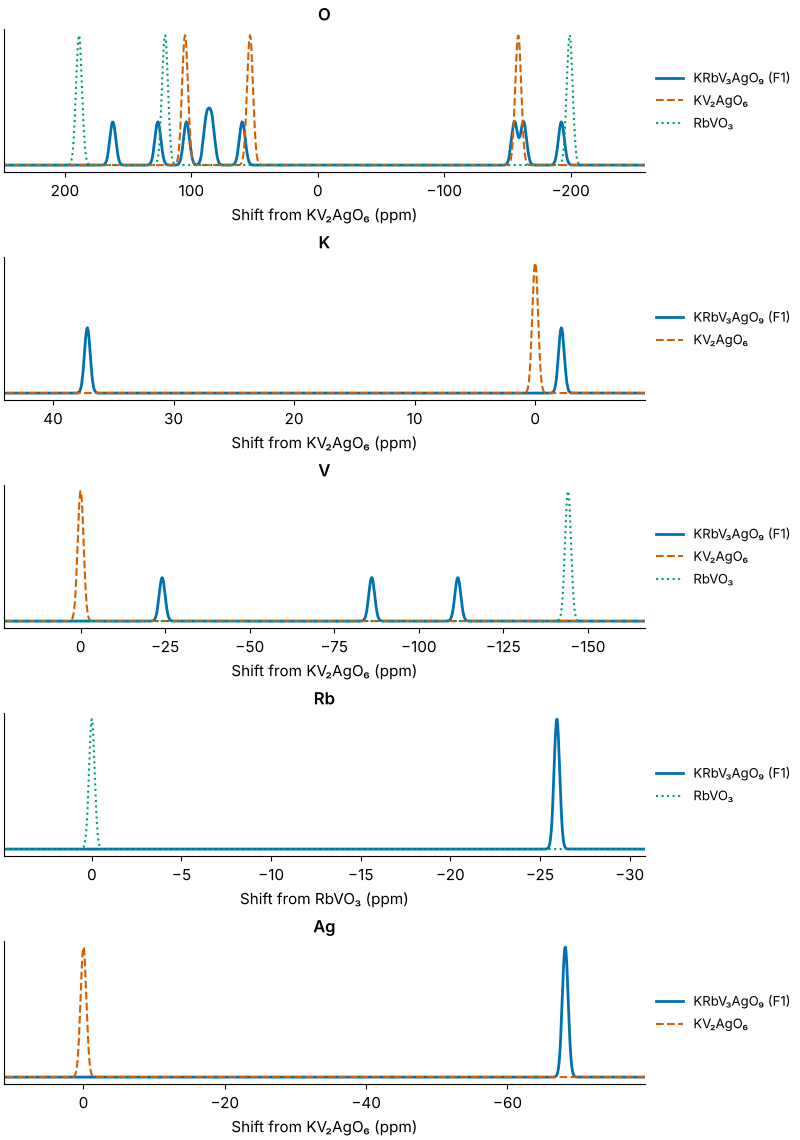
The isotropic NMR lines of KRbV3AgO9 (F1) and of its competing phases, as fast spinning would leave them, in r²SCAN-L. Areas follow the numbers of atoms. The widths are only for drawing, and quadrupolar shifts and broadening are left out.

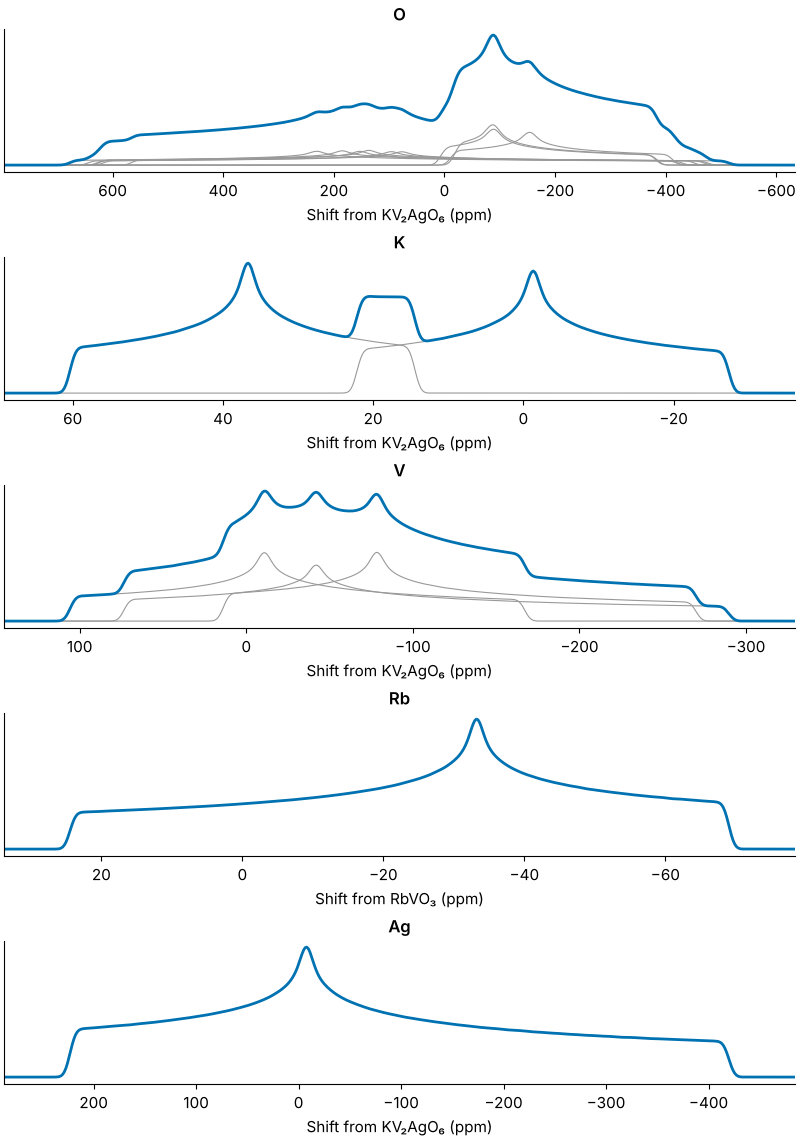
The lines of a powder of KRbV3AgO9 (F1-1) at rest, from the shieldings' anisotropy alone. Thick lines are the sums, and thin ones single sites. Quadrupolar and dipolar broadening are left out.

### Wall times

Each is the whole time from the start to the converged result. Like runs can differ several times over from one machine to another.

```
VASP, r²SCAN-L, NMR shieldings, KRbV3AgO9 (F1-1), 60 atoms, 600 eV, 8 k-points: 369.2 min on 16 virtual CPU cores (AMD EPYC)
VASP, r²SCAN-L, NMR shieldings, KRbV3AgO9 (F1-1), 60 atoms, 600 eV, 2 k-points: 331.9 min on 16 virtual CPU cores (Intel(R) Xeon(R) Processor)
VASP, r²SCAN-L, NMR shieldings, KV2AgO6, 20 atoms, 600 eV, 108 k-points: 363.4 min on 16 virtual CPU cores (Intel(R) Xeon(R) Processor)
VASP, r²SCAN-L, NMR shieldings, KV2AgO6, 20 atoms, 600 eV, 48 k-points: 83.9 min on 16 virtual CPU cores (Intel(R) Xeon(R) Processor)
VASP, r²SCAN-L, NMR shieldings, RbVO3, 20 atoms, 600 eV, 126 k-points: 177.5 min on 16 virtual CPU cores (Intel(R) Xeon(R) Processor @ 2.80GHz)
VASP, r²SCAN-L, NMR shieldings, RbVO3, 20 atoms, 600 eV, 40 k-points: 21.9 min on 16 virtual CPU cores (AMD EPYC)
```

## Core-level photoemission of KRbV3AgO9, polymorph F1

A core electron's binding energy is the cost of taking it out, and has two parts. The first is the depth of its level in the ground state, which follows the electrostatic potential at the atom. The second is the energy that the other electrons gain as they screen the hole. The second's change between crystals can outweigh the first's, so both are calculated. What the hole adds to the depth is E(hole) − E(ground) + the level in that supercell + the images' correction, or in a metal less the Fermi level in place of that correction. Softer PAW files move the zero of all levels, so a supercell's level differs from that in the crystal's own cell.

The depths come from the crystal's own cell, in r²SCAN at a cutoff of 500 eV, on the structure that r²SCAN+rVV10 relaxed. They are repeated in LAK, a meta-GGA of another design, for an error bar. A level includes exchange and correlation, and feels the potential over its own shell, so its shifts differ from shell to shell, and from those of the electrostatic potential at the core. The holes are made one at a time in supercells, in the same functional at 450 eV with the atoms held, and with softer PAW files for the atoms that only screen. They are made on sites that are picked to differ in depth and in neighbours, and each other site takes the screening of the one that is most like it in both.

Every energy with a hole holds a constant of that atom's PAW file, so the sums below aren't binding energies, and only their differences between crystals or sites have meaning. Each crystal's energies are counted from its own valence top, or from its Fermi level if it has no gap. A spectrometer counts from the Fermi level, whose place in a gap depends on the sample, so a measurement would shift all of one insulator's lines together, and their spacings are the safer test. Spin–orbit partners, multiplets and satellites aren't calculated.

Ordering of polymorph F1: F1-1, C2/c, 60 atoms, standing for orderings with 81% of the polymorph's weight at 300 K.

For reference, KV2AgO6 and RbVO3 are relaxed in the same way and put through the same calculation. They made up the lowest mixture of competing phases at 0 K in the learned potential of the structure search. DFT may favour another mixture, so a sample that split could hold other phases, with other spectra.

### KRbV3AgO9, polymorph F1, ordering F1-1

Within 0.02 Å its space group is C2/c, and its cell of 60 atoms has these vectors in Å, which fix x, y and z: a₁ = (8.5623, -5.1720, -0.0002); a₂ = (8.5623, 5.1720, -0.0002); a₃ = (-3.5101, 0.0000, 10.5909). Each atom's number in VASP's tables for this cell (a supercell has its own), its site and its fractional coordinates are:

```
  1 O1    0.87648 0.89440 0.49551
  2 O2    0.74812 0.77726 0.67868
  3 O3    0.47369 0.40834 0.85295
  4 O2    0.25188 0.22274 0.32132
  5 O4    0.55866 0.02836 0.39218
  6 O5    0.64795 0.09706 0.77343
  7 O4    0.44134 0.97164 0.60782
  8 O6    0.71392 0.21049 0.55199
  9 O7    0.77969 0.05950 0.30634
 10 O8    0.56298 0.90534 0.85480
 11 O7    0.22031 0.94050 0.69366
 12 O9    0.78444 0.41988 0.48003
 13 O2    0.22274 0.25188 0.82132
 14 O1    0.10560 0.12352 0.00449
 15 O2    0.77726 0.74812 0.17868
 16 O3    0.59166 0.52631 0.64705
 17 O5    0.90294 0.35205 0.72657
 18 O4    0.97164 0.44134 0.10782
 19 O6    0.78950 0.28608 0.94801
 20 O4    0.02836 0.55866 0.89218
 21 O8    0.09466 0.43702 0.64520
 22 O7    0.94050 0.22031 0.19366
 23 O9    0.58012 0.21556 0.01997
 24 O7    0.05950 0.77969 0.80634
 25 O3    0.52631 0.59166 0.14705
 26 O3    0.40834 0.47369 0.35295
 27 O1    0.12352 0.10560 0.50449
 28 O1    0.89440 0.87648 0.99551
 29 O6    0.21049 0.71392 0.05199
 30 O6    0.28608 0.78950 0.44801
 31 O5    0.09706 0.64795 0.27343
 32 O5    0.35205 0.90294 0.22657
 33 O9    0.41988 0.78444 0.98003
 34 O9    0.21556 0.58012 0.51997
 35 O8    0.90534 0.56298 0.35480
 36 O8    0.43702 0.09466 0.14520
 37 K1    0.94355 0.05645 0.75000
 38 K2    0.33767 0.66233 0.75000
 39 K2    0.66233 0.33767 0.25000
 40 K1    0.05645 0.94355 0.25000
 41 V1    0.73880 0.04240 0.43316
 42 V2    0.60557 0.93222 0.73244
 43 V3    0.61727 0.25609 0.90254
 44 V2    0.39443 0.06777 0.26756
 45 V2    0.06777 0.39443 0.76756
 46 V1    0.95760 0.26120 0.06684
 47 V2    0.93222 0.60557 0.23244
 48 V3    0.74391 0.38273 0.59746
 49 V3    0.38273 0.74391 0.09746
 50 V3    0.25609 0.61727 0.40253
 51 V1    0.26120 0.95760 0.56684
 52 V1    0.04240 0.73880 0.93316
 53 Rb1   0.60503 0.71560 0.41550
 54 Rb1   0.39497 0.28440 0.58450
 55 Rb1   0.71560 0.60503 0.91550
 56 Rb1   0.28440 0.39497 0.08450
 57 Ag1   0.97056 0.67668 0.58361
 58 Ag1   0.02944 0.32332 0.41639
 59 Ag1   0.32332 0.02944 0.91639
 60 Ag1   0.67668 0.97056 0.08361
```

(This table is printed above, under “NMR shieldings of KRbV3AgO9, polymorph F1”.)

The ground state in r²SCAN, on a 3×3×2 mesh, where the highest filled level is at 2.1294 and the lowest empty one at 4.2920 eV. Its core levels, by atom, are:

```
       N       E                     dE             d eps       ncg     rms          rms(c)
DAV:  15    -0.724718680074E+03   -0.88720E-05   -0.90626E-05  6112   0.516E-02
   1 F= -.72471868E+03 E0= -.72471868E+03  d E =-.327308E-65

the core state eigenenergies are
   1-  1s   -515.9842
   2-  1s   -515.9431
   3-  1s   -515.8024
   4-  1s   -515.9431
   5-  1s   -516.3892
   6-  1s   -516.3787
   7-  1s   -516.3892
   8-  1s   -516.4116
   9-  1s   -515.8981
  10-  1s   -516.0443
  11-  1s   -515.8981
  12-  1s   -515.8946
  13-  1s   -515.9431
  14-  1s   -515.9842
  15-  1s   -515.9431
  16-  1s   -515.8024
  17-  1s   -516.3787
  18-  1s   -516.3892
  19-  1s   -516.4116
  20-  1s   -516.3892
  21-  1s   -516.0443
  22-  1s   -515.8981
  23-  1s   -515.8946
  24-  1s   -515.8981
  25-  1s   -515.8024
  26-  1s   -515.8024
  27-  1s   -515.9842
  28-  1s   -515.9842
  29-  1s   -516.4116
  30-  1s   -516.4116
  31-  1s   -516.3787
  32-  1s   -516.3787
  33-  1s   -515.8946
  34-  1s   -515.8946
  35-  1s   -516.0443
  36-  1s   -516.0443
  37-  1s  -3551.0974  2s   -355.6087  2p   -282.5619
  38-  1s  -3550.8189  2s   -355.3488  2p   -282.3001
  39-  1s  -3550.8189  2s   -355.3488  2p   -282.3001
  40-  1s  -3551.0974  2s   -355.6087  2p   -282.5619
  41-  1s  -5404.4124  2s   -610.6255  2p   -511.7812
  42-  1s  -5404.3798  2s   -610.5785  2p   -511.7353
  43-  1s  -5404.3672  2s   -610.5812  2p   -511.7368
  44-  1s  -5404.3798  2s   -610.5785  2p   -511.7353
  45-  1s  -5404.3798  2s   -610.5785  2p   -511.7353
  46-  1s  -5404.4124  2s   -610.6255  2p   -511.7812
  47-  1s  -5404.3798  2s   -610.5785  2p   -511.7353
  48-  1s  -5404.3672  2s   -610.5812  2p   -511.7368
  49-  1s  -5404.3672  2s   -610.5812  2p   -511.7368
  50-  1s  -5404.3672  2s   -610.5812  2p   -511.7368
  51-  1s  -5404.4124  2s   -610.6255  2p   -511.7812
  52-  1s  -5404.4124  2s   -610.6255  2p   -511.7812
  53-  1s -15105.3680  2s  -2027.4435  2p  -1801.1315  3s   -301.3242  3p   -227.4594
       3d   -104.8804
  54-  1s -15105.3680  2s  -2027.4435  2p  -1801.1315  3s   -301.3242  3p   -227.4594
       3d   -104.8804
  55-  1s -15105.3680  2s  -2027.4435  2p  -1801.1315  3s   -301.3242  3p   -227.4594
       3d   -104.8804
  56-  1s -15105.3680  2s  -2027.4435  2p  -1801.1315  3s   -301.3242  3p   -227.4594
       3d   -104.8804
  57-  1s -25427.1178  2s  -3760.4940  2p  -3378.1646  3s   -693.2549  3p   -566.4225
       3d   -366.3562
  58-  1s -25427.1178  2s  -3760.4940  2p  -3378.1646  3s   -693.2549  3p   -566.4225
       3d   -366.3562
  59-  1s -25427.1178  2s  -3760.4940  2p  -3378.1646  3s   -693.2549  3p   -566.4225
       3d   -366.3562
  60-  1s -25427.1178  2s  -3760.4940  2p  -3378.1646  3s   -693.2549  3p   -566.4225
       3d   -366.3562
```

The ground state in LAK, on a 3×3×2 mesh, where the highest filled level is at 2.2289 and the lowest empty one at 4.4886 eV. Its core levels, by atom, are:

```
       N       E                     dE             d eps       ncg     rms          rms(c)
DAV:  27    -0.165126219862E+03    0.31680E-05   -0.25980E-05  3712   0.305E-02
   1 F= -.16512622E+03 E0= -.16512622E+03  d E =-.172532E-75

the core state eigenenergies are
   1-  1s   -516.5834
   2-  1s   -516.5430
   3-  1s   -516.4486
   4-  1s   -516.5430
   5-  1s   -516.9929
   6-  1s   -516.9885
   7-  1s   -516.9929
   8-  1s   -517.0247
   9-  1s   -516.5040
  10-  1s   -516.6041
  11-  1s   -516.5040
  12-  1s   -516.4937
  13-  1s   -516.5430
  14-  1s   -516.5834
  15-  1s   -516.5430
  16-  1s   -516.4486
  17-  1s   -516.9885
  18-  1s   -516.9929
  19-  1s   -517.0247
  20-  1s   -516.9929
  21-  1s   -516.6041
  22-  1s   -516.5040
  23-  1s   -516.4937
  24-  1s   -516.5040
  25-  1s   -516.4486
  26-  1s   -516.4486
  27-  1s   -516.5834
  28-  1s   -516.5834
  29-  1s   -517.0247
  30-  1s   -517.0247
  31-  1s   -516.9885
  32-  1s   -516.9885
  33-  1s   -516.4937
  34-  1s   -516.4937
  35-  1s   -516.6041
  36-  1s   -516.6041
  37-  1s  -3557.1035  2s   -358.5670  2p   -285.5629
  38-  1s  -3556.8081  2s   -358.2911  2p   -285.2852
  39-  1s  -3556.8081  2s   -358.2911  2p   -285.2852
  40-  1s  -3557.1035  2s   -358.5670  2p   -285.5629
  41-  1s  -5413.2016  2s   -614.7043  2p   -516.2940
  42-  1s  -5413.1633  2s   -614.6526  2p   -516.2431
  43-  1s  -5413.1621  2s   -614.6657  2p   -516.2553
  44-  1s  -5413.1633  2s   -614.6526  2p   -516.2431
  45-  1s  -5413.1633  2s   -614.6526  2p   -516.2431
  46-  1s  -5413.2016  2s   -614.7043  2p   -516.2940
  47-  1s  -5413.1633  2s   -614.6526  2p   -516.2431
  48-  1s  -5413.1621  2s   -614.6657  2p   -516.2553
  49-  1s  -5413.1621  2s   -614.6657  2p   -516.2553
  50-  1s  -5413.1621  2s   -614.6657  2p   -516.2553
  51-  1s  -5413.2016  2s   -614.7043  2p   -516.2940
  52-  1s  -5413.2016  2s   -614.7043  2p   -516.2940
  53-  1s -15121.2095  2s  -2035.6643  2p  -1810.2369  3s   -305.1325  3p   -231.0284
       3d   -107.8899
  54-  1s -15121.2095  2s  -2035.6643  2p  -1810.2369  3s   -305.1325  3p   -231.0284
       3d   -107.8899
  55-  1s -15121.2095  2s  -2035.6643  2p  -1810.2369  3s   -305.1325  3p   -231.0284
       3d   -107.8899
  56-  1s -15121.2095  2s  -2035.6643  2p  -1810.2369  3s   -305.1325  3p   -231.0284
       3d   -107.8899
  57-  1s -25448.3144  2s  -3772.0697  2p  -3390.7939  3s   -697.8251  3p   -571.0066
       3d   -371.1967
  58-  1s -25448.3144  2s  -3772.0697  2p  -3390.7939  3s   -697.8251  3p   -571.0066
       3d   -371.1967
  59-  1s -25448.3144  2s  -3772.0697  2p  -3390.7939  3s   -697.8251  3p   -571.0066
       3d   -371.1967
  60-  1s -25448.3144  2s  -3772.0697  2p  -3390.7939  3s   -697.8251  3p   -571.0066
       3d   -371.1967
```

A level's depth is the highest filled level less its own energy:

| Site | Shell | Depth in r²SCAN (eV) | Depth in LAK (eV) |
| --- | --- | --- | --- |
| O1 | 1s | 518.114 | 518.812 |
| O2 | 1s | 518.072 | 518.772 |
| O3 | 1s | 517.932 | 518.678 |
| O4 | 1s | 518.519 | 519.222 |
| O5 | 1s | 518.508 | 519.217 |
| O6 | 1s | 518.541 | 519.254 |
| O7 | 1s | 518.028 | 518.733 |
| O8 | 1s | 518.174 | 518.833 |
| O9 | 1s | 518.024 | 518.723 |
| K1 | 2p | 284.691 | 287.792 |
| K2 | 2p | 284.429 | 287.514 |
| V1 | 2p | 513.911 | 518.523 |
| V2 | 2p | 513.865 | 518.472 |
| V3 | 2p | 513.866 | 518.484 |
| Rb1 | 3d | 107.010 | 110.119 |
| Ag1 | 3d | 368.486 | 373.426 |

Its holes are made in a supercell of 60 atoms, in which a hole's images lie at least 10.0 Å away. The electron leaves the cell, whose charge a uniform background cancels.

The charge's images are screened by the electrons' permittivity, which r²SCAN gives, for independent particles and at zero frequency, as:

```
  frequency dependent      REAL DIELECTRIC FUNCTION (independent particle, no local field effects) density-density
     E(ev)        X           Y           Z          XY          YZ          ZX
  --------------------------------------------------------------------------------------------------------------
    0.000000    4.144862    4.791842    4.755931    0.000000    0.000000   -0.545100
```

With it, Ewald's sum for a point charge in this supercell gives 0.464 eV, which the images have taken off the hole's energy and is added back.

A hole in O1's 1s shell, on a 2×2×2 mesh. The settings with the hole are below, and then the last cycles without it and with it.

```
ENCUT = 450
LREAL = Auto
NBANDS = 233
ISMEAR = 0
SIGMA = 0.03
METAGGA = R2SCAN
ICORELEVEL = 2
CLNT = 1
CLN = 1
CLL = 0
CLZ = 1
NELECT = 448.0

       N       E                     dE             d eps       ncg     rms          rms(c)
DAV:   9    -0.685566265250E+03   -0.40690E-04   -0.19365E-03  4688   0.148E-01    0.825E-02
DAV:  10    -0.685566238586E+03    0.26664E-04   -0.24781E-04  3000   0.507E-02
   1 F= -.68556624E+03 E0= -.68556624E+03  d E =-.341933E-25
the core state eigenenergies are
   1-  1s   -518.4698

       N       E                     dE             d eps       ncg     rms          rms(c)
DAV:  48    -0.813104845029E+03   -0.78809E-03   -0.64194E-03  3776   0.176E-01    0.995E-01
DAV:  49    -0.813104806719E+03    0.38310E-04   -0.45098E-04  3808   0.458E-02
   1 F= -.81310481E+03 E0= -.81310481E+03  d E =-.146242E-29
```

VASP's list of core levels for the supercell without the hole has it at -518.4698 eV. So the hole adds (-813.105) − (-685.566) + (-518.470) + 0.464 = -645.544 eV to the level's depth.

A hole in O2's 1s shell, on a 2×2×2 mesh. The settings with the hole are below, and then the last cycles without it and with it.

```
ENCUT = 450
LREAL = Auto
NBANDS = 233
ISMEAR = 0
SIGMA = 0.03
METAGGA = R2SCAN
ICORELEVEL = 2
CLNT = 1
CLN = 1
CLL = 0
CLZ = 1
NELECT = 448.0

       N       E                     dE             d eps       ncg     rms          rms(c)
DAV:   9    -0.685568349503E+03   -0.36860E-04   -0.20331E-03  4624   0.157E-01    0.794E-02
DAV:  10    -0.685568332312E+03    0.17191E-04   -0.31577E-04  3392   0.536E-02
   1 F= -.68556833E+03 E0= -.68556833E+03  d E =-.708671E-24
the core state eigenenergies are
   1-  1s   -518.4266

       N       E                     dE             d eps       ncg     rms          rms(c)
DAV:  22    -0.813206446861E+03   -0.83145E-04   -0.23160E-05  2080   0.173E-02    0.884E-01
DAV:  23    -0.813206437296E+03    0.95645E-05   -0.13139E-05  2080   0.125E-02
   1 F= -.81320644E+03 E0= -.81320644E+03  d E =-.507853E-24
```

VASP's list of core levels for the supercell without the hole has it at -518.4266 eV. So the hole adds (-813.206) − (-685.568) + (-518.427) + 0.464 = -645.601 eV to the level's depth.

A hole in O3's 1s shell, on a 2×2×2 mesh. The settings with the hole are below, and then the last cycles without it and with it.

```
ENCUT = 450
LREAL = Auto
NBANDS = 233
ISMEAR = 0
SIGMA = 0.03
METAGGA = R2SCAN
ICORELEVEL = 2
CLNT = 1
CLN = 1
CLL = 0
CLZ = 1
NELECT = 448.0

       N       E                     dE             d eps       ncg     rms          rms(c)
DAV:   9    -0.685570278769E+03   -0.72498E-04   -0.27160E-03  4808   0.168E-01    0.881E-02
DAV:  10    -0.685570233026E+03    0.45742E-04   -0.30110E-04  3256   0.596E-02
   1 F= -.68557023E+03 E0= -.68557023E+03  d E =-.165927E-25
the core state eigenenergies are
   1-  1s   -518.2762

       N       E                     dE             d eps       ncg     rms          rms(c)
DAV:  30    -0.813245043995E+03    0.69712E-04   -0.24458E-04  3184   0.714E-02    0.210E-02
DAV:  31    -0.813245062070E+03   -0.18075E-04   -0.17693E-04  2784   0.429E-02
   1 F= -.81324506E+03 E0= -.81324506E+03  d E =-.102387E-26
```

VASP's list of core levels for the supercell without the hole has it at -518.2762 eV. So the hole adds (-813.245) − (-685.570) + (-518.276) + 0.464 = -645.487 eV to the level's depth.

A hole in O4's 1s shell, on a 2×2×2 mesh. The settings with the hole are below, and then the last cycles without it and with it.

```
ENCUT = 450
LREAL = Auto
NBANDS = 233
ISMEAR = 0
SIGMA = 0.03
METAGGA = R2SCAN
ICORELEVEL = 2
CLNT = 1
CLN = 1
CLL = 0
CLZ = 1
NELECT = 448.0

       N       E                     dE             d eps       ncg     rms          rms(c)
DAV:   9    -0.685554389759E+03   -0.55309E-04   -0.21473E-03  4648   0.150E-01    0.793E-02
DAV:  10    -0.685554366931E+03    0.22827E-04   -0.28392E-04  3104   0.565E-02
   1 F= -.68555437E+03 E0= -.68555437E+03  d E =-.269277E-24
the core state eigenenergies are
   1-  1s   -518.8549

       N       E                     dE             d eps       ncg     rms          rms(c)
DAV:  19    -0.812541255787E+03    0.42083E-04   -0.83109E-04  4224   0.718E-02    0.249E-02
DAV:  20    -0.812541253350E+03    0.24370E-05   -0.77406E-05  2104   0.345E-02
   1 F= -.81254125E+03 E0= -.81254125E+03  d E =-.447344E-26
```

VASP's list of core levels for the supercell without the hole has it at -518.8549 eV. So the hole adds (-812.541) − (-685.554) + (-518.855) + 0.464 = -645.378 eV to the level's depth.

A hole in O6's 1s shell, on a 2×2×2 mesh. The settings with the hole are below, and then the last cycles without it and with it.

```
ENCUT = 450
LREAL = Auto
NBANDS = 233
ISMEAR = 0
SIGMA = 0.03
METAGGA = R2SCAN
ICORELEVEL = 2
CLNT = 1
CLN = 1
CLL = 0
CLZ = 1
NELECT = 448.0

       N       E                     dE             d eps       ncg     rms          rms(c)
DAV:   9    -0.685552837035E+03   -0.59855E-04   -0.23540E-03  4768   0.153E-01    0.847E-02
DAV:  10    -0.685552805813E+03    0.31222E-04   -0.26796E-04  3008   0.569E-02
   1 F= -.68555281E+03 E0= -.68555281E+03  d E =-.126614E-23
the core state eigenenergies are
   1-  1s   -518.8785

       N       E                     dE             d eps       ncg     rms          rms(c)
DAV:  16    -0.812460625892E+03    0.66156E-04   -0.13020E-03  5048   0.107E-01    0.590E-02
DAV:  17    -0.812460600670E+03    0.25223E-04   -0.22330E-04  3120   0.522E-02
   1 F= -.81246060E+03 E0= -.81246060E+03  d E =-.824242E-14
```

VASP's list of core levels for the supercell without the hole has it at -518.8785 eV. So the hole adds (-812.461) − (-685.553) + (-518.879) + 0.464 = -645.322 eV to the level's depth.

A hole in O7's 1s shell, on a 2×2×2 mesh. The settings with the hole are below, and then the last cycles without it and with it.

```
ENCUT = 450
LREAL = Auto
NBANDS = 233
ISMEAR = 0
SIGMA = 0.03
METAGGA = R2SCAN
ICORELEVEL = 2
CLNT = 1
CLN = 1
CLL = 0
CLZ = 1
NELECT = 448.0

       N       E                     dE             d eps       ncg     rms          rms(c)
DAV:   9    -0.685567337188E+03   -0.52331E-04   -0.23169E-03  4752   0.154E-01    0.820E-02
DAV:  10    -0.685567313948E+03    0.23240E-04   -0.29865E-04  3160   0.567E-02
   1 F= -.68556731E+03 E0= -.68556731E+03  d E =-.896058E-27
the core state eigenenergies are
   1-  1s   -518.3766

       N       E                     dE             d eps       ncg     rms          rms(c)
DAV:  30    -0.813106300772E+03    0.10121E-03   -0.40210E-04  3080   0.108E-01    0.392E-02
DAV:  31    -0.813106301769E+03   -0.99628E-06   -0.13322E-04  2392   0.369E-02
   1 F= -.81310630E+03 E0= -.81310630E+03  d E =-.120331E-27
```

VASP's list of core levels for the supercell without the hole has it at -518.3766 eV. So the hole adds (-813.106) − (-685.567) + (-518.377) + 0.464 = -645.452 eV to the level's depth.

A hole in O8's 1s shell, on a 2×2×2 mesh. The settings with the hole are below, and then the last cycles without it and with it.

```
ENCUT = 450
LREAL = Auto
NBANDS = 233
ISMEAR = 0
SIGMA = 0.03
METAGGA = R2SCAN
ICORELEVEL = 2
CLNT = 1
CLN = 1
CLL = 0
CLZ = 1
NELECT = 448.0

       N       E                     dE             d eps       ncg     rms          rms(c)
DAV:   9    -0.685564807531E+03   -0.50373E-04   -0.19680E-03  4640   0.146E-01    0.746E-02
DAV:  10    -0.685564801016E+03    0.65148E-05   -0.25273E-04  3032   0.525E-02
   1 F= -.68556480E+03 E0= -.68556480E+03  d E =-.657098E-24
the core state eigenenergies are
   1-  1s   -518.5331

       N       E                     dE             d eps       ncg     rms          rms(c)
DAV:  47    -0.813020379663E+03    0.29298E-03   -0.69673E-04  3704   0.140E-01    0.894E-02
DAV:  48    -0.813020398763E+03   -0.19100E-04   -0.37908E-04  3502   0.432E-02
   1 F= -.81302040E+03 E0= -.81302040E+03  d E =-.284829E-37
```

VASP's list of core levels for the supercell without the hole has it at -518.5331 eV. So the hole adds (-813.020) − (-685.565) + (-518.533) + 0.464 = -645.525 eV to the level's depth.

A hole in O9's 1s shell, on a 2×2×2 mesh. The settings with the hole are below, and then the last cycles without it and with it.

```
ENCUT = 450
LREAL = Auto
NBANDS = 233
ISMEAR = 0
SIGMA = 0.03
METAGGA = R2SCAN
ICORELEVEL = 2
CLNT = 1
CLN = 1
CLL = 0
CLZ = 1
NELECT = 448.0

       N       E                     dE             d eps       ncg     rms          rms(c)
DAV:   9    -0.685566080677E+03   -0.67413E-04   -0.27305E-03  4776   0.161E-01    0.886E-02
DAV:  10    -0.685566044813E+03    0.35865E-04   -0.29841E-04  3232   0.608E-02
   1 F= -.68556604E+03 E0= -.68556604E+03  d E =-.629565E-26
the core state eigenenergies are
   1-  1s   -518.3753

       N       E                     dE             d eps       ncg     rms          rms(c)
DAV:  23    -0.813068191337E+03    0.27479E-03   -0.57991E-04  4088   0.108E-01    0.828E-02
DAV:  24    -0.813068181043E+03    0.10294E-04   -0.39995E-04  3792   0.620E-02
   1 F= -.81306818E+03 E0= -.81306818E+03  d E =-.550481E-28
```

VASP's list of core levels for the supercell without the hole has it at -518.3753 eV. So the hole adds (-813.068) − (-685.566) + (-518.375) + 0.464 = -645.413 eV to the level's depth.

A hole in K1's 2p shell, on a 2×2×2 mesh. The settings with the hole are below, and then the last cycles without it and with it.

```
ENCUT = 450
LREAL = Auto
NBANDS = 234
ISMEAR = 0
SIGMA = 0.03
NELECT = 450.0
METAGGA = R2SCAN
ICORELEVEL = 2
CLNT = 2
CLN = 2
CLL = 1
CLZ = 1

       N       E                     dE             d eps       ncg     rms          rms(c)
DAV:  10    -0.688105988431E+03    0.64491E-04   -0.29323E-04  2472   0.724E-02    0.584E-02
DAV:  11    -0.688105960187E+03    0.28244E-04   -0.26900E-04  2336   0.503E-02
   1 F= -.68810596E+03 E0= -.68810596E+03  d E =-.357923E-27
the core state eigenenergies are
  37-  1s  -3553.2548  2s   -357.7716  2p   -284.7242

       N       E                     dE             d eps       ncg     rms          rms(c)
DAV:  16    -0.826544298392E+03    0.92140E-04   -0.50006E-04  2976   0.847E-02    0.443E-02
DAV:  17    -0.826544283994E+03    0.14398E-04   -0.23404E-04  2296   0.401E-02
   1 F= -.82654428E+03 E0= -.82654428E+03  d E =-.521819E-12
```

VASP's list of core levels for the supercell without the hole has it at -284.7242 eV. So the hole adds (-826.544) − (-688.106) + (-284.724) + 0.464 = -422.699 eV to the level's depth.

A hole in K2's 2p shell, on a 2×2×2 mesh. The settings with the hole are below, and then the last cycles without it and with it.

```
ENCUT = 450
LREAL = Auto
NBANDS = 234
ISMEAR = 0
SIGMA = 0.03
NELECT = 450.0
METAGGA = R2SCAN
ICORELEVEL = 2
CLNT = 2
CLN = 2
CLL = 1
CLZ = 1

       N       E                     dE             d eps       ncg     rms          rms(c)
DAV:  10    -0.688140813803E+03    0.88903E-04   -0.52547E-04  3240   0.869E-02    0.593E-02
DAV:  11    -0.688140776312E+03    0.37491E-04   -0.44828E-04  2936   0.606E-02
   1 F= -.68814078E+03 E0= -.68814078E+03  d E =-.907672E-27
the core state eigenenergies are
  37-  1s  -3552.9803  2s   -357.5157  2p   -284.4665

       N       E                     dE             d eps       ncg     rms          rms(c)
DAV:  16    -0.826946539861E+03    0.11178E-03   -0.45471E-04  3176   0.624E-02    0.650E-02
DAV:  17    -0.826946496271E+03    0.43590E-04   -0.73025E-05  1584   0.399E-02
   1 F= -.82694650E+03 E0= -.82694650E+03  d E =-.674674E-36
```

VASP's list of core levels for the supercell without the hole has it at -284.4665 eV. So the hole adds (-826.946) − (-688.141) + (-284.466) + 0.464 = -422.808 eV to the level's depth.

A hole in V3's 2p shell, on a 2×2×2 mesh. The settings with the hole are below, and then the last cycles without it and with it.

```
ENCUT = 450
LREAL = Auto
NBANDS = 234
ISMEAR = 0
SIGMA = 0.03
NELECT = 450.0
METAGGA = R2SCAN
ICORELEVEL = 2
CLNT = 3
CLN = 2
CLL = 1
CLZ = 1

       N       E                     dE             d eps       ncg     rms          rms(c)
DAV:  10    -0.687836745592E+03    0.61055E-04   -0.36258E-04  3872   0.766E-02    0.514E-02
DAV:  11    -0.687836736391E+03    0.92011E-05   -0.10293E-04  2168   0.583E-02
   1 F= -.68783674E+03 E0= -.68783674E+03  d E =-.526858E-50
the core state eigenenergies are
  41-  1s  -5406.5930  2s   -612.8291  2p   -513.9815

       N       E                     dE             d eps       ncg     rms          rms(c)
DAV:  23    -0.973894398188E+03    0.11141E-03   -0.36531E-04  3414   0.727E-02    0.201E-01
DAV:  24    -0.973894421220E+03   -0.23032E-04   -0.10154E-04  2176   0.559E-02
   1 F= -.97389442E+03 E0= -.97389441E+03  d E =-.276247E-04
```

VASP's list of core levels for the supercell without the hole has it at -513.9815 eV. So the hole adds (-973.894) − (-687.837) + (-513.981) + 0.464 = -799.575 eV to the level's depth.

A hole in Rb1's 3d shell, on a 2×2×2 mesh. The settings with the hole are below, and then the last cycles without it and with it.

```
ENCUT = 450
LREAL = Auto
NBANDS = 234
ISMEAR = 0
SIGMA = 0.03
NELECT = 450.0
METAGGA = R2SCAN
ICORELEVEL = 2
CLNT = 4
CLN = 3
CLL = 2
CLZ = 1

       N       E                     dE             d eps       ncg     rms          rms(c)
DAV:  11    -0.687882945240E+03    0.68387E-04   -0.49764E-04  3704   0.765E-02    0.103E-01
DAV:  12    -0.687882940235E+03    0.50053E-05   -0.51571E-04  3832   0.603E-02
   1 F= -.68788294E+03 E0= -.68788294E+03  d E =-.135905E-23
the core state eigenenergies are
  53-  1s -15107.5586  2s  -2029.6331  2p  -1803.3214  3s   -303.5122  3p   -229.6473
       3d   -107.0682

       N       E                     dE             d eps       ncg     rms          rms(c)
DAV:  16    -0.791263174887E+03    0.11757E-03   -0.56533E-04  4224   0.765E-02    0.228E-01
DAV:  17    -0.791263149971E+03    0.24916E-04   -0.22659E-04  2968   0.436E-02
   1 F= -.79126315E+03 E0= -.79126315E+03  d E =-.118434E-29
```

VASP's list of core levels for the supercell without the hole has it at -107.0682 eV. So the hole adds (-791.263) − (-687.883) + (-107.068) + 0.464 = -209.984 eV to the level's depth.

A hole in Ag1's 3d shell, on a 2×2×2 mesh. The settings with the hole are below, and then the last cycles without it and with it.

```
ENCUT = 450
LREAL = Auto
NBANDS = 237
ISMEAR = 0
SIGMA = 0.03
NELECT = 456.0
METAGGA = R2SCAN
ICORELEVEL = 2
CLNT = 5
CLN = 3
CLL = 2
CLZ = 1

       N       E                     dE             d eps       ncg     rms          rms(c)
DAV:  11    -0.683456805301E+03    0.38292E-04   -0.68869E-04  4344   0.702E-02    0.350E-02
DAV:  12    -0.683456810535E+03   -0.52333E-05   -0.83035E-05  2208   0.374E-02
   1 F= -.68345681E+03 E0= -.68345681E+03  d E =-.406458E-13
the core state eigenenergies are
  57-  1s -25429.3385  2s  -3762.7473  2p  -3380.4132  3s   -695.5649  3p   -568.7324
       3d   -368.6618

       N       E                     dE             d eps       ncg     rms          rms(c)
DAV:  14    -0.110885802468E+04    0.10438E-03   -0.71404E-04  4728   0.968E-02    0.703E-02
DAV:  15    -0.110885803796E+04   -0.13275E-04   -0.49380E-04  4072   0.617E-02
   1 F= -.11088580E+04 E0= -.11088580E+04  d E =-.218893E-12
```

VASP's list of core levels for the supercell without the hole has it at -368.6618 eV. So the hole adds (-1108.858) − (-683.457) + (-368.662) + 0.464 = -793.599 eV to the level's depth.

| Site | Depth (eV) | Hole taken from | What it adds (eV) | Sum (eV) |
| --- | --- | --- | --- | --- |
| O1 | 518.114 | O1 | -645.544 | -127.431 |
| O2 | 518.072 | O2 | -645.601 | -127.528 |
| O3 | 517.932 | O3 | -645.487 | -127.555 |
| O4 | 518.519 | O4 | -645.378 | -126.859 |
| O5 | 518.508 | O6 | -645.322 | -126.814 |
| O6 | 518.541 | O6 | -645.322 | -126.781 |
| O7 | 518.028 | O7 | -645.452 | -127.424 |
| O8 | 518.174 | O8 | -645.525 | -127.351 |
| O9 | 518.024 | O9 | -645.413 | -127.389 |
| K1 | 284.691 | K1 | -422.699 | -138.007 |
| K2 | 284.429 | K2 | -422.808 | -138.379 |
| V1 | 513.911 | V3 | -799.575 | -285.665 |
| V2 | 513.865 | V3 | -799.575 | -285.710 |
| V3 | 513.866 | V3 | -799.575 | -285.709 |
| Rb1 | 107.010 | Rb1 | -209.984 | -102.975 |
| Ag1 | 368.486 | Ag1 | -793.599 | -425.113 |

### KV2AgO6, a competing phase

Within 0.02 Å its space group is C2/c, and its cell of 20 atoms has these vectors in Å, which fix x, y and z: a₁ = (-1.2934, 0.0000, 5.5967); a₂ = (5.3108, -4.9305, -0.0280); a₃ = (5.3108, 4.9305, -0.0280). Each atom's number in VASP's tables for this cell (a supercell has its own), its site and its fractional coordinates are:

(This output is printed above, under “NMR shieldings of KRbV3AgO9, polymorph F1”.)

(This table is printed above, under “NMR shieldings of KRbV3AgO9, polymorph F1”.)

The ground state in r²SCAN, on a 4×3×3 mesh, where the highest filled level is at 2.5891 and the lowest empty one at 4.7583 eV. Its core levels, by atom, are:

```
       N       E                     dE             d eps       ncg     rms          rms(c)
DAV:  10    -0.236374754794E+03    0.69438E-06   -0.22419E-05  2936   0.540E-02
   1 F= -.23637475E+03 E0= -.23637475E+03  d E =-.124727E-72

the core state eigenenergies are
   1-  1s   -515.9474
   2-  1s   -515.9474
   3-  1s   -515.9474
   4-  1s   -515.9474
   5-  1s   -515.6006
   6-  1s   -515.6006
   7-  1s   -515.6006
   8-  1s   -515.6006
   9-  1s   -515.5201
  10-  1s   -515.5201
  11-  1s   -515.5201
  12-  1s   -515.5201
  13-  1s  -3550.5957  2s   -355.1080  2p   -282.0610
  14-  1s  -3550.5957  2s   -355.1080  2p   -282.0610
  15-  1s  -5403.9420  2s   -610.1426  2p   -511.2991
  16-  1s  -5403.9420  2s   -610.1426  2p   -511.2991
  17-  1s  -5403.9420  2s   -610.1426  2p   -511.2991
  18-  1s  -5403.9420  2s   -610.1426  2p   -511.2991
  19-  1s -25426.6138  2s  -3759.9922  2p  -3377.6626  3s   -692.7574  3p   -565.9250
       3d   -365.8584
  20-  1s -25426.6138  2s  -3759.9922  2p  -3377.6626  3s   -692.7574  3p   -565.9250
       3d   -365.8584
```

The ground state in LAK, on a 4×3×3 mesh, where the highest filled level is at 2.7119 and the lowest empty one at 4.9781 eV. Its core levels, by atom, are:

```
       N       E                     dE             d eps       ncg     rms          rms(c)
DAV:  12    -0.570774227705E+02   -0.26819E-05   -0.59215E-06  2688   0.292E-02
   1 F= -.57077423E+02 E0= -.57077423E+02  d E =-.279235E-14

the core state eigenenergies are
   1-  1s   -516.5310
   2-  1s   -516.5310
   3-  1s   -516.5310
   4-  1s   -516.5310
   5-  1s   -516.1404
   6-  1s   -516.1404
   7-  1s   -516.1404
   8-  1s   -516.1404
   9-  1s   -516.1012
  10-  1s   -516.1012
  11-  1s   -516.1012
  12-  1s   -516.1012
  13-  1s  -3556.5970  2s   -358.0622  2p   -285.0580
  14-  1s  -3556.5970  2s   -358.0622  2p   -285.0580
  15-  1s  -5412.7097  2s   -614.2015  2p   -515.7918
  16-  1s  -5412.7097  2s   -614.2015  2p   -515.7918
  17-  1s  -5412.7097  2s   -614.2015  2p   -515.7918
  18-  1s  -5412.7097  2s   -614.2015  2p   -515.7918
  19-  1s -25447.7781  2s  -3771.5354  2p  -3390.2592  3s   -697.2966  3p   -570.4782
       3d   -370.6678
  20-  1s -25447.7781  2s  -3771.5354  2p  -3390.2592  3s   -697.2966  3p   -570.4782
       3d   -370.6678
```

A level's depth is the highest filled level less its own energy:

| Site | Shell | Depth in r²SCAN (eV) | Depth in LAK (eV) |
| --- | --- | --- | --- |
| O1 | 1s | 518.537 | 519.243 |
| O2 | 1s | 518.190 | 518.852 |
| O3 | 1s | 518.109 | 518.813 |
| K1 | 2p | 284.650 | 287.770 |
| V1 | 2p | 513.888 | 518.504 |
| Ag1 | 3d | 368.447 | 373.380 |

Its holes are made in a supercell of 40 atoms, in which a hole's images lie at least 8.5 Å away. The electron leaves the cell, whose charge a uniform background cancels.

The charge's images are screened by the electrons' permittivity, which r²SCAN gives, for independent particles and at zero frequency, as:

```
  frequency dependent      REAL DIELECTRIC FUNCTION (independent particle, no local field effects) density-density
     E(ev)        X           Y           Z          XY          YZ          ZX
  --------------------------------------------------------------------------------------------------------------
    0.000000    5.651324    5.334463    4.377170    0.000000    0.000000    0.623314
```

With it, Ewald's sum for a point charge in this supercell gives 0.484 eV, which the images have taken off the hole's energy and is added back.

A hole in O1's 1s shell, on a 3×3×2 mesh. The settings with the hole are below, and then the last cycles without it and with it.

```
ENCUT = 450
LREAL = Auto
NBANDS = 160
ISMEAR = 0
SIGMA = 0.03
METAGGA = R2SCAN
ICORELEVEL = 2
CLNT = 1
CLN = 1
CLL = 0
CLZ = 1
NELECT = 304.0

       N       E                     dE             d eps       ncg     rms          rms(c)
DAV:   8    -0.452296405662E+03    0.10232E-03   -0.17816E-03  4312   0.147E-01    0.456E-02
DAV:   9    -0.452296438479E+03   -0.32816E-04   -0.21909E-04  2920   0.753E-02
   1 F= -.45229644E+03 E0= -.45229644E+03  d E =-.332384E-16
the core state eigenenergies are
   1-  1s   -518.2086

       N       E                     dE             d eps       ncg     rms          rms(c)
DAV:  17    -0.580028491406E+03    0.17398E-04   -0.42459E-04  3760   0.769E-02    0.577E-02
DAV:  18    -0.580028452184E+03    0.39222E-04   -0.98425E-05  2080   0.504E-02
   1 F= -.58002845E+03 E0= -.58002845E+03  d E =-.168915E-14
```

VASP's list of core levels for the supercell without the hole has it at -518.2086 eV. So the hole adds (-580.028) − (-452.296) + (-518.209) + 0.484 = -645.457 eV to the level's depth.

A hole in O2's 1s shell, on a 3×3×2 mesh. The settings with the hole are below, and then the last cycles without it and with it.

```
ENCUT = 450
LREAL = Auto
NBANDS = 160
ISMEAR = 0
SIGMA = 0.03
METAGGA = R2SCAN
ICORELEVEL = 2
CLNT = 1
CLN = 1
CLL = 0
CLZ = 1
NELECT = 304.0

       N       E                     dE             d eps       ncg     rms          rms(c)
DAV:   9    -0.452306747691E+03    0.80007E-05   -0.59555E-04  3912   0.111E-01    0.787E-02
DAV:  10    -0.452306726769E+03    0.20922E-04   -0.15153E-04  2600   0.455E-02
   1 F= -.45230673E+03 E0= -.45230673E+03  d E =-.126604E-22
the core state eigenenergies are
   1-  1s   -517.8780

       N       E                     dE             d eps       ncg     rms          rms(c)
DAV:  34    -0.580500252323E+03   -0.99216E-04   -0.49935E-03  3408   0.226E-01    0.657E-01
DAV:  35    -0.580500256326E+03   -0.40031E-05   -0.35121E-04  3592   0.577E-02
   1 F= -.58050026E+03 E0= -.58050026E+03  d E =-.804550E-18
```

VASP's list of core levels for the supercell without the hole has it at -517.8780 eV. So the hole adds (-580.500) − (-452.307) + (-517.878) + 0.484 = -645.588 eV to the level's depth.

A hole in O3's 1s shell, on a 3×3×2 mesh. The settings with the hole are below, and then the last cycles without it and with it.

```
ENCUT = 450
LREAL = Auto
NBANDS = 160
ISMEAR = 0
SIGMA = 0.03
METAGGA = R2SCAN
ICORELEVEL = 2
CLNT = 1
CLN = 1
CLL = 0
CLZ = 1
NELECT = 304.0

       N       E                     dE             d eps       ncg     rms          rms(c)
DAV:   8    -0.452309305385E+03    0.82149E-04   -0.25236E-03  4368   0.161E-01    0.506E-02
DAV:   9    -0.452309323485E+03   -0.18100E-04   -0.16510E-04  2712   0.692E-02
   1 F= -.45230932E+03 E0= -.45230932E+03  d E =-.344628E-19
the core state eigenenergies are
   1-  1s   -517.7944

       N       E                     dE             d eps       ncg     rms          rms(c)
DAV:  27    -0.580649825789E+03    0.57150E-04   -0.24162E-04  3312   0.779E-02    0.408E-02
DAV:  28    -0.580649854582E+03   -0.28793E-04   -0.90274E-05  2528   0.473E-02
   1 F= -.58064985E+03 E0= -.58064985E+03  d E =-.123097E-27
```

VASP's list of core levels for the supercell without the hole has it at -517.7944 eV. So the hole adds (-580.650) − (-452.309) + (-517.794) + 0.484 = -645.651 eV to the level's depth.

A hole in K1's 2p shell, on a 3×3×2 mesh. The settings with the hole are below, and then the last cycles without it and with it.

```
ENCUT = 450
LREAL = Auto
NBANDS = 161
ISMEAR = 0
SIGMA = 0.03
NELECT = 306.0
METAGGA = R2SCAN
ICORELEVEL = 2
CLNT = 2
CLN = 2
CLL = 1
CLZ = 1

       N       E                     dE             d eps       ncg     rms          rms(c)
DAV:  10    -0.454854642968E+03    0.12702E-03   -0.73148E-04  4528   0.102E-01    0.524E-02
DAV:  11    -0.454854617987E+03    0.24982E-04   -0.22734E-04  3048   0.573E-02
   1 F= -.45485462E+03 E0= -.45485462E+03  d E =-.561160E-18
the core state eigenenergies are
  25-  1s  -3552.4504  2s   -356.9686  2p   -283.9211

       N       E                     dE             d eps       ncg     rms          rms(c)
DAV:  14    -0.594238593640E+03    0.25391E-04   -0.10426E-03  4774   0.139E-01    0.848E-02
DAV:  15    -0.594238562376E+03    0.31264E-04   -0.35534E-04  3064   0.842E-02
   1 F= -.59423856E+03 E0= -.59423856E+03  d E =-.585760E-28
```

VASP's list of core levels for the supercell without the hole has it at -283.9211 eV. So the hole adds (-594.239) − (-454.855) + (-283.921) + 0.484 = -422.821 eV to the level's depth.

A hole in V1's 2p shell, on a 3×3×2 mesh. The settings with the hole are below, and then the last cycles without it and with it.

```
ENCUT = 450
LREAL = Auto
NBANDS = 161
ISMEAR = 0
SIGMA = 0.03
NELECT = 306.0
METAGGA = R2SCAN
ICORELEVEL = 2
CLNT = 3
CLN = 2
CLL = 1
CLZ = 1

       N       E                     dE             d eps       ncg     rms          rms(c)
DAV:   9    -0.454571095357E+03    0.45618E-03   -0.35016E-03  5704   0.314E-01    0.466E-02
DAV:  10    -0.454571081534E+03    0.13823E-04   -0.21032E-04  3160   0.816E-02
   1 F= -.45457108E+03 E0= -.45457108E+03  d E =-.938466E-21
the core state eigenenergies are
  29-  1s  -5405.9383  2s   -612.1606  2p   -513.3141

       N       E                     dE             d eps       ncg     rms          rms(c)
DAV:  16    -0.741613709964E+03    0.91535E-04   -0.70093E-04  4072   0.101E-01    0.738E-02
DAV:  17    -0.741613727868E+03   -0.17904E-04   -0.27997E-04  3344   0.826E-02
   1 F= -.74161373E+03 E0= -.74161373E+03  d E =-.658681E-17
```

VASP's list of core levels for the supercell without the hole has it at -513.3141 eV. So the hole adds (-741.614) − (-454.571) + (-513.314) + 0.484 = -799.873 eV to the level's depth.

A hole in Ag1's 3d shell, on a 3×3×2 mesh. The settings with the hole are below, and then the last cycles without it and with it.

```
ENCUT = 450
LREAL = Auto
NBANDS = 164
ISMEAR = 0
SIGMA = 0.03
NELECT = 312.0
METAGGA = R2SCAN
ICORELEVEL = 2
CLNT = 4
CLN = 3
CLL = 2
CLZ = 1

       N       E                     dE             d eps       ncg     rms          rms(c)
DAV:  10    -0.450201416099E+03   -0.33712E-04   -0.41672E-04  3840   0.830E-02    0.478E-02
DAV:  11    -0.450201410255E+03    0.58440E-05   -0.11179E-04  2304   0.498E-02
   1 F= -.45020141E+03 E0= -.45020141E+03  d E =-.515528E-36
the core state eigenenergies are
  37-  1s -25428.6491  2s  -3762.0600  2p  -3379.7255  3s   -694.8813  3p   -568.0489
       3d   -367.9779

       N       E                     dE             d eps       ncg     rms          rms(c)
DAV:  14    -0.876414811875E+03   -0.17944E-04   -0.44841E-04  3736   0.649E-02    0.587E-02
DAV:  15    -0.876414793010E+03    0.18865E-04   -0.84288E-05  2168   0.524E-02
   1 F= -.87641479E+03 E0= -.87641479E+03  d E =-.248798E-35
```

VASP's list of core levels for the supercell without the hole has it at -367.9779 eV. So the hole adds (-876.415) − (-450.201) + (-367.978) + 0.484 = -793.707 eV to the level's depth.

| Site | Depth (eV) | Hole taken from | What it adds (eV) | Sum (eV) |
| --- | --- | --- | --- | --- |
| O1 | 518.537 | O1 | -645.457 | -126.920 |
| O2 | 518.190 | O2 | -645.588 | -127.398 |
| O3 | 518.109 | O3 | -645.651 | -127.542 |
| K1 | 284.650 | K1 | -422.821 | -138.171 |
| V1 | 513.888 | V1 | -799.873 | -285.985 |
| Ag1 | 368.447 | Ag1 | -793.707 | -425.260 |

### RbVO3, a competing phase

Within 0.02 Å its space group is Pbcm, and its cell of 20 atoms has these vectors in Å, which fix x, y and z: a₁ = (-5.2128, 0.0000, 0.0000); a₂ = (0.0000, 0.0000, -5.6761); a₃ = (0.0000, -11.2751, 0.0000). Each atom's number in VASP's tables for this cell (a supercell has its own), its site and its fractional coordinates are:

(This output is printed above, under “NMR shieldings of KRbV3AgO9, polymorph F1”.)

(This table is printed above, under “NMR shieldings of KRbV3AgO9, polymorph F1”.)

The ground state in r²SCAN, on a 5×4×2 mesh, where the highest filled level is at 0.5146 and the lowest empty one at 4.0011 eV. Its core levels, by atom, are:

```
       N       E                     dE             d eps       ncg     rms          rms(c)
DAV:  15    -0.252206568806E+03   -0.24337E-05   -0.35817E-06  2776   0.283E-02
   1 F= -.25220657E+03 E0= -.25220657E+03  d E =-.109314E-63

the core state eigenenergies are
   1-  1s   -516.6658
   2-  1s   -516.6658
   3-  1s   -516.6658
   4-  1s   -516.6658
   5-  1s   -516.0874
   6-  1s   -516.0874
   7-  1s   -516.0874
   8-  1s   -516.0874
   9-  1s   -516.1326
  10-  1s   -516.1326
  11-  1s   -516.1326
  12-  1s   -516.1326
  13-  1s  -5404.6495  2s   -610.8684  2p   -512.0237
  14-  1s  -5404.6495  2s   -610.8684  2p   -512.0237
  15-  1s  -5404.6495  2s   -610.8684  2p   -512.0237
  16-  1s  -5404.6495  2s   -610.8684  2p   -512.0237
  17-  1s -15105.8014  2s  -2027.8752  2p  -1801.5635  3s   -301.7522  3p   -227.8873
       3d   -105.3082
  18-  1s -15105.8014  2s  -2027.8752  2p  -1801.5635  3s   -301.7522  3p   -227.8873
       3d   -105.3082
  19-  1s -15105.8014  2s  -2027.8752  2p  -1801.5635  3s   -301.7522  3p   -227.8873
       3d   -105.3082
  20-  1s -15105.8014  2s  -2027.8752  2p  -1801.5635  3s   -301.7522  3p   -227.8873
       3d   -105.3082
```

The ground state in LAK, on a 5×4×2 mesh, where the highest filled level is at 0.5672 and the lowest empty one at 4.1737 eV. Its core levels, by atom, are:

```
       N       E                     dE             d eps       ncg     rms          rms(c)
DAV:  19    -0.511387241332E+02    0.43341E-06   -0.13163E-05  3168   0.362E-02
   1 F= -.51138724E+02 E0= -.51138724E+02  d E =-.907570E-65

the core state eigenenergies are
   1-  1s   -517.2830
   2-  1s   -517.2830
   3-  1s   -517.2830
   4-  1s   -517.2830
   5-  1s   -516.7363
   6-  1s   -516.7363
   7-  1s   -516.7363
   8-  1s   -516.7363
   9-  1s   -516.7854
  10-  1s   -516.7854
  11-  1s   -516.7854
  12-  1s   -516.7854
  13-  1s  -5413.4639  2s   -614.9712  2p   -516.5606
  14-  1s  -5413.4639  2s   -614.9712  2p   -516.5606
  15-  1s  -5413.4639  2s   -614.9712  2p   -516.5606
  16-  1s  -5413.4639  2s   -614.9712  2p   -516.5606
  17-  1s -15121.6586  2s  -2036.1106  2p  -1810.6837  3s   -305.5731  3p   -231.4689
       3d   -108.3303
  18-  1s -15121.6586  2s  -2036.1106  2p  -1810.6837  3s   -305.5731  3p   -231.4689
       3d   -108.3303
  19-  1s -15121.6586  2s  -2036.1106  2p  -1810.6837  3s   -305.5731  3p   -231.4689
       3d   -108.3303
  20-  1s -15121.6586  2s  -2036.1106  2p  -1810.6837  3s   -305.5731  3p   -231.4689
       3d   -108.3303
```

A level's depth is the highest filled level less its own energy:

| Site | Shell | Depth in r²SCAN (eV) | Depth in LAK (eV) |
| --- | --- | --- | --- |
| O1 | 1s | 517.180 | 517.850 |
| O2 | 1s | 516.602 | 517.303 |
| O3 | 1s | 516.647 | 517.353 |
| V1 | 2p | 512.538 | 517.128 |
| Rb1 | 3d | 105.823 | 108.897 |

Its holes are made in a supercell of 80 atoms, in which a hole's images lie at least 11.4 Å away. The electron leaves the cell, whose charge a uniform background cancels.

The charge's images are screened by the electrons' permittivity, which r²SCAN gives, for independent particles and at zero frequency, as:

```
  frequency dependent      REAL DIELECTRIC FUNCTION (independent particle, no local field effects) density-density
     E(ev)        X           Y           Z          XY          YZ          ZX
  --------------------------------------------------------------------------------------------------------------
    0.000000    4.108690    4.151530    3.491657    0.000000    0.000000   -0.000000
```

With it, Ewald's sum for a point charge in this supercell gives 0.482 eV, which the images have taken off the hole's energy and is added back.

A hole in O1's 1s shell, on a 2×2×2 mesh. The settings with the hole are below, and then the last cycles without it and with it.

```
ENCUT = 450
LREAL = Auto
NBANDS = 300
ISMEAR = 0
SIGMA = 0.03
METAGGA = R2SCAN
ICORELEVEL = 2
CLNT = 1
CLN = 1
CLL = 0
CLZ = 1
NELECT = 576.0

       N       E                     dE             d eps       ncg     rms          rms(c)
DAV:   8    -0.934333906336E+03    0.55877E-03   -0.11203E-02  6300   0.247E-01    0.134E-01
DAV:   9    -0.934333899782E+03    0.65541E-05   -0.76552E-04  5805   0.930E-02
   1 F= -.93433390E+03 E0= -.93433390E+03  d E =-.431003E-14
the core state eigenenergies are
   1-  1s   -519.6204

       N       E                     dE             d eps       ncg     rms          rms(c)
DAV:  15    -0.106035313593E+04    0.10522E-03   -0.31523E-04  4050   0.635E-02    0.852E-02
DAV:  16    -0.106035308415E+04    0.51787E-04   -0.37287E-04  5325   0.554E-02
   1 F= -.10603531E+04 E0= -.10603531E+04  d E =-.660225E-16
```

VASP's list of core levels for the supercell without the hole has it at -519.6204 eV. So the hole adds (-1060.353) − (-934.334) + (-519.620) + 0.482 = -645.158 eV to the level's depth.

A hole in O2's 1s shell, on a 2×2×2 mesh. The settings with the hole are below, and then the last cycles without it and with it.

```
ENCUT = 450
LREAL = Auto
NBANDS = 300
ISMEAR = 0
SIGMA = 0.03
METAGGA = R2SCAN
ICORELEVEL = 2
CLNT = 1
CLN = 1
CLL = 0
CLZ = 1
NELECT = 576.0

       N       E                     dE             d eps       ncg     rms          rms(c)
DAV:   8    -0.934360228508E+03    0.21999E-03   -0.95317E-03  4785   0.233E-01    0.166E-01
DAV:   9    -0.934360181371E+03    0.47137E-04   -0.48692E-04  3555   0.700E-02
   1 F= -.93436018E+03 E0= -.93436018E+03  d E =-.248954E-14
the core state eigenenergies are
   1-  1s   -519.0649

       N       E                     dE             d eps       ncg     rms          rms(c)
DAV:  20    -0.106113267602E+04    0.10282E-03   -0.30442E-04  3435   0.484E-02    0.725E-02
DAV:  21    -0.106113263043E+04    0.45583E-04   -0.14609E-04  2790   0.356E-02
   1 F= -.10611326E+04 E0= -.10611326E+04  d E =-.860354E-29
```

VASP's list of core levels for the supercell without the hole has it at -519.0649 eV. So the hole adds (-1061.133) − (-934.360) + (-519.065) + 0.482 = -645.355 eV to the level's depth.

A hole in O3's 1s shell, on a 2×2×2 mesh. The settings with the hole are below, and then the last cycles without it and with it.

```
ENCUT = 450
LREAL = Auto
NBANDS = 300
ISMEAR = 0
SIGMA = 0.03
METAGGA = R2SCAN
ICORELEVEL = 2
CLNT = 1
CLN = 1
CLL = 0
CLZ = 1
NELECT = 576.0

       N       E                     dE             d eps       ncg     rms          rms(c)
DAV:   8    -0.934357256123E+03    0.24129E-03   -0.80269E-03  4770   0.221E-01    0.155E-01
DAV:   9    -0.934357220278E+03    0.35845E-04   -0.41953E-04  3300   0.675E-02
   1 F= -.93435722E+03 E0= -.93435722E+03  d E =-.402070E-14
the core state eigenenergies are
   1-  1s   -519.1058

       N       E                     dE             d eps       ncg     rms          rms(c)
DAV:  16    -0.106099995278E+04    0.11106E-03   -0.67316E-04  3945   0.766E-02    0.573E-02
DAV:  17    -0.106099996350E+04   -0.10716E-04   -0.23965E-04  3210   0.457E-02
   1 F= -.10610000E+04 E0= -.10610000E+04  d E =-.110785E-26
```

VASP's list of core levels for the supercell without the hole has it at -519.1058 eV. So the hole adds (-1061.000) − (-934.357) + (-519.106) + 0.482 = -645.266 eV to the level's depth.

A hole in V1's 2p shell, on a 2×2×2 mesh. The settings with the hole are below, and then the last cycles without it and with it.

```
ENCUT = 450
LREAL = Auto
NBANDS = 301
ISMEAR = 0
SIGMA = 0.03
NELECT = 578.0
METAGGA = R2SCAN
ICORELEVEL = 2
CLNT = 2
CLN = 2
CLL = 1
CLZ = 1

       N       E                     dE             d eps       ncg     rms          rms(c)
DAV:   9    -0.936626478935E+03    0.48300E-04   -0.13012E-03  5081   0.119E-01    0.758E-02
DAV:  10    -0.936626458915E+03    0.20019E-04   -0.89802E-05  2035   0.619E-02
   1 F= -.93662646E+03 E0= -.93662646E+03  d E =-.264559E-31
the core state eigenenergies are
  49-  1s  -5407.3854  2s   -613.6274  2p   -514.7794

       N       E                     dE             d eps       ncg     rms          rms(c)
DAV:  16    -0.122152008405E+04    0.18444E-03   -0.86948E-04  4424   0.119E-01    0.105E-01
DAV:  17    -0.122152009490E+04   -0.10846E-04   -0.45579E-04  3383   0.118E-01
   1 F= -.12215201E+04 E0= -.12215201E+04  d E =-.134107E-12
```

VASP's list of core levels for the supercell without the hole has it at -514.7794 eV. So the hole adds (-1221.520) − (-936.626) + (-514.779) + 0.482 = -799.191 eV to the level's depth.

A hole in Rb1's 3d shell, on a 2×2×2 mesh. The settings with the hole are below, and then the last cycles without it and with it.

```
ENCUT = 450
LREAL = Auto
NBANDS = 301
ISMEAR = 0
SIGMA = 0.03
NELECT = 578.0
METAGGA = R2SCAN
ICORELEVEL = 2
CLNT = 3
CLN = 3
CLL = 2
CLZ = 1

       N       E                     dE             d eps       ncg     rms          rms(c)
DAV:  11    -0.936660746210E+03    0.10268E-03   -0.53796E-04  3488   0.725E-02    0.579E-02
DAV:  12    -0.936660734440E+03    0.11770E-04   -0.92680E-05  2064   0.331E-02
   1 F= -.93666073E+03 E0= -.93666073E+03  d E =-.359887E-13
the core state eigenenergies are
  65-  1s -15108.5286  2s  -2030.6012  2p  -1804.2897  3s   -304.4761  3p   -230.6112
       3d   -108.0320

       N       E                     dE             d eps       ncg     rms          rms(c)
DAV:  15    -0.103898239122E+04    0.11850E-03   -0.14560E-03  4152   0.893E-02    0.357E-01
DAV:  16    -0.103898232387E+04    0.67353E-04   -0.17046E-04  2360   0.426E-02
   1 F= -.10389823E+04 E0= -.10389823E+04  d E =-.259048E-24
```

VASP's list of core levels for the supercell without the hole has it at -108.0320 eV. So the hole adds (-1038.982) − (-936.661) + (-108.032) + 0.482 = -209.872 eV to the level's depth.

| Site | Depth (eV) | Hole taken from | What it adds (eV) | Sum (eV) |
| --- | --- | --- | --- | --- |
| O1 | 517.180 | O1 | -645.158 | -127.977 |
| O2 | 516.602 | O2 | -645.355 | -128.753 |
| O3 | 516.647 | O3 | -645.266 | -128.619 |
| V1 | 512.538 | V1 | -799.191 | -286.653 |
| Rb1 | 105.823 | Rb1 | -209.872 | -104.049 |

### Shifts

The mean of O's sums in KV2AgO6, weighted by atoms, is -127.287 eV. So O1's line lies at -127.431 − (-127.287) = -0.14 eV from it. The column without the hole is the same difference of the depths alone, and the error bar is how much that changes in LAK.

| Element | Reference | Mean of its sums (eV) |
| --- | --- | --- |
| O | KV2AgO6 | -127.287 |
| K | KV2AgO6 | -138.171 |
| V | KV2AgO6 | -285.985 |
| Rb | RbVO3 | -104.049 |
| Ag | KV2AgO6 | -425.260 |

| Line | Phase | Site | Atoms | Reference | Shift (eV) | That shell's level, without the hole (eV) | Own hole |
| --- | --- | --- | --- | --- | --- | --- | --- |
| O 1s | F1-1 | O1 | 4 | KV2AgO6 | -0.14 ± 0.01 | -0.16 | yes |
| O 1s | F1-1 | O2 | 4 | KV2AgO6 | -0.24 ± 0.01 | -0.21 | yes |
| O 1s | F1-1 | O3 | 4 | KV2AgO6 | -0.27 ± 0.05 | -0.35 | yes |
| O 1s | F1-1 | O4 | 4 | KV2AgO6 | +0.43 ± 0.01 | +0.24 | yes |
| O 1s | F1-1 | O5 | 4 | KV2AgO6 | +0.47 ± 0.02 | +0.23 | no |
| O 1s | F1-1 | O6 | 4 | KV2AgO6 | +0.51 ± 0.02 | +0.26 | yes |
| O 1s | F1-1 | O7 | 4 | KV2AgO6 | -0.14 ± 0.01 | -0.25 | yes |
| O 1s | F1-1 | O8 | 4 | KV2AgO6 | -0.06 ± 0.03 | -0.10 | yes |
| O 1s | F1-1 | O9 | 4 | KV2AgO6 | -0.10 ± 0.01 | -0.25 | yes |
| O 1s | KV2AgO6 | O1 | 4 | KV2AgO6 | +0.37 ± 0.02 | +0.26 | yes |
| O 1s | KV2AgO6 | O2 | 4 | KV2AgO6 | -0.11 ± 0.03 | -0.09 | yes |
| O 1s | KV2AgO6 | O3 | 4 | KV2AgO6 | -0.26 ± 0.01 | -0.17 | yes |
| O 1s | RbVO3 | O1 | 4 | KV2AgO6 | -0.69 ± 0.02 | -1.10 | yes |
| O 1s | RbVO3 | O2 | 4 | KV2AgO6 | -1.47 ± 0.01 | -1.68 | yes |
| O 1s | RbVO3 | O3 | 4 | KV2AgO6 | -1.33 ± 0.01 | -1.63 | yes |
| K 2p | F1-1 | K1 | 2 | KV2AgO6 | +0.16 ± 0.02 | +0.04 | yes |
| K 2p | F1-1 | K2 | 2 | KV2AgO6 | -0.21 ± 0.04 | -0.22 | yes |
| V 2p | F1-1 | V1 | 4 | KV2AgO6 | +0.32 ± <0.01 | +0.02 | no |
| V 2p | F1-1 | V2 | 4 | KV2AgO6 | +0.27 ± 0.01 | -0.02 | no |
| V 2p | F1-1 | V3 | 4 | KV2AgO6 | +0.28 ± <0.01 | -0.02 | yes |
| V 2p | RbVO3 | V1 | 4 | KV2AgO6 | -0.67 ± 0.03 | -1.35 | yes |
| Rb 3d | F1-1 | Rb1 | 4 | RbVO3 | +1.07 ± 0.03 | +1.19 | yes |
| Ag 3d | F1-1 | Ag1 | 4 | KV2AgO6 | +0.15 ± 0.01 | +0.04 | yes |

The spacing of two elements' lines needs no valence top, and no correction for images while both holes stay compact, so its change from a competing phase is the surer mark. Its error bar is how much the same change, taken from the depths alone, differs in LAK.

| Lines | Phase | Competing phase | Difference of the mean sums (eV) | The same in the competing phase (eV) | Change (eV) |
| --- | --- | --- | --- | --- | --- |
| K 2p − O 1s | F1-1 | KV2AgO6 | -10.956 | -10.884 | -0.07 ± 0.04 |
| V 2p − O 1s | F1-1 | KV2AgO6 | -158.458 | -158.698 | +0.24 ± 0.02 |
| V 2p − O 1s | F1-1 | RbVO3 | -158.458 | -158.203 | -0.25 ± 0.01 |
| Rb 3d − O 1s | F1-1 | RbVO3 | 24.262 | 24.401 | -0.14 ± 0.02 |
| Ag 3d − O 1s | F1-1 | KV2AgO6 | -297.876 | -297.973 | +0.10 ± <0.01 |
| V 2p − K 2p | F1-1 | KV2AgO6 | -147.502 | -147.814 | +0.31 ± 0.02 |
| Ag 3d − K 2p | F1-1 | KV2AgO6 | -286.920 | -287.089 | +0.17 ± 0.04 |
| Rb 3d − V 2p | F1-1 | RbVO3 | 182.720 | 182.604 | +0.12 ± 0.01 |
| Ag 3d − V 2p | F1-1 | KV2AgO6 | -139.419 | -139.275 | -0.14 ± 0.01 |

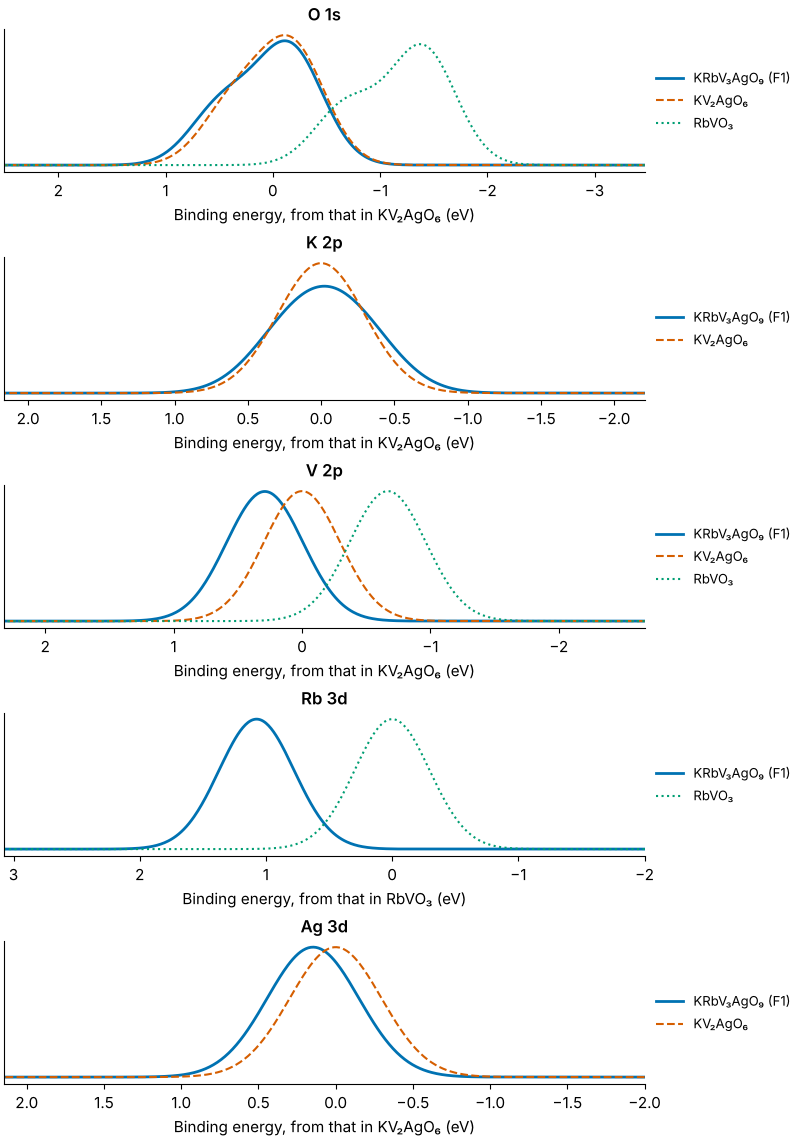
The core-level photoemission lines of KRbV3AgO9 (F1) and of its competing phases, with a core hole, in r²SCAN. Each crystal's energies are counted from its own valence top, or Fermi level if it has no gap, so unless both are metals, an offset between two crystals' lines includes the difference between those zeros. Each panel's zero is the mean line of the phase that its axis names. Lines are drawn 0.7 eV wide, without spin–orbit partners or satellites.

### Wall times

Each is the whole time from the start to the converged result. Like runs can differ several times over from one machine to another.

```
VASP, r²SCAN, core levels, KRbV3AgO9 (F1-1), 60 atoms, 500 eV, 3×3×2 k-points: 47.4 min on 16 virtual CPU cores (Intel(R) Xeon(R) Processor @ 2.80GHz)
VASP, LAK, core levels, KRbV3AgO9 (F1-1), 60 atoms, 500 eV, 3×3×2 k-points: 45.0 min on 16 virtual CPU cores (AMD EPYC)
VASP, r²SCAN, permittivity, KRbV3AgO9 (F1-1), 60 atoms, 450 eV, 3×3×3 k-points: 15.7 min on 60 virtual CPU cores (Intel(R) Xeon(R) Processor)
VASP, r²SCAN, ground state, a hole in O1's 1s and its K edge, KRbV3AgO9 (F1-1), 60 atoms, 450 eV, 2×2×2 k-points, then 752 bands on 3×3×3: 57.9 min on 16 virtual CPU cores (Intel(R) Xeon(R) Processor)
VASP, r²SCAN, ground state, a hole in O2's 1s and its K edge, KRbV3AgO9 (F1-1), 60 atoms, 450 eV, 2×2×2 k-points, then 752 bands on 3×3×3: 21.8 min on 16 virtual CPU cores (Intel(R) Xeon(R) Processor)
VASP, r²SCAN, ground state, a hole in O3's 1s and its K edge, KRbV3AgO9 (F1-1), 60 atoms, 450 eV, 2×2×2 k-points, then 752 bands on 3×3×3: 32.1 min on 16 virtual CPU cores (AMD EPYC)
VASP, r²SCAN, ground state, a hole in O4's 1s and its K edge, KRbV3AgO9 (F1-1), 60 atoms, 450 eV, 2×2×2 k-points, then 752 bands on 3×3×3: 31.0 min on 16 virtual CPU cores (AMD EPYC)
VASP, r²SCAN, ground state, a hole in O6's 1s and its K edge, KRbV3AgO9 (F1-1), 60 atoms, 450 eV, 2×2×2 k-points, then 752 bands on 3×3×3: 30.1 min on 16 virtual CPU cores (AMD EPYC)
VASP, r²SCAN, ground state, a hole in O7's 1s and its K edge, KRbV3AgO9 (F1-1), 60 atoms, 450 eV, 2×2×2 k-points, then 752 bands on 3×3×3: 33.7 min on 16 virtual CPU cores (AMD EPYC)
VASP, r²SCAN, ground state, a hole in O8's 1s and its K edge, KRbV3AgO9 (F1-1), 60 atoms, 450 eV, 2×2×2 k-points, then 752 bands on 3×3×3: 37.0 min on 16 virtual CPU cores (AMD EPYC)
VASP, r²SCAN, ground state, a hole in O9's 1s and its K edge, KRbV3AgO9 (F1-1), 60 atoms, 450 eV, 2×2×2 k-points, then 752 bands on 3×3×3: 24.1 min on 16 virtual CPU cores (Intel(R) Xeon(R) Processor)
VASP, r²SCAN, ground state and a hole in K1's 2p, KRbV3AgO9 (F1-1), 60 atoms, 450 eV, 2×2×2 k-points: 10.6 min on 16 virtual CPU cores (Intel(R) Xeon(R) Processor)
VASP, r²SCAN, ground state and a hole in K2's 2p, KRbV3AgO9 (F1-1), 60 atoms, 450 eV, 2×2×2 k-points: 12.2 min on 16 virtual CPU cores (AMD EPYC)
VASP, r²SCAN, ground state and a hole in V3's 2p, KRbV3AgO9 (F1-1), 60 atoms, 450 eV, 2×2×2 k-points: 14.2 min on 16 virtual CPU cores (AMD EPYC)
VASP, r²SCAN, ground state and a hole in Rb1's 3d, KRbV3AgO9 (F1-1), 60 atoms, 450 eV, 2×2×2 k-points: 14.4 min on 16 virtual CPU cores (AMD EPYC)
VASP, r²SCAN, ground state and a hole in Ag1's 3d, KRbV3AgO9 (F1-1), 60 atoms, 450 eV, 2×2×2 k-points: 12.5 min on 16 virtual CPU cores (AMD EPYC)
VASP, r²SCAN, core levels, KV2AgO6, 20 atoms, 500 eV, 4×3×3 k-points: 1.4 min on 16 virtual CPU cores (Intel(R) Xeon(R) Processor)
VASP, LAK, core levels, KV2AgO6, 20 atoms, 500 eV, 4×3×3 k-points: 3.0 min on 16 virtual CPU cores (Intel(R) Xeon(R) Processor)
VASP, r²SCAN, permittivity, KV2AgO6, 20 atoms, 450 eV, 5×4×4 k-points: 4.3 min on 16 virtual CPU cores (AMD EPYC)
VASP, r²SCAN, ground state, a hole in O1's 1s and its K edge, KV2AgO6, 40 atoms, 450 eV, 3×3×2 k-points, then 496 bands on 4×4×3: 5.7 min on 16 virtual CPU cores (AMD EPYC)
VASP, r²SCAN, ground state, a hole in O2's 1s and its K edge, KV2AgO6, 40 atoms, 450 eV, 3×3×2 k-points, then 496 bands on 4×4×3: 26.3 min on 16 virtual CPU cores (Intel(R) Xeon(R) Processor)
VASP, r²SCAN, ground state, a hole in O3's 1s and its K edge, KV2AgO6, 40 atoms, 450 eV, 3×3×2 k-points, then 496 bands on 4×4×3: 40.8 min on 16 virtual CPU cores (AMD EPYC)
VASP, r²SCAN, ground state and a hole in K1's 2p, KV2AgO6, 40 atoms, 450 eV, 3×3×2 k-points: 9.4 min on 16 virtual CPU cores (AMD EPYC)
VASP, r²SCAN, ground state and a hole in V1's 2p, KV2AgO6, 40 atoms, 450 eV, 3×3×2 k-points: 11.6 min on 16 virtual CPU cores (Intel(R) Xeon(R) Processor)
VASP, r²SCAN, ground state and a hole in Ag1's 3d, KV2AgO6, 40 atoms, 450 eV, 3×3×2 k-points: 13.7 min on 16 virtual CPU cores (Intel(R) Xeon(R) Processor)
VASP, r²SCAN, core levels, RbVO3, 20 atoms, 500 eV, 5×4×2 k-points: 5.5 min on 16 virtual CPU cores (Intel(R) Xeon(R) Processor)
VASP, LAK, core levels, RbVO3, 20 atoms, 500 eV, 5×4×2 k-points: 6.8 min on 16 virtual CPU cores (AMD EPYC)
VASP, r²SCAN, permittivity, RbVO3, 20 atoms, 450 eV, 4×4×2 k-points: 4.8 min on 16 virtual CPU cores (Intel(R) Xeon(R) Processor)
VASP, r²SCAN, ground state, a hole in O1's 1s and its K edge, RbVO3, 80 atoms, 450 eV, 2×2×2 k-points, then 1080 bands on 3×3×3: 33.0 min on 60 virtual CPU cores (AMD EPYC)
VASP, r²SCAN, ground state, a hole in O2's 1s and its K edge, RbVO3, 80 atoms, 450 eV, 2×2×2 k-points, then 1080 bands on 3×3×3: 27.5 min on 60 virtual CPU cores (AMD EPYC)
VASP, r²SCAN, ground state, a hole in O3's 1s and its K edge, RbVO3, 80 atoms, 450 eV, 2×2×2 k-points, then 1080 bands on 3×3×3: 19.0 min on 60 virtual CPU cores (Intel(R) Xeon(R) Processor)
VASP, r²SCAN, ground state and a hole in V1's 2p, RbVO3, 80 atoms, 450 eV, 2×2×2 k-points: 19.6 min on 16 virtual CPU cores (AMD EPYC)
VASP, r²SCAN, ground state and a hole in Rb1's 3d, RbVO3, 80 atoms, 450 eV, 2×2×2 k-points: 20.5 min on 16 virtual CPU cores (AMD EPYC)
```

## Valence photoemission of KRbV3AgO9, polymorph F1

An X-ray ejects a valence electron from close to a nucleus, where its orbital is much as in the free atom. So the spectrum is the density of filled states, with each element's s, p, d and f parts weighted by that atomic shell's cross-section: I(E) = Σ (σ/s) × D(E), with s the share that is explained below. The weights fall at different rates as the photons harden, so two photon energies tell the orbitals apart.

The states are from r²SCAN, at a cutoff of 500 eV, on the structure that r²SCAN+rVV10 relaxed, and are repeated in LAK, a meta-GGA of another design, for an error bar. Their energies are Kohn–Sham levels, which put localised bands at too small a binding energy. Spin–orbit splitting, satellites, lifetimes and the angle of emission are left out. Spectra are broadened to 0.6 eV at half height.

A cross-section is for a whole electron, while D(E) counts only the part of each state that lies inside the atoms' spheres. So each cross-section is divided by the share of the free atom's orbital that lies inside the same sphere. That is rough where the share is small, as for a cation's empty outer shells.

Nothing bound by more than 34 eV is shown.

Ordering of polymorph F1: F1-1, C2/c, 60 atoms, standing for orderings with 81% of the polymorph's weight at 300 K.

For reference, KV2AgO6 and RbVO3 are relaxed in the same way and put through the same calculation. They made up the lowest mixture of competing phases at 0 K in the learned potential of the structure search. DFT may favour another mixture, so a sample that split could hold other phases, with other spectra.

The cross-sections are calculated for free atoms in their ground configurations, in the Hartree–Fock–Slater model, without relativity. For each electron of a shell l they are σ = (4π²αω/3)[l R(l − 1)² + (l + 1) R(l + 1)²]/(2l + 1), with R the radial dipole integral to the continuum. Each orbital is given the cross-section of the element's outermost shell of that kind. Where the filled s or p shell beneath is in the valence too, states within 6 eV of that deep band's peak are given the deep shell's cross-section instead. A d or f part with no such shell in the valence is mostly the neighbours' tails, and gets no weight.

| Shell | Level in the free atom (eV) | Barns per electron at 1.5 keV | Barns per electron at 6 keV | Radius set for the sphere (Å) | Share inside it |
| --- | --- | --- | --- | --- | --- |
| O 2s | -29.2 | 934 | 18.3 | 0.85 | 0.85 |
| O 2p | -14.2 | 63.5 | 0.31 | 0.85 | 0.778 |
| K 4s | -4.2 | 92.7 | 3.65 | 1.45 | 0.0918 |
| K 3s | -40.2 | 1890 | 75.2 | 1.45 | 0.992 |
| K 4p | -2.7 | 19.1 | 0.226 | 1.45 | 0.0236 |
| K 3p | -23.6 | 799 | 9.34 | 1.45 | 0.975 |
| V 4s | -6.6 | 262 | 11.9 | 1.45 | 0.361 |
| V 4p | -3.5 | 66.4 | 1 | 1.45 | 0.122 |
| V 3d | -9.8 | 137 | 0.454 | 1.45 | 0.957 |
| Rb 5s | -4.0 | 94.8 | 5.84 | 1.45 | 0.0643 |
| Rb 4s | -35.6 | 1690 | 105 | 1.45 | 0.981 |
| Rb 5p | -2.5 | 39.7 | 1.16 | 1.45 | 0.0171 |
| Rb 4p | -20.1 | 1380 | 40.5 | 1.45 | 0.94 |
| Ag 5s | -6.4 | 271 | 18.3 | 1.45 | 0.375 |
| Ag 4d | -12.7 | 2100 | 24.3 | 1.45 | 0.969 |
| Ag 5p | -3.3 | 85 | 3.48 | 1.45 | 0.101 |

### KRbV3AgO9, polymorph F1, ordering F1-1

In r²SCAN, on a 3×3×3 mesh, the highest filled level is at 2.1346 eV. The settings and the last cycles are below, and then, as a sample of VASP's projections, those of the highest filled band at the first k-point. The atoms are 36 O, 4 K, 12 V, 4 Rb, 4 Ag, in that order.

```
ENCUT = 500
ISMEAR = 0
SIGMA = 0.03
METAGGA = R2SCAN
LORBIT = 1
RWIGS = 0.85 1.45 1.45 1.45 1.45

       N       E                     dE             d eps       ncg     rms          rms(c)
DAV:  11    -0.724715882609E+03   -0.98802E-04   -0.99156E-04  8568   0.201E-01    0.427E-02
DAV:  12    -0.724715932034E+03   -0.49425E-04   -0.54409E-04  7808   0.149E-01
   1 F= -.72471593E+03 E0= -.72471593E+03  d E =-.808159E-11

band   260 # energy    2.12847840 # occ.  2.00000000
ion      s     py     pz     px    dxy    dyz    dz2    dxz  x2-y2  fy3x2   fxyz   fyz2    fz3   fxz2   fzx2    fx3    tot
    1  0.001  0.004  0.001  0.006  0.000  0.000  0.000  0.000  0.000  0.000  0.000  0.000  0.000  0.000  0.000  0.000  0.012
    2  0.001  0.008  0.001  0.000  0.000  0.000  0.000  0.000  0.000  0.000  0.000  0.000  0.000  0.000  0.000  0.000  0.010
    3  0.000  0.002  0.000  0.000  0.000  0.000  0.000  0.000  0.000  0.000  0.000  0.000  0.000  0.000  0.000  0.000  0.002
    4  0.001  0.008  0.001  0.000  0.000  0.000  0.000  0.000  0.000  0.000  0.000  0.000  0.000  0.000  0.000  0.000  0.010
    5  0.000  0.001  0.000  0.003  0.000  0.000  0.000  0.000  0.000  0.000  0.000  0.000  0.000  0.000  0.000  0.000  0.005
    6  0.000  0.000  0.000  0.001  0.000  0.000  0.000  0.000  0.000  0.000  0.000  0.000  0.000  0.000  0.000  0.000  0.001
    7  0.000  0.001  0.000  0.003  0.000  0.000  0.000  0.000  0.000  0.000  0.000  0.000  0.000  0.000  0.000  0.000  0.005
    8  0.000  0.000  0.000  0.000  0.000  0.000  0.000  0.000  0.000  0.000  0.000  0.000  0.000  0.000  0.000  0.000  0.000
    9  0.000  0.000  0.001  0.000  0.000  0.000  0.000  0.000  0.000  0.000  0.000  0.000  0.000  0.000  0.000  0.000  0.001
   10  0.000  0.010  0.000  0.003  0.000  0.000  0.000  0.000  0.000  0.000  0.000  0.000  0.000  0.000  0.000  0.000  0.014
   11  0.000  0.000  0.001  0.000  0.000  0.000  0.000  0.000  0.000  0.000  0.000  0.000  0.000  0.000  0.000  0.000  0.001
   12  0.001  0.007  0.000  0.002  0.000  0.000  0.000  0.000  0.000  0.000  0.000  0.000  0.000  0.000  0.000  0.000  0.010
   13  0.001  0.008  0.001  0.000  0.000  0.000  0.000  0.000  0.000  0.000  0.000  0.000  0.000  0.000  0.000  0.000  0.010
   14  0.001  0.004  0.001  0.006  0.000  0.000  0.000  0.000  0.000  0.000  0.000  0.000  0.000  0.000  0.000  0.000  0.012
   15  0.001  0.008  0.001  0.000  0.000  0.000  0.000  0.000  0.000  0.000  0.000  0.000  0.000  0.000  0.000  0.000  0.010
   16  0.000  0.002  0.000  0.000  0.000  0.000  0.000  0.000  0.000  0.000  0.000  0.000  0.000  0.000  0.000  0.000  0.002
   17  0.000  0.000  0.000  0.001  0.000  0.000  0.000  0.000  0.000  0.000  0.000  0.000  0.000  0.000  0.000  0.000  0.001
   18  0.000  0.001  0.000  0.003  0.000  0.000  0.000  0.000  0.000  0.000  0.000  0.000  0.000  0.000  0.000  0.000  0.005
   19  0.000  0.000  0.000  0.000  0.000  0.000  0.000  0.000  0.000  0.000  0.000  0.000  0.000  0.000  0.000  0.000  0.000
   20  0.000  0.001  0.000  0.003  0.000  0.000  0.000  0.000  0.000  0.000  0.000  0.000  0.000  0.000  0.000  0.000  0.005
   21  0.000  0.010  0.000  0.003  0.000  0.000  0.000  0.000  0.000  0.000  0.000  0.000  0.000  0.000  0.000  0.000  0.014
   22  0.000  0.000  0.001  0.000  0.000  0.000  0.000  0.000  0.000  0.000  0.000  0.000  0.000  0.000  0.000  0.000  0.001
   23  0.001  0.007  0.000  0.002  0.000  0.000  0.000  0.000  0.000  0.000  0.000  0.000  0.000  0.000  0.000  0.000  0.010
   24  0.000  0.000  0.001  0.000  0.000  0.000  0.000  0.000  0.000  0.000  0.000  0.000  0.000  0.000  0.000  0.000  0.001
   25  0.000  0.002  0.000  0.000  0.000  0.000  0.000  0.000  0.000  0.000  0.000  0.000  0.000  0.000  0.000  0.000  0.002
   26  0.000  0.002  0.000  0.000  0.000  0.000  0.000  0.000  0.000  0.000  0.000  0.000  0.000  0.000  0.000  0.000  0.002
   27  0.001  0.004  0.001  0.006  0.000  0.000  0.000  0.000  0.000  0.000  0.000  0.000  0.000  0.000  0.000  0.000  0.012
   28  0.001  0.004  0.001  0.006  0.000  0.000  0.000  0.000  0.000  0.000  0.000  0.000  0.000  0.000  0.000  0.000  0.012
   29  0.000  0.000  0.000  0.000  0.000  0.000  0.000  0.000  0.000  0.000  0.000  0.000  0.000  0.000  0.000  0.000  0.000
   30  0.000  0.000  0.000  0.000  0.000  0.000  0.000  0.000  0.000  0.000  0.000  0.000  0.000  0.000  0.000  0.000  0.000
   31  0.000  0.000  0.000  0.001  0.000  0.000  0.000  0.000  0.000  0.000  0.000  0.000  0.000  0.000  0.000  0.000  0.001
   32  0.000  0.000  0.000  0.001  0.000  0.000  0.000  0.000  0.000  0.000  0.000  0.000  0.000  0.000  0.000  0.000  0.001
   33  0.001  0.007  0.000  0.002  0.000  0.000  0.000  0.000  0.000  0.000  0.000  0.000  0.000  0.000  0.000  0.000  0.010
   34  0.001  0.007  0.000  0.002  0.000  0.000  0.000  0.000  0.000  0.000  0.000  0.000  0.000  0.000  0.000  0.000  0.010
   35  0.000  0.010  0.000  0.003  0.000  0.000  0.000  0.000  0.000  0.000  0.000  0.000  0.000  0.000  0.000  0.000  0.014
   36  0.000  0.010  0.000  0.003  0.000  0.000  0.000  0.000  0.000  0.000  0.000  0.000  0.000  0.000  0.000  0.000  0.014
   37  0.000  0.000  0.000  0.000  0.000  0.000  0.000  0.000  0.000  0.000  0.000  0.000  0.000  0.000  0.000  0.000  0.000
   38  0.000  0.000  0.000  0.000  0.000  0.000  0.000  0.000  0.000  0.000  0.000  0.000  0.000  0.000  0.000  0.000  0.000
   39  0.000  0.000  0.000  0.000  0.000  0.000  0.000  0.000  0.000  0.000  0.000  0.000  0.000  0.000  0.000  0.000  0.000
   40  0.000  0.000  0.000  0.000  0.000  0.000  0.000  0.000  0.000  0.000  0.000  0.000  0.000  0.000  0.000  0.000  0.000
   41  0.000  0.001  0.000  0.000  0.000  0.001  0.000  0.000  0.005  0.000  0.000  0.000  0.000  0.000  0.000  0.000  0.009
   42  0.001  0.002  0.000  0.000  0.004  0.000  0.001  0.001  0.006  0.000  0.000  0.000  0.000  0.000  0.000  0.000  0.017
   43  0.001  0.001  0.000  0.000  0.001  0.001  0.002  0.001  0.000  0.000  0.000  0.000  0.000  0.000  0.000  0.000  0.006
   44  0.001  0.002  0.000  0.000  0.004  0.000  0.001  0.001  0.006  0.000  0.000  0.000  0.000  0.000  0.000  0.000  0.017
   45  0.001  0.002  0.000  0.000  0.004  0.000  0.001  0.001  0.006  0.000  0.000  0.000  0.000  0.000  0.000  0.000  0.017
   46  0.000  0.001  0.000  0.000  0.000  0.001  0.000  0.000  0.005  0.000  0.000  0.000  0.000  0.000  0.000  0.000  0.009
   47  0.001  0.002  0.000  0.000  0.004  0.000  0.001  0.001  0.006  0.000  0.000  0.000  0.000  0.000  0.000  0.000  0.017
   48  0.001  0.001  0.000  0.000  0.001  0.001  0.002  0.001  0.000  0.000  0.000  0.000  0.000  0.000  0.000  0.000  0.006
   49  0.001  0.001  0.000  0.000  0.001  0.001  0.002  0.001  0.000  0.000  0.000  0.000  0.000  0.000  0.000  0.000  0.006
   50  0.001  0.001  0.000  0.000  0.001  0.001  0.002  0.001  0.000  0.000  0.000  0.000  0.000  0.000  0.000  0.000  0.006
   51  0.000  0.001  0.000  0.000  0.000  0.001  0.000  0.000  0.005  0.000  0.000  0.000  0.000  0.000  0.000  0.000  0.009
   52  0.000  0.001  0.000  0.000  0.000  0.001  0.000  0.000  0.005  0.000  0.000  0.000  0.000  0.000  0.000  0.000  0.009
   53  0.000  0.000  0.000  0.000  0.000  0.000  0.000  0.000  0.000  0.000  0.000  0.000  0.000  0.000  0.000  0.000  0.000
   54  0.000  0.000  0.000  0.000  0.000  0.000  0.000  0.000  0.000  0.000  0.000  0.000  0.000  0.000  0.000  0.000  0.000
   55  0.000  0.000  0.000  0.000  0.000  0.000  0.000  0.000  0.000  0.000  0.000  0.000  0.000  0.000  0.000  0.000  0.000
   56  0.000  0.000  0.000  0.000  0.000  0.000  0.000  0.000  0.000  0.000  0.000  0.000  0.000  0.000  0.000  0.000  0.000
   57  0.000  0.000  0.000  0.000  0.107  0.037  0.003  0.000  0.003  0.000  0.000  0.000  0.000  0.000  0.000  0.000  0.150
   58  0.000  0.000  0.000  0.000  0.107  0.037  0.003  0.000  0.003  0.000  0.000  0.000  0.000  0.000  0.000  0.000  0.150
   59  0.000  0.000  0.000  0.000  0.107  0.037  0.003  0.000  0.003  0.000  0.000  0.000  0.000  0.000  0.000  0.000  0.150
   60  0.000  0.000  0.000  0.000  0.107  0.037  0.003  0.000  0.003  0.000  0.000  0.000  0.000  0.000  0.000  0.000  0.150
tot    0.024  0.144  0.014  0.062  0.449  0.156  0.025  0.009  0.056  0.000  0.003  0.001  0.001  0.001  0.001  0.001  0.948
```

In LAK, on a 3×3×3 mesh, the highest filled level is at 2.2329 eV. The settings and the last cycles are below, and then, as a sample of VASP's projections, those of the highest filled band at the first k-point. The atoms are 36 O, 4 K, 12 V, 4 Rb, 4 Ag, in that order.

```
ENCUT = 500
ISMEAR = 0
SIGMA = 0.03
METAGGA = LAK
LORBIT = 1
RWIGS = 0.85 1.45 1.45 1.45 1.45

       N       E                     dE             d eps       ncg     rms          rms(c)
DAV:  21    -0.165123791062E+03    0.13585E-03   -0.78314E-04  6216   0.836E-02    0.447E-01
DAV:  22    -0.165123756396E+03    0.34666E-04   -0.20097E-04  4696   0.753E-02
   1 F= -.16512376E+03 E0= -.16512376E+03  d E =-.454340E-11

band   260 # energy    2.22818793 # occ.  2.00000000
ion      s     py     pz     px    dxy    dyz    dz2    dxz  x2-y2  fy3x2   fxyz   fyz2    fz3   fxz2   fzx2    fx3    tot
    1  0.001  0.004  0.001  0.005  0.000  0.000  0.000  0.000  0.000  0.000  0.000  0.000  0.000  0.000  0.000  0.000  0.012
    2  0.001  0.008  0.001  0.000  0.000  0.000  0.000  0.000  0.000  0.000  0.000  0.000  0.000  0.000  0.000  0.000  0.009
    3  0.000  0.002  0.000  0.000  0.000  0.000  0.000  0.000  0.000  0.000  0.000  0.000  0.000  0.000  0.000  0.000  0.002
    4  0.001  0.008  0.001  0.000  0.000  0.000  0.000  0.000  0.000  0.000  0.000  0.000  0.000  0.000  0.000  0.000  0.009
    5  0.000  0.001  0.000  0.003  0.000  0.000  0.000  0.000  0.000  0.000  0.000  0.000  0.000  0.000  0.000  0.000  0.004
    6  0.000  0.000  0.000  0.001  0.000  0.000  0.000  0.000  0.000  0.000  0.000  0.000  0.000  0.000  0.000  0.000  0.001
    7  0.000  0.001  0.000  0.003  0.000  0.000  0.000  0.000  0.000  0.000  0.000  0.000  0.000  0.000  0.000  0.000  0.004
    8  0.000  0.000  0.000  0.000  0.000  0.000  0.000  0.000  0.000  0.000  0.000  0.000  0.000  0.000  0.000  0.000  0.000
    9  0.000  0.000  0.001  0.000  0.000  0.000  0.000  0.000  0.000  0.000  0.000  0.000  0.000  0.000  0.000  0.000  0.001
   10  0.000  0.011  0.000  0.003  0.000  0.000  0.000  0.000  0.000  0.000  0.000  0.000  0.000  0.000  0.000  0.000  0.014
   11  0.000  0.000  0.001  0.000  0.000  0.000  0.000  0.000  0.000  0.000  0.000  0.000  0.000  0.000  0.000  0.000  0.001
   12  0.001  0.006  0.000  0.002  0.000  0.000  0.000  0.000  0.000  0.000  0.000  0.000  0.000  0.000  0.000  0.000  0.009
   13  0.001  0.008  0.001  0.000  0.000  0.000  0.000  0.000  0.000  0.000  0.000  0.000  0.000  0.000  0.000  0.000  0.009
   14  0.001  0.004  0.001  0.005  0.000  0.000  0.000  0.000  0.000  0.000  0.000  0.000  0.000  0.000  0.000  0.000  0.012
   15  0.001  0.008  0.001  0.000  0.000  0.000  0.000  0.000  0.000  0.000  0.000  0.000  0.000  0.000  0.000  0.000  0.009
   16  0.000  0.002  0.000  0.000  0.000  0.000  0.000  0.000  0.000  0.000  0.000  0.000  0.000  0.000  0.000  0.000  0.002
   17  0.000  0.000  0.000  0.001  0.000  0.000  0.000  0.000  0.000  0.000  0.000  0.000  0.000  0.000  0.000  0.000  0.001
   18  0.000  0.001  0.000  0.003  0.000  0.000  0.000  0.000  0.000  0.000  0.000  0.000  0.000  0.000  0.000  0.000  0.004
   19  0.000  0.000  0.000  0.000  0.000  0.000  0.000  0.000  0.000  0.000  0.000  0.000  0.000  0.000  0.000  0.000  0.000
   20  0.000  0.001  0.000  0.003  0.000  0.000  0.000  0.000  0.000  0.000  0.000  0.000  0.000  0.000  0.000  0.000  0.004
   21  0.000  0.011  0.000  0.003  0.000  0.000  0.000  0.000  0.000  0.000  0.000  0.000  0.000  0.000  0.000  0.000  0.014
   22  0.000  0.000  0.001  0.000  0.000  0.000  0.000  0.000  0.000  0.000  0.000  0.000  0.000  0.000  0.000  0.000  0.001
   23  0.001  0.006  0.000  0.002  0.000  0.000  0.000  0.000  0.000  0.000  0.000  0.000  0.000  0.000  0.000  0.000  0.009
   24  0.000  0.000  0.001  0.000  0.000  0.000  0.000  0.000  0.000  0.000  0.000  0.000  0.000  0.000  0.000  0.000  0.001
   25  0.000  0.002  0.000  0.000  0.000  0.000  0.000  0.000  0.000  0.000  0.000  0.000  0.000  0.000  0.000  0.000  0.002
   26  0.000  0.002  0.000  0.000  0.000  0.000  0.000  0.000  0.000  0.000  0.000  0.000  0.000  0.000  0.000  0.000  0.002
   27  0.001  0.004  0.001  0.005  0.000  0.000  0.000  0.000  0.000  0.000  0.000  0.000  0.000  0.000  0.000  0.000  0.012
   28  0.001  0.004  0.001  0.005  0.000  0.000  0.000  0.000  0.000  0.000  0.000  0.000  0.000  0.000  0.000  0.000  0.012
   29  0.000  0.000  0.000  0.000  0.000  0.000  0.000  0.000  0.000  0.000  0.000  0.000  0.000  0.000  0.000  0.000  0.000
   30  0.000  0.000  0.000  0.000  0.000  0.000  0.000  0.000  0.000  0.000  0.000  0.000  0.000  0.000  0.000  0.000  0.000
   31  0.000  0.000  0.000  0.001  0.000  0.000  0.000  0.000  0.000  0.000  0.000  0.000  0.000  0.000  0.000  0.000  0.001
   32  0.000  0.000  0.000  0.001  0.000  0.000  0.000  0.000  0.000  0.000  0.000  0.000  0.000  0.000  0.000  0.000  0.001
   33  0.001  0.006  0.000  0.002  0.000  0.000  0.000  0.000  0.000  0.000  0.000  0.000  0.000  0.000  0.000  0.000  0.009
   34  0.001  0.006  0.000  0.002  0.000  0.000  0.000  0.000  0.000  0.000  0.000  0.000  0.000  0.000  0.000  0.000  0.009
   35  0.000  0.011  0.000  0.003  0.000  0.000  0.000  0.000  0.000  0.000  0.000  0.000  0.000  0.000  0.000  0.000  0.014
   36  0.000  0.011  0.000  0.003  0.000  0.000  0.000  0.000  0.000  0.000  0.000  0.000  0.000  0.000  0.000  0.000  0.014
   37  0.000  0.000  0.000  0.000  0.000  0.000  0.000  0.000  0.000  0.000  0.000  0.000  0.000  0.000  0.000  0.000  0.000
   38  0.000  0.000  0.000  0.000  0.000  0.000  0.000  0.000  0.000  0.000  0.000  0.000  0.000  0.000  0.000  0.000  0.000
   39  0.000  0.000  0.000  0.000  0.000  0.000  0.000  0.000  0.000  0.000  0.000  0.000  0.000  0.000  0.000  0.000  0.000
   40  0.000  0.000  0.000  0.000  0.000  0.000  0.000  0.000  0.000  0.000  0.000  0.000  0.000  0.000  0.000  0.000  0.000
   41  0.000  0.001  0.000  0.000  0.000  0.001  0.000  0.000  0.005  0.000  0.000  0.000  0.000  0.000  0.000  0.000  0.009
   42  0.001  0.002  0.000  0.000  0.004  0.000  0.001  0.001  0.006  0.000  0.000  0.000  0.000  0.000  0.000  0.000  0.016
   43  0.001  0.001  0.000  0.000  0.001  0.001  0.002  0.001  0.000  0.000  0.000  0.000  0.000  0.000  0.000  0.000  0.006
   44  0.001  0.002  0.000  0.000  0.004  0.000  0.001  0.001  0.006  0.000  0.000  0.000  0.000  0.000  0.000  0.000  0.016
   45  0.001  0.002  0.000  0.000  0.004  0.000  0.001  0.001  0.006  0.000  0.000  0.000  0.000  0.000  0.000  0.000  0.016
   46  0.000  0.001  0.000  0.000  0.000  0.001  0.000  0.000  0.005  0.000  0.000  0.000  0.000  0.000  0.000  0.000  0.009
   47  0.001  0.002  0.000  0.000  0.004  0.000  0.001  0.001  0.006  0.000  0.000  0.000  0.000  0.000  0.000  0.000  0.016
   48  0.001  0.001  0.000  0.000  0.001  0.001  0.002  0.001  0.000  0.000  0.000  0.000  0.000  0.000  0.000  0.000  0.006
   49  0.001  0.001  0.000  0.000  0.001  0.001  0.002  0.001  0.000  0.000  0.000  0.000  0.000  0.000  0.000  0.000  0.006
   50  0.001  0.001  0.000  0.000  0.001  0.001  0.002  0.001  0.000  0.000  0.000  0.000  0.000  0.000  0.000  0.000  0.006
   51  0.000  0.001  0.000  0.000  0.000  0.001  0.000  0.000  0.005  0.000  0.000  0.000  0.000  0.000  0.000  0.000  0.009
   52  0.000  0.001  0.000  0.000  0.000  0.001  0.000  0.000  0.005  0.000  0.000  0.000  0.000  0.000  0.000  0.000  0.009
   53  0.000  0.000  0.000  0.000  0.000  0.000  0.000  0.000  0.000  0.000  0.000  0.000  0.000  0.000  0.000  0.000  0.000
   54  0.000  0.000  0.000  0.000  0.000  0.000  0.000  0.000  0.000  0.000  0.000  0.000  0.000  0.000  0.000  0.000  0.000
   55  0.000  0.000  0.000  0.000  0.000  0.000  0.000  0.000  0.000  0.000  0.000  0.000  0.000  0.000  0.000  0.000  0.000
   56  0.000  0.000  0.000  0.000  0.000  0.000  0.000  0.000  0.000  0.000  0.000  0.000  0.000  0.000  0.000  0.000  0.000
   57  0.000  0.000  0.000  0.000  0.109  0.038  0.003  0.000  0.003  0.000  0.000  0.000  0.000  0.000  0.000  0.000  0.153
   58  0.000  0.000  0.000  0.000  0.109  0.038  0.003  0.000  0.003  0.000  0.000  0.000  0.000  0.000  0.000  0.000  0.153
   59  0.000  0.000  0.000  0.000  0.109  0.038  0.003  0.000  0.003  0.000  0.000  0.000  0.000  0.000  0.000  0.000  0.153
   60  0.000  0.000  0.000  0.000  0.109  0.038  0.003  0.000  0.003  0.000  0.000  0.000  0.000  0.000  0.000  0.000  0.153
tot    0.023  0.140  0.014  0.061  0.454  0.160  0.026  0.009  0.054  0.000  0.003  0.001  0.001  0.001  0.001  0.001  0.948
```

The filled states of r²SCAN, per eV and atom, summed from VASP's projections with a Gaussian of standard deviation 0.15 eV, and the two spectra in barns per eV and atom, are below. Rows with next to no filled states are left out.

| Binding energy (eV) | O s | O p | K s | K p | V s | V p | V d | V f | Rb s | Rb p | Ag s | Ag d | At 1.5 keV | At 6 keV |
| --- | --- | --- | --- | --- | --- | --- | --- | --- | --- | --- | --- | --- | --- | --- |
| -0.4 | 0.000 | 0.001 | 0.000 | 0.000 | 0.000 | 0.000 | 0.000 | 0.000 | 0.000 | 0.000 | 0.000 | 0.003 | 61.9 | 0.725 |
| -0.2 | 0.001 | 0.018 | 0.000 | 0.000 | 0.001 | 0.001 | 0.009 | 0.001 | 0.000 | 0.000 | 0.000 | 0.056 | 186 | 2.17 |
| 0.0 | 0.004 | 0.063 | 0.000 | 0.000 | 0.003 | 0.004 | 0.033 | 0.003 | 0.000 | 0.000 | 0.000 | 0.200 | 331 | 3.87 |
| 0.2 | 0.003 | 0.053 | 0.000 | 0.000 | 0.002 | 0.003 | 0.028 | 0.002 | 0.000 | 0.000 | 0.000 | 0.176 | 406 | 4.74 |
| 0.4 | 0.003 | 0.055 | 0.000 | 0.000 | 0.001 | 0.004 | 0.029 | 0.002 | 0.000 | 0.000 | 0.001 | 0.203 | 420 | 4.88 |
| 0.6 | 0.002 | 0.048 | 0.000 | 0.000 | 0.001 | 0.004 | 0.025 | 0.002 | 0.000 | 0.000 | 0.001 | 0.178 | 420 | 4.87 |
| 0.8 | 0.001 | 0.054 | 0.000 | 0.000 | 0.000 | 0.003 | 0.008 | 0.003 | 0.000 | 0.000 | 0.000 | 0.149 | 497 | 5.75 |
| 1.0 | 0.000 | 0.117 | 0.000 | 0.000 | 0.001 | 0.006 | 0.012 | 0.007 | 0.000 | 0.000 | 0.000 | 0.332 | 687 | 7.94 |
| 1.2 | 0.000 | 0.152 | 0.000 | 0.000 | 0.001 | 0.007 | 0.020 | 0.009 | 0.000 | 0.000 | 0.001 | 0.468 | 801 | 9.25 |
| 1.4 | 0.000 | 0.224 | 0.000 | 0.000 | 0.001 | 0.010 | 0.018 | 0.014 | 0.000 | 0.001 | 0.001 | 0.330 | 677 | 7.8 |
| 1.6 | 0.001 | 0.421 | 0.000 | 0.001 | 0.001 | 0.018 | 0.016 | 0.027 | 0.000 | 0.002 | 0.001 | 0.119 | 449 | 5.15 |
| 1.8 | 0.001 | 0.512 | 0.000 | 0.001 | 0.002 | 0.022 | 0.021 | 0.032 | 0.000 | 0.002 | 0.001 | 0.092 | 314 | 3.59 |
| 2.0 | 0.001 | 0.523 | 0.000 | 0.001 | 0.003 | 0.024 | 0.027 | 0.031 | 0.000 | 0.002 | 0.001 | 0.098 | 275 | 3.15 |
| 2.2 | 0.001 | 0.500 | 0.000 | 0.002 | 0.005 | 0.026 | 0.036 | 0.028 | 0.000 | 0.001 | 0.000 | 0.091 | 251 | 2.92 |
| 2.4 | 0.001 | 0.440 | 0.000 | 0.002 | 0.008 | 0.027 | 0.044 | 0.022 | 0.000 | 0.001 | 0.000 | 0.060 | 219 | 2.65 |
| 2.6 | 0.002 | 0.463 | 0.000 | 0.002 | 0.013 | 0.036 | 0.055 | 0.019 | 0.000 | 0.001 | 0.001 | 0.046 | 199 | 2.57 |
| 2.8 | 0.003 | 0.497 | 0.000 | 0.002 | 0.020 | 0.047 | 0.069 | 0.017 | 0.000 | 0.002 | 0.001 | 0.044 | 196 | 2.69 |
| 3.0 | 0.003 | 0.478 | 0.000 | 0.002 | 0.019 | 0.051 | 0.083 | 0.013 | 0.000 | 0.003 | 0.002 | 0.040 | 198 | 2.8 |
| 3.2 | 0.003 | 0.446 | 0.000 | 0.002 | 0.017 | 0.046 | 0.101 | 0.011 | 0.000 | 0.004 | 0.003 | 0.040 | 203 | 2.89 |
| 3.4 | 0.003 | 0.468 | 0.000 | 0.002 | 0.019 | 0.041 | 0.143 | 0.011 | 0.000 | 0.004 | 0.003 | 0.046 | 214 | 3.05 |
| 3.6 | 0.004 | 0.512 | 0.000 | 0.003 | 0.027 | 0.036 | 0.191 | 0.013 | 0.000 | 0.005 | 0.003 | 0.046 | 227 | 3.24 |
| 3.8 | 0.004 | 0.526 | 0.000 | 0.002 | 0.029 | 0.028 | 0.229 | 0.013 | 0.000 | 0.007 | 0.003 | 0.048 | 237 | 3.35 |
| 4.0 | 0.004 | 0.500 | 0.000 | 0.003 | 0.027 | 0.020 | 0.243 | 0.013 | 0.000 | 0.007 | 0.002 | 0.056 | 242 | 3.33 |
| 4.2 | 0.003 | 0.491 | 0.000 | 0.003 | 0.022 | 0.016 | 0.263 | 0.012 | 0.000 | 0.007 | 0.002 | 0.057 | 235 | 3.1 |
| 4.4 | 0.003 | 0.503 | 0.001 | 0.003 | 0.012 | 0.013 | 0.295 | 0.011 | 0.001 | 0.007 | 0.002 | 0.045 | 210 | 2.7 |
| 4.6 | 0.002 | 0.436 | 0.001 | 0.002 | 0.009 | 0.010 | 0.264 | 0.009 | 0.001 | 0.005 | 0.005 | 0.033 | 172 | 2.26 |
| 4.8 | 0.001 | 0.295 | 0.001 | 0.001 | 0.009 | 0.008 | 0.181 | 0.007 | 0.001 | 0.003 | 0.008 | 0.017 | 138 | 2.02 |
| 5.0 | 0.000 | 0.327 | 0.000 | 0.001 | 0.029 | 0.023 | 0.207 | 0.015 | 0.000 | 0.001 | 0.007 | 0.007 | 129 | 2.07 |
| 5.2 | 0.000 | 0.519 | 0.000 | 0.000 | 0.051 | 0.050 | 0.349 | 0.027 | 0.000 | 0.001 | 0.003 | 0.004 | 123 | 1.99 |
| 5.4 | 0.000 | 0.285 | 0.000 | 0.000 | 0.022 | 0.030 | 0.205 | 0.014 | 0.000 | 0.000 | 0.001 | 0.002 | 85.6 | 1.33 |
| 5.6 | 0.000 | 0.037 | 0.000 | 0.000 | 0.002 | 0.004 | 0.028 | 0.002 | 0.000 | 0.000 | 0.000 | 0.000 | 36.7 | 0.539 |
| 5.8 | 0.000 | 0.001 | 0.000 | 0.000 | 0.000 | 0.000 | 0.001 | 0.000 | 0.000 | 0.000 | 0.000 | 0.000 | 9.08 | 0.127 |
| 8.8 | 0.000 | 0.000 | 0.000 | 0.000 | 0.000 | 0.000 | 0.000 | 0.000 | 0.000 | 0.001 | 0.000 | 0.000 | 59.9 | 1.76 |
| 9.0 | 0.000 | 0.000 | 0.000 | 0.000 | 0.000 | 0.000 | 0.000 | 0.000 | 0.000 | 0.040 | 0.000 | 0.000 | 259 | 7.59 |
| 9.2 | 0.001 | 0.005 | 0.000 | 0.001 | 0.000 | 0.000 | 0.002 | 0.000 | 0.000 | 0.442 | 0.000 | 0.000 | 607 | 17.8 |
| 9.4 | 0.003 | 0.010 | 0.000 | 0.002 | 0.000 | 0.000 | 0.004 | 0.000 | 0.000 | 0.879 | 0.000 | 0.000 | 773 | 22.7 |
| 9.6 | 0.001 | 0.003 | 0.000 | 0.001 | 0.000 | 0.000 | 0.001 | 0.000 | 0.000 | 0.311 | 0.000 | 0.000 | 536 | 15.7 |
| 9.8 | 0.000 | 0.000 | 0.000 | 0.000 | 0.000 | 0.000 | 0.000 | 0.000 | 0.000 | 0.020 | 0.000 | 0.000 | 202 | 5.93 |
| 11.4 | 0.000 | 0.000 | 0.000 | 0.005 | 0.000 | 0.000 | 0.000 | 0.000 | 0.000 | 0.000 | 0.000 | 0.000 | 55 | 0.651 |
| 11.6 | 0.001 | 0.001 | 0.000 | 0.113 | 0.000 | 0.000 | 0.000 | 0.000 | 0.000 | 0.000 | 0.000 | 0.000 | 188 | 2.22 |
| 11.8 | 0.004 | 0.003 | 0.000 | 0.555 | 0.000 | 0.001 | 0.002 | 0.000 | 0.000 | 0.001 | 0.000 | 0.000 | 374 | 4.41 |
| 12.0 | 0.004 | 0.004 | 0.000 | 0.777 | 0.000 | 0.001 | 0.002 | 0.000 | 0.000 | 0.001 | 0.000 | 0.000 | 436 | 5.14 |
| 12.2 | 0.002 | 0.001 | 0.000 | 0.342 | 0.000 | 0.000 | 0.001 | 0.000 | 0.000 | 0.000 | 0.000 | 0.000 | 300 | 3.53 |
| 12.4 | 0.000 | 0.000 | 0.000 | 0.035 | 0.000 | 0.000 | 0.000 | 0.000 | 0.000 | 0.000 | 0.000 | 0.000 | 120 | 1.41 |
| 12.6 | 0.000 | 0.000 | 0.000 | 0.001 | 0.000 | 0.000 | 0.000 | 0.000 | 0.000 | 0.000 | 0.000 | 0.000 | 27.5 | 0.323 |
| 17.2 | 0.004 | 0.000 | 0.000 | 0.000 | 0.000 | 0.000 | 0.001 | 0.000 | 0.000 | 0.000 | 0.000 | 0.000 | 76.6 | 1.47 |
| 17.4 | 0.102 | 0.000 | 0.000 | 0.000 | 0.001 | 0.012 | 0.014 | 0.003 | 0.000 | 0.000 | 0.000 | 0.000 | 276 | 5.32 |
| 17.6 | 0.554 | 0.002 | 0.000 | 0.001 | 0.006 | 0.064 | 0.077 | 0.014 | 0.000 | 0.000 | 0.000 | 0.001 | 603 | 11.7 |
| 17.8 | 0.867 | 0.004 | 0.000 | 0.002 | 0.019 | 0.092 | 0.112 | 0.026 | 0.000 | 0.000 | 0.001 | 0.002 | 855 | 16.7 |
| 18.0 | 0.850 | 0.004 | 0.000 | 0.003 | 0.044 | 0.073 | 0.091 | 0.034 | 0.000 | 0.000 | 0.001 | 0.002 | 834 | 16.5 |
| 18.2 | 0.463 | 0.002 | 0.000 | 0.001 | 0.027 | 0.037 | 0.047 | 0.019 | 0.000 | 0.000 | 0.001 | 0.001 | 574 | 11.5 |
| 18.4 | 0.088 | 0.000 | 0.000 | 0.000 | 0.004 | 0.007 | 0.009 | 0.003 | 0.000 | 0.000 | 0.000 | 0.000 | 333 | 6.65 |
| 18.6 | 0.183 | 0.000 | 0.000 | 0.000 | 0.005 | 0.018 | 0.021 | 0.005 | 0.000 | 0.000 | 0.000 | 0.000 | 323 | 6.46 |
| 18.8 | 0.471 | 0.001 | 0.000 | 0.000 | 0.024 | 0.038 | 0.045 | 0.018 | 0.000 | 0.000 | 0.000 | 0.000 | 447 | 9.07 |
| 19.0 | 0.511 | 0.001 | 0.000 | 0.000 | 0.049 | 0.029 | 0.032 | 0.026 | 0.000 | 0.000 | 0.000 | 0.000 | 463 | 9.56 |
| 19.2 | 0.243 | 0.001 | 0.000 | 0.000 | 0.030 | 0.010 | 0.010 | 0.014 | 0.000 | 0.000 | 0.000 | 0.000 | 308 | 6.46 |
| 19.4 | 0.031 | 0.000 | 0.000 | 0.000 | 0.004 | 0.001 | 0.001 | 0.002 | 0.000 | 0.000 | 0.000 | 0.000 | 126 | 2.68 |
| 19.6 | 0.001 | 0.000 | 0.000 | 0.000 | 0.000 | 0.000 | 0.000 | 0.000 | 0.000 | 0.000 | 0.000 | 0.000 | 30.7 | 0.654 |
| 25.4 | 0.000 | 0.000 | 0.000 | 0.000 | 0.000 | 0.000 | 0.000 | 0.000 | 0.020 | 0.000 | 0.000 | 0.000 | 126 | 7.82 |
| 25.6 | 0.000 | 0.000 | 0.000 | 0.000 | 0.000 | 0.000 | 0.000 | 0.000 | 0.192 | 0.000 | 0.000 | 0.000 | 277 | 17.2 |
| 25.8 | 0.000 | 0.000 | 0.000 | 0.000 | 0.000 | 0.000 | 0.000 | 0.000 | 0.314 | 0.000 | 0.000 | 0.000 | 328 | 20.4 |
| 26.0 | 0.000 | 0.000 | 0.000 | 0.000 | 0.000 | 0.000 | 0.000 | 0.000 | 0.087 | 0.000 | 0.000 | 0.000 | 210 | 13 |
| 26.2 | 0.000 | 0.000 | 0.000 | 0.000 | 0.000 | 0.000 | 0.000 | 0.000 | 0.004 | 0.000 | 0.000 | 0.000 | 72.7 | 4.51 |
| 28.6 | 0.000 | 0.000 | 0.001 | 0.000 | 0.000 | 0.000 | 0.000 | 0.000 | 0.000 | 0.000 | 0.000 | 0.000 | 30.4 | 1.21 |
| 28.8 | 0.000 | 0.000 | 0.022 | 0.000 | 0.000 | 0.000 | 0.000 | 0.000 | 0.000 | 0.000 | 0.000 | 0.000 | 118 | 4.71 |
| 29.0 | 0.000 | 0.000 | 0.153 | 0.000 | 0.000 | 0.000 | 0.000 | 0.000 | 0.000 | 0.000 | 0.000 | 0.000 | 265 | 10.6 |
| 29.2 | 0.000 | 0.000 | 0.270 | 0.000 | 0.000 | 0.000 | 0.000 | 0.000 | 0.000 | 0.000 | 0.000 | 0.000 | 349 | 13.9 |
| 29.4 | 0.000 | 0.000 | 0.160 | 0.000 | 0.000 | 0.000 | 0.000 | 0.000 | 0.000 | 0.000 | 0.000 | 0.000 | 271 | 10.8 |
| 29.6 | 0.000 | 0.000 | 0.024 | 0.000 | 0.000 | 0.000 | 0.000 | 0.000 | 0.000 | 0.000 | 0.000 | 0.000 | 123 | 4.91 |
| 29.8 | 0.000 | 0.000 | 0.001 | 0.000 | 0.000 | 0.000 | 0.000 | 0.000 | 0.000 | 0.000 | 0.000 | 0.000 | 32.4 | 1.29 |

The peaks at 1.5 keV are below. A peak's place in LAK is the energy that has the same share of the electrons above it.

| Phase | Binding energy (eV) | In LAK (eV) | Height (b/eV per atom) | Made of |
| --- | --- | --- | --- | --- |
| F1-1 | 1.2 ± <0.1 | 1.2 | 801 | Ag d 97% |
| F1-1 | 9.4 ± 0.1 | 9.5 | 773 | Rb p 100% |
| F1-1 | 12.0 ± 0.2 | 12.2 | 436 | K p 99% |
| F1-1 | 17.9 ± 0.5 | 18.4 | 883 | O s 91% |
| F1-1 | 18.9 ± 0.6 | 19.5 | 479 | O s 91% |
| F1-1 | 25.8 ± 0.1 | 25.9 | 328 | Rb s 100% |
| F1-1 | 29.2 ± 0.5 | 29.7 | 349 | K s 100% |

### KV2AgO6, a competing phase

In r²SCAN, on a 5×4×4 mesh, the highest filled level is at 2.5944 eV. The settings and the last cycles are below, and then, as a sample of VASP's projections, those of the highest filled band at the first k-point. The atoms are 12 O, 2 K, 4 V, 2 Ag, in that order.

```
ENCUT = 500
ISMEAR = 0
SIGMA = 0.03
METAGGA = R2SCAN
LORBIT = 1
RWIGS = 0.85 1.45 1.45 1.45

       N       E                     dE             d eps       ncg     rms          rms(c)
DAV:   9    -0.236372948569E+03    0.35928E-04   -0.96069E-05  6248   0.131E-01    0.144E-02
DAV:  10    -0.236372947646E+03    0.92264E-06   -0.29171E-05  4784   0.647E-02
   1 F= -.23637295E+03 E0= -.23637295E+03  d E =-.145903E-21

band    90 # energy    2.55509254 # occ.  2.00000000
ion      s     py     pz     px    dxy    dyz    dz2    dxz  x2-y2  fy3x2   fxyz   fyz2    fz3   fxz2   fzx2    fx3    tot
    1  0.000  0.002  0.000  0.003  0.000  0.000  0.000  0.000  0.000  0.000  0.000  0.000  0.000  0.000  0.000  0.000  0.005
    2  0.000  0.002  0.000  0.003  0.000  0.000  0.000  0.000  0.000  0.000  0.000  0.000  0.000  0.000  0.000  0.000  0.005
    3  0.000  0.002  0.000  0.003  0.000  0.000  0.000  0.000  0.000  0.000  0.000  0.000  0.000  0.000  0.000  0.000  0.005
    4  0.000  0.002  0.000  0.003  0.000  0.000  0.000  0.000  0.000  0.000  0.000  0.000  0.000  0.000  0.000  0.000  0.005
    5  0.001  0.015  0.000  0.007  0.000  0.000  0.000  0.000  0.000  0.000  0.000  0.000  0.000  0.000  0.000  0.000  0.023
    6  0.001  0.015  0.000  0.007  0.000  0.000  0.000  0.000  0.000  0.000  0.000  0.000  0.000  0.000  0.000  0.000  0.023
    7  0.001  0.015  0.000  0.007  0.000  0.000  0.000  0.000  0.000  0.000  0.000  0.000  0.000  0.000  0.000  0.000  0.023
    8  0.001  0.015  0.000  0.007  0.000  0.000  0.000  0.000  0.000  0.000  0.000  0.000  0.000  0.000  0.000  0.000  0.023
    9  0.002  0.018  0.000  0.005  0.000  0.000  0.000  0.000  0.000  0.000  0.000  0.000  0.000  0.000  0.000  0.000  0.026
   10  0.002  0.018  0.000  0.005  0.000  0.000  0.000  0.000  0.000  0.000  0.000  0.000  0.000  0.000  0.000  0.000  0.026
   11  0.002  0.018  0.000  0.005  0.000  0.000  0.000  0.000  0.000  0.000  0.000  0.000  0.000  0.000  0.000  0.000  0.026
   12  0.002  0.018  0.000  0.005  0.000  0.000  0.000  0.000  0.000  0.000  0.000  0.000  0.000  0.000  0.000  0.000  0.026
   13  0.000  0.000  0.000  0.001  0.000  0.000  0.000  0.000  0.000  0.000  0.000  0.000  0.000  0.000  0.000  0.000  0.001
   14  0.000  0.000  0.000  0.001  0.000  0.000  0.000  0.000  0.000  0.000  0.000  0.000  0.000  0.000  0.000  0.000  0.001
   15  0.003  0.004  0.000  0.000  0.004  0.001  0.003  0.012  0.003  0.000  0.000  0.000  0.000  0.000  0.001  0.000  0.032
   16  0.003  0.004  0.000  0.000  0.004  0.001  0.003  0.012  0.003  0.000  0.000  0.000  0.000  0.000  0.001  0.000  0.032
   17  0.003  0.004  0.000  0.000  0.004  0.001  0.003  0.012  0.003  0.000  0.000  0.000  0.000  0.000  0.001  0.000  0.032
   18  0.003  0.004  0.000  0.000  0.004  0.001  0.003  0.012  0.003  0.000  0.000  0.000  0.000  0.000  0.001  0.000  0.032
   19  0.000  0.000  0.000  0.000  0.274  0.028  0.000  0.000  0.000  0.000  0.000  0.000  0.000  0.000  0.000  0.000  0.302
   20  0.000  0.000  0.000  0.000  0.274  0.028  0.000  0.000  0.000  0.000  0.000  0.000  0.000  0.000  0.000  0.000  0.302
tot    0.027  0.156  0.005  0.060  0.566  0.060  0.013  0.048  0.012  0.000  0.001  0.000  0.000  0.000  0.003  0.000  0.951
```

In LAK, on a 5×4×4 mesh, the highest filled level is at 2.7172 eV. The settings and the last cycles are below, and then, as a sample of VASP's projections, those of the highest filled band at the first k-point. The atoms are 12 O, 2 K, 4 V, 2 Ag, in that order.

```
ENCUT = 500
ISMEAR = 0
SIGMA = 0.03
METAGGA = LAK
LORBIT = 1
RWIGS = 0.85 1.45 1.45 1.45

       N       E                     dE             d eps       ncg     rms          rms(c)
DAV:  10    -0.570755768501E+02   -0.26585E-04   -0.92966E-05  6144   0.865E-02    0.814E-03
DAV:  11    -0.570755944963E+02   -0.17646E-04   -0.21464E-05  4656   0.721E-02
   1 F= -.57075594E+02 E0= -.57075594E+02  d E =-.756227E-24

band    90 # energy    2.67848862 # occ.  2.00000000
ion      s     py     pz     px    dxy    dyz    dz2    dxz  x2-y2  fy3x2   fxyz   fyz2    fz3   fxz2   fzx2    fx3    tot
    1  0.000  0.002  0.000  0.002  0.000  0.000  0.000  0.000  0.000  0.000  0.000  0.000  0.000  0.000  0.000  0.000  0.005
    2  0.000  0.002  0.000  0.002  0.000  0.000  0.000  0.000  0.000  0.000  0.000  0.000  0.000  0.000  0.000  0.000  0.005
    3  0.000  0.002  0.000  0.002  0.000  0.000  0.000  0.000  0.000  0.000  0.000  0.000  0.000  0.000  0.000  0.000  0.005
    4  0.000  0.002  0.000  0.002  0.000  0.000  0.000  0.000  0.000  0.000  0.000  0.000  0.000  0.000  0.000  0.000  0.005
    5  0.001  0.015  0.000  0.007  0.000  0.000  0.000  0.000  0.000  0.000  0.000  0.000  0.000  0.000  0.000  0.000  0.023
    6  0.001  0.015  0.000  0.007  0.000  0.000  0.000  0.000  0.000  0.000  0.000  0.000  0.000  0.000  0.000  0.000  0.023
    7  0.001  0.015  0.000  0.007  0.000  0.000  0.000  0.000  0.000  0.000  0.000  0.000  0.000  0.000  0.000  0.000  0.023
    8  0.001  0.015  0.000  0.007  0.000  0.000  0.000  0.000  0.000  0.000  0.000  0.000  0.000  0.000  0.000  0.000  0.023
    9  0.002  0.017  0.000  0.005  0.000  0.000  0.000  0.000  0.000  0.000  0.000  0.000  0.000  0.000  0.000  0.000  0.024
   10  0.002  0.017  0.000  0.005  0.000  0.000  0.000  0.000  0.000  0.000  0.000  0.000  0.000  0.000  0.000  0.000  0.024
   11  0.002  0.017  0.000  0.005  0.000  0.000  0.000  0.000  0.000  0.000  0.000  0.000  0.000  0.000  0.000  0.000  0.024
   12  0.002  0.017  0.000  0.005  0.000  0.000  0.000  0.000  0.000  0.000  0.000  0.000  0.000  0.000  0.000  0.000  0.024
   13  0.000  0.000  0.000  0.001  0.000  0.000  0.000  0.000  0.000  0.000  0.000  0.000  0.000  0.000  0.000  0.000  0.001
   14  0.000  0.000  0.000  0.001  0.000  0.000  0.000  0.000  0.000  0.000  0.000  0.000  0.000  0.000  0.000  0.000  0.001
   15  0.003  0.004  0.000  0.000  0.004  0.001  0.003  0.011  0.003  0.000  0.000  0.000  0.000  0.000  0.001  0.000  0.031
   16  0.003  0.004  0.000  0.000  0.004  0.001  0.003  0.011  0.003  0.000  0.000  0.000  0.000  0.000  0.001  0.000  0.031
   17  0.003  0.004  0.000  0.000  0.004  0.001  0.003  0.011  0.003  0.000  0.000  0.000  0.000  0.000  0.001  0.000  0.031
   18  0.003  0.004  0.000  0.000  0.004  0.001  0.003  0.011  0.003  0.000  0.000  0.000  0.000  0.000  0.001  0.000  0.031
   19  0.000  0.000  0.000  0.000  0.281  0.027  0.000  0.000  0.000  0.000  0.000  0.000  0.000  0.000  0.000  0.000  0.308
   20  0.000  0.000  0.000  0.000  0.281  0.027  0.000  0.000  0.000  0.000  0.000  0.000  0.000  0.000  0.000  0.000  0.308
tot    0.026  0.150  0.005  0.058  0.579  0.059  0.013  0.045  0.011  0.000  0.001  0.000  0.000  0.000  0.003  0.000  0.951
```

The filled states of r²SCAN, per eV and atom, summed from VASP's projections with a Gaussian of standard deviation 0.15 eV, and the two spectra in barns per eV and atom, are below. Rows with next to no filled states are left out.

| Binding energy (eV) | O s | O p | K s | K p | V s | V p | V d | V f | Ag s | Ag p | Ag d | At 1.5 keV | At 6 keV |
| --- | --- | --- | --- | --- | --- | --- | --- | --- | --- | --- | --- | --- | --- |
| -0.4 | 0.000 | 0.001 | 0.000 | 0.000 | 0.000 | 0.000 | 0.000 | 0.000 | 0.000 | 0.000 | 0.003 | 92.4 | 1.08 |
| -0.2 | 0.001 | 0.022 | 0.000 | 0.000 | 0.001 | 0.002 | 0.010 | 0.001 | 0.000 | 0.000 | 0.070 | 317 | 3.69 |
| 0.0 | 0.006 | 0.106 | 0.000 | 0.000 | 0.004 | 0.007 | 0.051 | 0.005 | 0.000 | 0.000 | 0.340 | 642 | 7.47 |
| 0.2 | 0.009 | 0.140 | 0.000 | 0.000 | 0.004 | 0.010 | 0.080 | 0.006 | 0.000 | 0.000 | 0.489 | 794 | 9.21 |
| 0.4 | 0.005 | 0.073 | 0.000 | 0.000 | 0.001 | 0.005 | 0.052 | 0.003 | 0.000 | 0.000 | 0.292 | 640 | 7.41 |
| 0.6 | 0.001 | 0.021 | 0.000 | 0.000 | 0.000 | 0.001 | 0.011 | 0.001 | 0.000 | 0.000 | 0.077 | 474 | 5.48 |
| 0.8 | 0.000 | 0.067 | 0.000 | 0.000 | 0.000 | 0.004 | 0.006 | 0.004 | 0.000 | 0.000 | 0.185 | 644 | 7.43 |
| 1.0 | 0.001 | 0.155 | 0.000 | 0.001 | 0.001 | 0.009 | 0.020 | 0.009 | 0.001 | 0.000 | 0.545 | 1060 | 12.2 |
| 1.2 | 0.001 | 0.172 | 0.000 | 0.000 | 0.002 | 0.010 | 0.032 | 0.010 | 0.001 | 0.000 | 0.782 | 1250 | 14.4 |
| 1.4 | 0.001 | 0.112 | 0.000 | 0.000 | 0.001 | 0.006 | 0.022 | 0.006 | 0.000 | 0.000 | 0.466 | 971 | 11.2 |
| 1.6 | 0.001 | 0.182 | 0.000 | 0.001 | 0.001 | 0.008 | 0.011 | 0.011 | 0.000 | 0.001 | 0.114 | 549 | 6.31 |
| 1.8 | 0.001 | 0.431 | 0.000 | 0.002 | 0.001 | 0.018 | 0.018 | 0.027 | 0.001 | 0.001 | 0.097 | 351 | 4 |
| 2.0 | 0.002 | 0.553 | 0.000 | 0.002 | 0.003 | 0.023 | 0.025 | 0.034 | 0.001 | 0.002 | 0.139 | 336 | 3.83 |
| 2.2 | 0.002 | 0.539 | 0.000 | 0.002 | 0.004 | 0.025 | 0.029 | 0.032 | 0.001 | 0.003 | 0.138 | 329 | 3.78 |
| 2.4 | 0.002 | 0.429 | 0.000 | 0.001 | 0.005 | 0.023 | 0.032 | 0.024 | 0.001 | 0.003 | 0.098 | 275 | 3.24 |
| 2.6 | 0.002 | 0.373 | 0.000 | 0.001 | 0.009 | 0.023 | 0.039 | 0.018 | 0.001 | 0.004 | 0.054 | 216 | 2.68 |
| 2.8 | 0.003 | 0.446 | 0.000 | 0.001 | 0.014 | 0.034 | 0.055 | 0.019 | 0.002 | 0.006 | 0.047 | 191 | 2.5 |
| 3.0 | 0.003 | 0.417 | 0.000 | 0.002 | 0.014 | 0.039 | 0.059 | 0.014 | 0.003 | 0.005 | 0.044 | 196 | 2.62 |
| 3.2 | 0.003 | 0.440 | 0.000 | 0.003 | 0.013 | 0.046 | 0.081 | 0.011 | 0.004 | 0.005 | 0.057 | 219 | 2.92 |
| 3.4 | 0.003 | 0.468 | 0.000 | 0.004 | 0.014 | 0.046 | 0.108 | 0.011 | 0.005 | 0.005 | 0.070 | 247 | 3.31 |
| 3.6 | 0.003 | 0.482 | 0.000 | 0.004 | 0.022 | 0.041 | 0.141 | 0.012 | 0.004 | 0.006 | 0.071 | 274 | 3.74 |
| 3.8 | 0.003 | 0.537 | 0.000 | 0.004 | 0.033 | 0.039 | 0.180 | 0.015 | 0.005 | 0.006 | 0.081 | 302 | 4.17 |
| 4.0 | 0.003 | 0.548 | 0.001 | 0.005 | 0.035 | 0.032 | 0.222 | 0.015 | 0.005 | 0.005 | 0.092 | 321 | 4.37 |
| 4.2 | 0.004 | 0.543 | 0.001 | 0.006 | 0.030 | 0.024 | 0.262 | 0.015 | 0.004 | 0.006 | 0.095 | 315 | 4.13 |
| 4.4 | 0.003 | 0.513 | 0.001 | 0.005 | 0.019 | 0.018 | 0.281 | 0.013 | 0.003 | 0.006 | 0.074 | 278 | 3.52 |
| 4.6 | 0.002 | 0.493 | 0.001 | 0.004 | 0.012 | 0.014 | 0.290 | 0.011 | 0.006 | 0.005 | 0.052 | 225 | 2.88 |
| 4.8 | 0.001 | 0.401 | 0.002 | 0.003 | 0.011 | 0.011 | 0.239 | 0.010 | 0.012 | 0.003 | 0.029 | 178 | 2.5 |
| 5.0 | 0.001 | 0.369 | 0.001 | 0.002 | 0.025 | 0.020 | 0.230 | 0.014 | 0.013 | 0.002 | 0.011 | 155 | 2.43 |
| 5.2 | 0.000 | 0.560 | 0.000 | 0.001 | 0.051 | 0.048 | 0.376 | 0.028 | 0.007 | 0.001 | 0.007 | 141 | 2.27 |
| 5.4 | 0.000 | 0.340 | 0.000 | 0.000 | 0.026 | 0.032 | 0.244 | 0.017 | 0.002 | 0.000 | 0.004 | 99.6 | 1.54 |
| 5.6 | 0.000 | 0.046 | 0.000 | 0.000 | 0.003 | 0.004 | 0.035 | 0.002 | 0.000 | 0.000 | 0.001 | 43.9 | 0.648 |
| 5.8 | 0.000 | 0.001 | 0.000 | 0.000 | 0.000 | 0.000 | 0.001 | 0.000 | 0.000 | 0.000 | 0.000 | 11.2 | 0.157 |
| 11.6 | 0.000 | 0.000 | 0.000 | 0.030 | 0.000 | 0.000 | 0.000 | 0.000 | 0.000 | 0.000 | 0.000 | 181 | 2.13 |
| 11.8 | 0.003 | 0.002 | 0.000 | 0.493 | 0.000 | 0.000 | 0.001 | 0.000 | 0.000 | 0.000 | 0.000 | 485 | 5.7 |
| 12.0 | 0.007 | 0.006 | 0.000 | 1.429 | 0.001 | 0.001 | 0.003 | 0.000 | 0.000 | 0.000 | 0.000 | 705 | 8.29 |
| 12.2 | 0.003 | 0.003 | 0.000 | 0.731 | 0.000 | 0.000 | 0.001 | 0.000 | 0.000 | 0.000 | 0.000 | 557 | 6.54 |
| 12.4 | 0.000 | 0.000 | 0.000 | 0.066 | 0.000 | 0.000 | 0.000 | 0.000 | 0.000 | 0.000 | 0.000 | 239 | 2.8 |
| 12.6 | 0.000 | 0.000 | 0.000 | 0.001 | 0.000 | 0.000 | 0.000 | 0.000 | 0.000 | 0.000 | 0.000 | 55.5 | 0.652 |
| 17.4 | 0.017 | 0.000 | 0.000 | 0.000 | 0.000 | 0.002 | 0.002 | 0.000 | 0.000 | 0.000 | 0.000 | 151 | 2.91 |
| 17.6 | 0.273 | 0.001 | 0.000 | 0.001 | 0.003 | 0.031 | 0.037 | 0.007 | 0.000 | 0.001 | 0.001 | 437 | 8.44 |
| 17.8 | 0.822 | 0.003 | 0.000 | 0.002 | 0.011 | 0.091 | 0.109 | 0.022 | 0.001 | 0.002 | 0.003 | 766 | 14.9 |
| 18.0 | 0.856 | 0.004 | 0.000 | 0.002 | 0.031 | 0.080 | 0.099 | 0.030 | 0.001 | 0.003 | 0.003 | 889 | 17.5 |
| 18.2 | 0.726 | 0.003 | 0.000 | 0.002 | 0.039 | 0.059 | 0.074 | 0.029 | 0.002 | 0.002 | 0.003 | 730 | 14.5 |
| 18.4 | 0.221 | 0.001 | 0.000 | 0.001 | 0.011 | 0.018 | 0.023 | 0.009 | 0.001 | 0.001 | 0.001 | 465 | 9.28 |
| 18.6 | 0.165 | 0.000 | 0.000 | 0.000 | 0.004 | 0.016 | 0.019 | 0.005 | 0.000 | 0.000 | 0.000 | 364 | 7.27 |
| 18.8 | 0.439 | 0.001 | 0.000 | 0.001 | 0.021 | 0.037 | 0.043 | 0.016 | 0.000 | 0.000 | 0.000 | 443 | 8.96 |
| 19.0 | 0.514 | 0.002 | 0.000 | 0.001 | 0.048 | 0.030 | 0.033 | 0.026 | 0.000 | 0.000 | 0.000 | 469 | 9.66 |
| 19.2 | 0.287 | 0.001 | 0.000 | 0.001 | 0.036 | 0.012 | 0.012 | 0.017 | 0.000 | 0.000 | 0.000 | 332 | 6.95 |
| 19.4 | 0.048 | 0.000 | 0.000 | 0.000 | 0.007 | 0.002 | 0.002 | 0.003 | 0.000 | 0.000 | 0.000 | 147 | 3.12 |
| 19.6 | 0.002 | 0.000 | 0.000 | 0.000 | 0.000 | 0.000 | 0.000 | 0.000 | 0.000 | 0.000 | 0.000 | 39.2 | 0.837 |
| 28.8 | 0.000 | 0.000 | 0.004 | 0.000 | 0.000 | 0.000 | 0.000 | 0.000 | 0.000 | 0.000 | 0.000 | 104 | 4.13 |
| 29.0 | 0.000 | 0.000 | 0.101 | 0.000 | 0.000 | 0.000 | 0.000 | 0.000 | 0.000 | 0.000 | 0.000 | 323 | 12.9 |
| 29.2 | 0.000 | 0.000 | 0.452 | 0.000 | 0.000 | 0.000 | 0.000 | 0.000 | 0.000 | 0.000 | 0.000 | 544 | 21.6 |
| 29.4 | 0.000 | 0.000 | 0.342 | 0.000 | 0.000 | 0.000 | 0.000 | 0.000 | 0.000 | 0.000 | 0.000 | 493 | 19.6 |
| 29.6 | 0.000 | 0.000 | 0.044 | 0.000 | 0.000 | 0.000 | 0.000 | 0.000 | 0.000 | 0.000 | 0.000 | 242 | 9.62 |
| 29.8 | 0.000 | 0.000 | 0.001 | 0.000 | 0.000 | 0.000 | 0.000 | 0.000 | 0.000 | 0.000 | 0.000 | 64.1 | 2.55 |

The peaks at 1.5 keV are below. A peak's place in LAK is the energy that has the same share of the electrons above it.

| Phase | Binding energy (eV) | In LAK (eV) | Height (b/eV per atom) | Made of |
| --- | --- | --- | --- | --- |
| KV2AgO6 | 0.2 ± <0.1 | 0.2 | 794 | Ag d 96% |
| KV2AgO6 | 1.2 ± <0.1 | 1.2 | 1250 | Ag d 98% |
| KV2AgO6 | 4.1 ± <0.1 | 4.1 | 322 | Ag d 59%, O p 14%, V d 11% |
| KV2AgO6 | 12.0 ± 0.2 | 12.2 | 705 | K p 99% |
| KV2AgO6 | 18.0 ± 0.5 | 18.5 | 889 | O s 91% |
| KV2AgO6 | 18.9 ± 0.6 | 19.5 | 476 | O s 91% |
| KV2AgO6 | 29.3 ± 0.5 | 29.8 | 559 | K s 100% |

### RbVO3, a competing phase

In r²SCAN, on a 5×5×3 mesh, the highest filled level is at 0.5168 eV. The settings and the last cycles are below, and then, as a sample of VASP's projections, those of the highest filled band at the first k-point. The atoms are 12 O, 4 V, 4 Rb, in that order.

```
ENCUT = 500
ISMEAR = 0
SIGMA = 0.03
METAGGA = R2SCAN
LORBIT = 1
RWIGS = 0.85 1.45 1.45

       N       E                     dE             d eps       ncg     rms          rms(c)
DAV:  12    -0.252206916658E+03    0.34717E-03   -0.60223E-04  5472   0.199E-01    0.151E-01
DAV:  13    -0.252206915683E+03    0.97498E-06   -0.29447E-05  2784   0.918E-02
   1 F= -.25220692E+03 E0= -.25220692E+03  d E =-.161484E-64

band    80 # energy    0.38267374 # occ.  2.00000000
ion      s     py     pz     px    dxy    dyz    dz2    dxz  x2-y2  fy3x2   fxyz   fyz2    fz3   fxz2   fzx2    fx3    tot
    1  0.000  0.029  0.034  0.000  0.000  0.000  0.000  0.000  0.000  0.000  0.000  0.000  0.000  0.000  0.000  0.000  0.062
    2  0.000  0.029  0.034  0.000  0.000  0.000  0.000  0.000  0.000  0.000  0.000  0.000  0.000  0.000  0.000  0.000  0.062
    3  0.000  0.029  0.034  0.000  0.000  0.000  0.000  0.000  0.000  0.000  0.000  0.000  0.000  0.000  0.000  0.000  0.062
    4  0.000  0.029  0.034  0.000  0.000  0.000  0.000  0.000  0.000  0.000  0.000  0.000  0.000  0.000  0.000  0.000  0.062
    5  0.000  0.000  0.097  0.000  0.000  0.000  0.000  0.000  0.000  0.000  0.000  0.000  0.000  0.000  0.000  0.000  0.097
    6  0.000  0.000  0.097  0.000  0.000  0.000  0.000  0.000  0.000  0.000  0.000  0.000  0.000  0.000  0.000  0.000  0.097
    7  0.000  0.000  0.097  0.000  0.000  0.000  0.000  0.000  0.000  0.000  0.000  0.000  0.000  0.000  0.000  0.000  0.097
    8  0.000  0.000  0.097  0.000  0.000  0.000  0.000  0.000  0.000  0.000  0.000  0.000  0.000  0.000  0.000  0.000  0.097
    9  0.000  0.000  0.015  0.000  0.000  0.000  0.000  0.000  0.000  0.000  0.000  0.000  0.000  0.000  0.000  0.000  0.015
   10  0.000  0.000  0.015  0.000  0.000  0.000  0.000  0.000  0.000  0.000  0.000  0.000  0.000  0.000  0.000  0.000  0.015
   11  0.000  0.000  0.015  0.000  0.000  0.000  0.000  0.000  0.000  0.000  0.000  0.000  0.000  0.000  0.000  0.000  0.015
   12  0.000  0.000  0.015  0.000  0.000  0.000  0.000  0.000  0.000  0.000  0.000  0.000  0.000  0.000  0.000  0.000  0.015
   13  0.000  0.000  0.004  0.000  0.000  0.005  0.000  0.001  0.000  0.000  0.000  0.000  0.010  0.000  0.002  0.000  0.023
   14  0.000  0.000  0.004  0.000  0.000  0.005  0.000  0.001  0.000  0.000  0.000  0.000  0.010  0.000  0.002  0.000  0.023
   15  0.000  0.000  0.004  0.000  0.000  0.005  0.000  0.001  0.000  0.000  0.000  0.000  0.010  0.000  0.002  0.000  0.023
   16  0.000  0.000  0.004  0.000  0.000  0.005  0.000  0.001  0.000  0.000  0.000  0.000  0.010  0.000  0.002  0.000  0.023
   17 -0.000  0.000  0.000  0.000  0.000  0.000  0.000  0.000  0.000  0.000  0.000  0.000  0.000  0.000  0.000  0.000  0.000
   18 -0.000  0.000  0.000  0.000  0.000  0.000  0.000  0.000  0.000  0.000  0.000  0.000  0.000  0.000  0.000  0.000  0.000
   19  0.000  0.000  0.000  0.000  0.000  0.000  0.000  0.000  0.000  0.000  0.000  0.000  0.000  0.000  0.000  0.000  0.000
   20 -0.000  0.000  0.000  0.000  0.000  0.000  0.000  0.000  0.000  0.000  0.000  0.000  0.000  0.000  0.000  0.000  0.000
tot   -0.000  0.115  0.601  0.000  0.000  0.019  0.000  0.006  0.000  0.000  0.001  0.000  0.042  0.000  0.008  0.000  0.791
```

In LAK, on a 5×5×3 mesh, the highest filled level is at 0.5736 eV. The settings and the last cycles are below, and then, as a sample of VASP's projections, those of the highest filled band at the first k-point. The atoms are 12 O, 4 V, 4 Rb, in that order.

```
ENCUT = 500
ISMEAR = 0
SIGMA = 0.03
METAGGA = LAK
LORBIT = 1
RWIGS = 0.85 1.45 1.45

       N       E                     dE             d eps       ncg     rms          rms(c)
DAV:  25    -0.511389438596E+02    0.54863E-04   -0.21503E-04  3360   0.816E-02    0.819E-02
DAV:  26    -0.511389245013E+02    0.19358E-04   -0.98551E-05  2912   0.891E-02
   1 F= -.51138925E+02 E0= -.51138925E+02  d E =-.204128E-60

band    80 # energy    0.45199601 # occ.  2.00000000
ion      s     py     pz     px    dxy    dyz    dz2    dxz  x2-y2  fy3x2   fxyz   fyz2    fz3   fxz2   fzx2    fx3    tot
    1  0.000  0.028  0.033  0.000  0.000  0.000  0.000  0.000  0.000  0.000  0.000  0.000  0.000  0.000  0.000  0.000  0.061
    2  0.000  0.028  0.033  0.000  0.000  0.000  0.000  0.000  0.000  0.000  0.000  0.000  0.000  0.000  0.000  0.000  0.061
    3  0.000  0.028  0.033  0.000  0.000  0.000  0.000  0.000  0.000  0.000  0.000  0.000  0.000  0.000  0.000  0.000  0.061
    4  0.000  0.028  0.033  0.000  0.000  0.000  0.000  0.000  0.000  0.000  0.000  0.000  0.000  0.000  0.000  0.000  0.061
    5  0.000  0.000  0.098  0.000  0.000  0.000  0.000  0.000  0.000  0.000  0.000  0.000  0.000  0.000  0.000  0.000  0.098
    6  0.000  0.000  0.098  0.000  0.000  0.000  0.000  0.000  0.000  0.000  0.000  0.000  0.000  0.000  0.000  0.000  0.098
    7  0.000  0.000  0.098  0.000  0.000  0.000  0.000  0.000  0.000  0.000  0.000  0.000  0.000  0.000  0.000  0.000  0.098
    8  0.000  0.000  0.098  0.000  0.000  0.000  0.000  0.000  0.000  0.000  0.000  0.000  0.000  0.000  0.000  0.000  0.098
    9  0.000  0.000  0.015  0.000  0.000  0.000  0.000  0.000  0.000  0.000  0.000  0.000  0.000  0.000  0.000  0.000  0.015
   10  0.000  0.000  0.015  0.000  0.000  0.000  0.000  0.000  0.000  0.000  0.000  0.000  0.000  0.000  0.000  0.000  0.015
   11  0.000  0.000  0.015  0.000  0.000  0.000  0.000  0.000  0.000  0.000  0.000  0.000  0.000  0.000  0.000  0.000  0.015
   12  0.000  0.000  0.015  0.000  0.000  0.000  0.000  0.000  0.000  0.000  0.000  0.000  0.000  0.000  0.000  0.000  0.015
   13  0.000  0.000  0.004  0.000  0.000  0.005  0.000  0.001  0.000  0.000  0.000  0.000  0.010  0.000  0.002  0.000  0.023
   14  0.000  0.000  0.004  0.000  0.000  0.005  0.000  0.001  0.000  0.000  0.000  0.000  0.010  0.000  0.002  0.000  0.023
   15  0.000  0.000  0.004  0.000  0.000  0.005  0.000  0.001  0.000  0.000  0.000  0.000  0.010  0.000  0.002  0.000  0.023
   16  0.000  0.000  0.004  0.000  0.000  0.005  0.000  0.001  0.000  0.000  0.000  0.000  0.010  0.000  0.002  0.000  0.023
   17  0.000  0.000  0.000  0.000  0.000  0.000  0.000  0.000  0.000  0.000  0.000  0.000  0.000  0.000  0.000  0.000  0.000
   18  0.000  0.000  0.000  0.000  0.000  0.000  0.000  0.000  0.000  0.000  0.000  0.000  0.000  0.000  0.000  0.000  0.000
   19  0.000  0.000  0.000  0.000  0.000  0.000  0.000  0.000  0.000  0.000  0.000  0.000  0.000  0.000  0.000  0.000  0.000
   20  0.000  0.000  0.000  0.000  0.000  0.000  0.000  0.000  0.000  0.000  0.000  0.000  0.000  0.000  0.000  0.000  0.000
tot    0.000  0.112  0.601  0.000  0.000  0.019  0.000  0.006  0.000  0.000  0.001  0.000  0.042  0.000  0.008  0.000  0.790
```

The filled states of r²SCAN, per eV and atom, summed from VASP's projections with a Gaussian of standard deviation 0.15 eV, and the two spectra in barns per eV and atom, are below. Rows with next to no filled states are left out.

| Binding energy (eV) | O s | O p | V s | V p | V d | V f | Rb s | Rb p | At 1.5 keV | At 6 keV |
| --- | --- | --- | --- | --- | --- | --- | --- | --- | --- | --- |
| -0.4 | 0.000 | 0.003 | 0.000 | 0.000 | 0.000 | 0.000 | 0.000 | 0.000 | 6.09 | 0.0641 |
| -0.2 | 0.000 | 0.077 | 0.000 | 0.003 | 0.001 | 0.005 | 0.000 | 0.000 | 22.4 | 0.242 |
| 0.0 | 0.001 | 0.423 | 0.001 | 0.017 | 0.006 | 0.029 | 0.000 | 0.003 | 49.4 | 0.542 |
| 0.2 | 0.001 | 0.703 | 0.002 | 0.027 | 0.014 | 0.049 | 0.000 | 0.006 | 68.5 | 0.76 |
| 0.4 | 0.001 | 0.500 | 0.001 | 0.020 | 0.014 | 0.034 | 0.000 | 0.004 | 69.1 | 0.776 |
| 0.6 | 0.001 | 0.397 | 0.003 | 0.019 | 0.017 | 0.025 | 0.000 | 0.002 | 70.3 | 0.851 |
| 0.8 | 0.002 | 0.521 | 0.008 | 0.032 | 0.033 | 0.029 | 0.000 | 0.004 | 90.1 | 1.26 |
| 1.0 | 0.004 | 0.640 | 0.020 | 0.055 | 0.061 | 0.027 | 0.000 | 0.008 | 121 | 1.91 |
| 1.2 | 0.005 | 0.700 | 0.030 | 0.068 | 0.091 | 0.025 | 0.001 | 0.010 | 144 | 2.42 |
| 1.4 | 0.005 | 0.624 | 0.033 | 0.065 | 0.109 | 0.018 | 0.001 | 0.010 | 148 | 2.54 |
| 1.6 | 0.005 | 0.529 | 0.025 | 0.055 | 0.136 | 0.014 | 0.001 | 0.009 | 139 | 2.32 |
| 1.8 | 0.005 | 0.447 | 0.017 | 0.043 | 0.164 | 0.011 | 0.000 | 0.008 | 126 | 2 |
| 2.0 | 0.006 | 0.416 | 0.017 | 0.030 | 0.197 | 0.011 | 0.000 | 0.007 | 122 | 1.86 |
| 2.2 | 0.006 | 0.457 | 0.022 | 0.022 | 0.238 | 0.013 | 0.000 | 0.010 | 126 | 1.9 |
| 2.4 | 0.006 | 0.536 | 0.026 | 0.017 | 0.287 | 0.014 | 0.001 | 0.015 | 128 | 1.92 |
| 2.6 | 0.004 | 0.444 | 0.018 | 0.012 | 0.247 | 0.011 | 0.001 | 0.014 | 121 | 1.74 |
| 2.8 | 0.003 | 0.395 | 0.007 | 0.009 | 0.238 | 0.007 | 0.001 | 0.014 | 112 | 1.51 |
| 3.0 | 0.003 | 0.454 | 0.003 | 0.006 | 0.282 | 0.007 | 0.001 | 0.019 | 106 | 1.38 |
| 3.2 | 0.002 | 0.411 | 0.004 | 0.004 | 0.256 | 0.007 | 0.002 | 0.017 | 89.5 | 1.19 |
| 3.4 | 0.001 | 0.189 | 0.002 | 0.002 | 0.118 | 0.004 | 0.001 | 0.006 | 66.2 | 0.962 |
| 3.6 | 0.000 | 0.091 | 0.011 | 0.007 | 0.053 | 0.004 | 0.000 | 0.001 | 68.3 | 1.16 |
| 3.8 | 0.000 | 0.364 | 0.050 | 0.040 | 0.224 | 0.020 | 0.000 | 0.002 | 97.3 | 1.7 |
| 4.0 | 0.000 | 0.476 | 0.047 | 0.054 | 0.328 | 0.025 | 0.000 | 0.002 | 101 | 1.68 |
| 4.2 | 0.000 | 0.138 | 0.009 | 0.016 | 0.104 | 0.007 | 0.000 | 0.001 | 61.1 | 0.948 |
| 4.4 | 0.000 | 0.008 | 0.000 | 0.001 | 0.006 | 0.000 | 0.000 | 0.000 | 20.7 | 0.3 |
| 7.4 | 0.000 | 0.000 | 0.000 | 0.000 | 0.000 | 0.000 | 0.000 | 0.001 | 75.7 | 2.23 |
| 7.6 | 0.000 | 0.000 | 0.000 | 0.000 | 0.000 | 0.000 | 0.000 | 0.045 | 363 | 10.7 |
| 7.8 | 0.001 | 0.004 | 0.000 | 0.000 | 0.001 | 0.000 | 0.000 | 0.535 | 1020 | 30 |
| 8.0 | 0.004 | 0.013 | 0.001 | 0.001 | 0.005 | 0.001 | 0.000 | 1.539 | 1760 | 51.6 |
| 8.2 | 0.006 | 0.017 | 0.001 | 0.001 | 0.007 | 0.001 | 0.000 | 1.675 | 1940 | 57.1 |
| 8.4 | 0.004 | 0.011 | 0.000 | 0.001 | 0.005 | 0.001 | 0.000 | 1.048 | 1420 | 41.8 |
| 8.6 | 0.001 | 0.003 | 0.000 | 0.000 | 0.001 | 0.000 | 0.000 | 0.256 | 681 | 20 |
| 8.8 | 0.000 | 0.000 | 0.000 | 0.000 | 0.000 | 0.000 | 0.000 | 0.015 | 204 | 6 |
| 15.8 | 0.012 | 0.000 | 0.000 | 0.001 | 0.002 | 0.000 | 0.000 | 0.000 | 127 | 2.44 |
| 16.0 | 0.213 | 0.001 | 0.002 | 0.025 | 0.032 | 0.006 | 0.000 | 0.000 | 392 | 7.57 |
| 16.2 | 0.760 | 0.005 | 0.009 | 0.089 | 0.111 | 0.021 | 0.000 | 0.001 | 738 | 14.4 |
| 16.4 | 0.913 | 0.006 | 0.033 | 0.093 | 0.114 | 0.033 | 0.001 | 0.002 | 908 | 17.9 |
| 16.6 | 0.785 | 0.005 | 0.052 | 0.065 | 0.080 | 0.035 | 0.001 | 0.002 | 756 | 15.1 |
| 16.8 | 0.220 | 0.002 | 0.016 | 0.017 | 0.021 | 0.010 | 0.000 | 0.001 | 415 | 8.39 |
| 17.0 | 0.015 | 0.000 | 0.001 | 0.001 | 0.001 | 0.001 | 0.000 | 0.000 | 180 | 3.62 |
| 17.2 | 0.063 | 0.000 | 0.001 | 0.006 | 0.008 | 0.002 | 0.000 | 0.000 | 193 | 3.83 |
| 17.4 | 0.336 | 0.001 | 0.011 | 0.030 | 0.037 | 0.011 | 0.000 | 0.000 | 365 | 7.34 |
| 17.6 | 0.550 | 0.001 | 0.038 | 0.038 | 0.045 | 0.024 | 0.000 | 0.001 | 484 | 9.89 |
| 17.8 | 0.404 | 0.001 | 0.043 | 0.020 | 0.021 | 0.022 | 0.001 | 0.001 | 403 | 8.38 |
| 18.0 | 0.097 | 0.000 | 0.012 | 0.004 | 0.004 | 0.006 | 0.000 | 0.000 | 207 | 4.36 |
| 18.2 | 0.005 | 0.000 | 0.001 | 0.000 | 0.000 | 0.000 | 0.000 | 0.000 | 63.7 | 1.35 |
| 24.0 | 0.000 | 0.000 | 0.000 | 0.000 | 0.000 | 0.000 | 0.001 | 0.000 | 98.7 | 6.13 |
| 24.2 | 0.000 | 0.000 | 0.000 | 0.000 | 0.000 | 0.000 | 0.069 | 0.000 | 390 | 24.2 |
| 24.4 | 0.000 | 0.000 | 0.000 | 0.000 | 0.000 | 0.000 | 0.597 | 0.000 | 837 | 52 |
| 24.6 | 0.000 | 0.000 | 0.000 | 0.000 | 0.000 | 0.000 | 0.922 | 0.000 | 976 | 60.6 |
| 24.8 | 0.000 | 0.000 | 0.000 | 0.000 | 0.000 | 0.000 | 0.253 | 0.000 | 619 | 38.4 |
| 25.0 | 0.000 | 0.000 | 0.000 | 0.000 | 0.000 | 0.000 | 0.012 | 0.000 | 213 | 13.2 |

The peaks at 1.5 keV are below. A peak's place in LAK is the energy that has the same share of the electrons above it.

| Phase | Binding energy (eV) | In LAK (eV) | Height (b/eV per atom) | Made of |
| --- | --- | --- | --- | --- |
| RbVO3 | 1.3 ± <0.1 | 1.3 | 149 | O p 35%, V p 23%, Rb p 14%, V s 14% |
| RbVO3 | 3.9 ± <0.1 | 3.9 | 105 | V d 29%, O p 25%, V s 25%, V p 18% |
| RbVO3 | 8.1 ± 0.1 | 8.2 | 1950 | Rb p 100% |
| RbVO3 | 16.4 ± 0.5 | 16.9 | 908 | O s 91% |
| RbVO3 | 17.6 ± 0.5 | 18.1 | 484 | O s 91% |
| RbVO3 | 24.6 ± 0.1 | 24.7 | 976 | Rb s 100% |

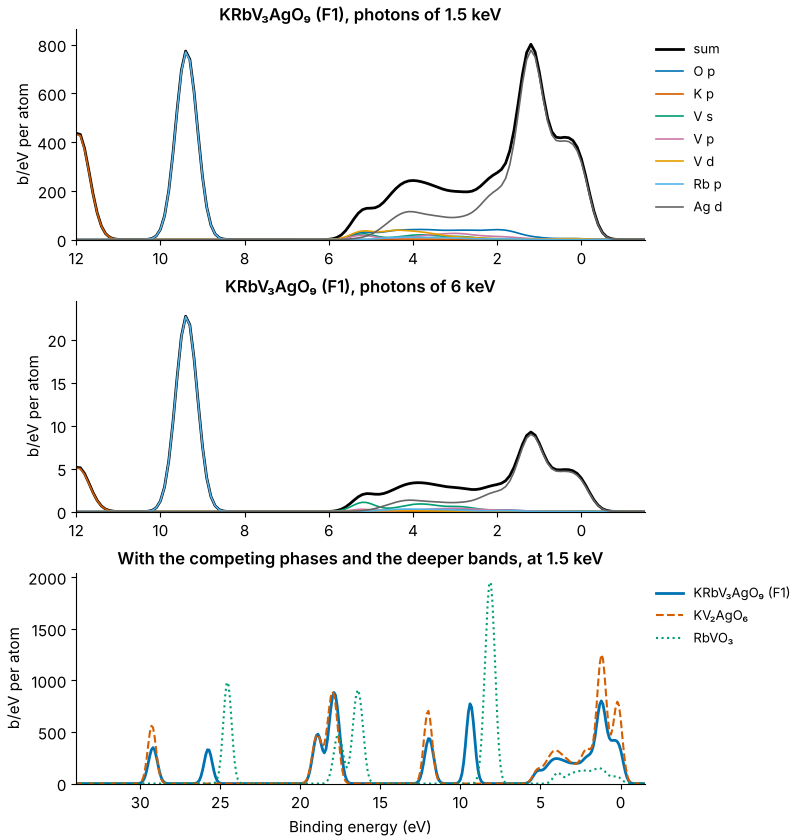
The valence photoemission of KRbV3AgO9 (F1) in r²SCAN without spin–orbit coupling, by orbital at two photon energies, and beside its competing phases. Each crystal's energies are counted from its own valence top, or Fermi level if it has no gap, and lines are drawn 0.6 eV wide. The first two panels are scaled to the upper band, so a deeper peak may run off them.

### Wall times

Each is the whole time from the start to the converged result. Like runs can differ several times over from one machine to another.

```
VASP, r²SCAN, valence states, KRbV3AgO9 (F1-1), 60 atoms, 500 eV, 3×3×3 k-points: 34.1 min on 16 virtual CPU cores (AMD EPYC)
VASP, LAK, valence states, KRbV3AgO9 (F1-1), 60 atoms, 500 eV, 3×3×3 k-points: 29.1 min on 16 virtual CPU cores (AMD EPYC)
VASP, r²SCAN, valence states, KV2AgO6, 20 atoms, 500 eV, 5×4×4 k-points: 2.5 min on 16 virtual CPU cores (AMD EPYC)
VASP, LAK, valence states, KV2AgO6, 20 atoms, 500 eV, 5×4×4 k-points: 4.7 min on 16 virtual CPU cores (Intel(R) Xeon(R) Processor @ 2.80GHz)
VASP, r²SCAN, valence states, RbVO3, 20 atoms, 500 eV, 5×5×3 k-points: 5.3 min on 16 virtual CPU cores (Intel(R) Xeon(R) Processor @ 2.80GHz)
VASP, LAK, valence states, RbVO3, 20 atoms, 500 eV, 5×5×3 k-points: 6.3 min on 16 virtual CPU cores (AMD EPYC)
```

## Band edges against the vacuum of KRbV₃AgO₉, polymorph F1

### Set-up

The slabs are cut from F1-1, the ordering of polymorph F1 that stands for the most weight at 300 K, 81%. The slabs are those of the surface energies, with the same indices.

A crystal's levels have no zero of their own, so a slab ties them to the vacuum. A thin slab's own levels are moved by its faces and by confinement, so the crystal's edges are carried into it instead, by the potential at the cores of the atoms in its middle. The ionisation energy runs from the valence top to the vacuum, and the electron affinity from the conduction bottom. Both depend on the face, through its dipole.

### The crystal

In r²SCAN+rVV10 on a 3×3×2 mesh, VASP printed the potential at each atom's core, and the levels at the k-points of the two edges:

```
 average (electrostatic) potential at core
       1-121.2755       2-121.2379       3-121.1142       4-121.2379       5-121.7827
       6-121.7664       7-121.7827       8-121.8079       9-121.2306      10-121.3524
      11-121.2306      12-121.2321      13-121.2379      14-121.2755      15-121.2379
      16-121.1142      17-121.7664      18-121.7827      19-121.8079      20-121.7827
      21-121.3524      22-121.2306      23-121.2321      24-121.2306      25-121.1142
      26-121.1142      27-121.2755      28-121.2755      29-121.8079      30-121.8079
      31-121.7664      32-121.7664      33-121.2321      34-121.2321      35-121.3524
      36-121.3524      37 -82.3050      38 -82.0828      39 -82.0828      40 -82.3050
      41-104.9940      42-104.9512      43-104.9491      44-104.9512      45-104.9512
      46-104.9940      47-104.9512      48-104.9491      49-104.9491      50-104.9491
      51-104.9940      52-104.9940      53 -57.1094      54 -57.1094      55 -57.1094
      56 -57.1094      57 -94.7129      58 -94.7129      59 -94.7129      60 -94.7129

 k-point     4 :      -0.3333    0.3333    0.0000
  band No.  band energies     occupation 
    258       2.0295      2.00000
    259       2.0958      2.00000
    260       2.1159      2.00000
    261       4.3480      0.00000
    262       4.3522      0.00000
    263       4.4258      0.00000

 k-point     1 :       0.0000    0.0000    0.0000
  band No.  band energies     occupation 
    258       2.0438      2.00000
    259       2.0789      2.00000
    260       2.1144      2.00000
    261       4.2710      0.00000
    262       4.3612      0.00000
    263       4.4135      0.00000
```

The highest filled level is 2.116 eV and the lowest empty one 4.271, on the crystal's own zero. The band structure of this state, which has more k-points and is given with its DFT results, found its top 0.000 eV above the mesh's, so at 2.116 eV, and a gap of 2.154.

### The (1 1 −1) face

The slab has 120 atoms in 2 repeats of the crystal, and as cut is 14.4 Å thick. No thicker one was run in DFT.

This is VASP's electrostatic energy of an electron, averaged over planes, on the slab's own zero. Each pair is a height above the slab's middle in Å and the energy in eV.

```
−14.63 4.025; −14.13 4.025; −13.63 4.025; −13.13 4.025; −12.63 4.025; −12.13 4.024; −11.63 4.024; −11.13 4.024; −10.63 4.023; −10.13 4.022; −9.63 4.020; −9.13 4.013; −8.63 3.983; −8.13 3.814; −7.63 2.721; −7.13 −1.114; −6.63 −4.027; −6.13 −5.042; −5.63 −5.133; −5.13 −7.025; −4.63 −6.478; −4.13 −1.692; −3.63 0.669; −3.13 −3.134; −2.63 −7.660; −2.13 −5.718; −1.63 −5.111; −1.13 −4.470; −0.63 −3.918; −0.13 −1.288; 0.37 −2.576; 0.87 −4.353; 1.37 −4.732; 1.87 −4.989; 2.37 −7.308; 2.87 −5.779; 3.37 −0.801; 3.87 0.213; 4.37 −3.943; 4.87 −7.898; 5.37 −5.435; 5.87 −5.210; 6.37 −4.723; 6.87 −2.863; 7.37 0.971; 7.87 3.513; 8.37 3.932; 8.87 4.004; 9.37 4.018; 9.87 4.021; 10.37 4.022; 10.87 4.023; 11.37 4.024; 11.87 4.024; 12.37 4.025; 12.87 4.025; 13.37 4.025; 13.87 4.025; 14.37 4.025; 14.87 4.025
```

The vacuum level, read 1.5 Å from the cell's edge, is 4.025 eV. It changes by 0.000 eV over the next 0.7 Å inward.

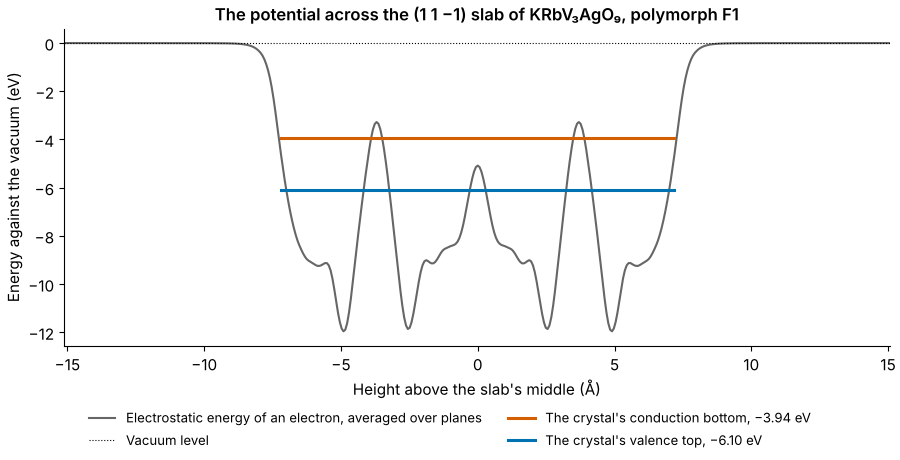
The potential across the (1 1 −1) slab in r²SCAN+rVV10, with the crystal's band edges placed on it.

VASP printed the potential at each atom's core, and the levels at the k-points of the slab's highest filled one and its lowest empty one:

```
 average (electrostatic) potential at core
       1-125.1668       2-125.4185       3-125.1751       4-125.3347       5-125.2771
       6-125.0257       7-125.1666       8-125.2678       9-125.2953      10-125.8841
      11-125.8327      12-125.8307      13-125.8286      14-125.8646      15-125.8021
      16-125.4465      17-125.3626      18-125.3251      19-125.1654      20-125.2803
      21-125.3065      22-125.8687      23-125.9808      24-126.0043      25-126.0274
      26-125.9395      27-126.0074      28-125.4343      29-125.5227      30-125.4486
      31-125.2681      32-125.4629      33-125.4301      34-125.3957      35-125.5531
      36-125.4170      37-125.4171      38-125.5531      39-125.3956      40-125.4300
      41-125.4629      42-125.2681      43-125.4487      44-125.5227      45-125.4342
      46-126.0073      47-125.9395      48-126.0274      49-126.0043      50-125.9808
      51-125.8688      52-125.3065      53-125.2803      54-125.1654      55-125.3251
      56-125.3626      57-125.4465      58-125.8020      59-125.8646      60-125.8285
      61-125.8308      62-125.8327      63-125.8841      64-125.2953      65-125.2678
      66-125.1667      67-125.0256      68-125.2771      69-125.3347      70-125.1750
      71-125.4185      72-125.1668      73 -87.3476      74 -86.8706      75 -86.4901
      76 -86.2591      77 -86.2592      78 -86.4901      79 -86.8707      80 -87.3477
      81-108.9844      82-109.1239      83-108.9275      84-109.0329      85-109.0569
      86-109.0246      87-109.1584      88-109.0792      89-109.1814      90-109.1105
      91-109.1485      92-109.1802      93-109.1802      94-109.1484      95-109.1105
      96-109.1813      97-109.0793      98-109.1583      99-109.0246     100-109.0569
     101-109.0330     102-108.9274     103-109.1239     104-108.9844     105 -61.6695
     106 -61.5724     107 -61.2718     108 -61.3110     109 -61.3111     110 -61.2718
     111 -61.5725     112 -61.6695     113 -99.1910     114 -99.1136     115 -98.8926
     116 -98.8577     117 -98.8577     118 -98.8926     119 -99.1137     120 -99.1910

 k-point     2 :       0.5000    0.0000    0.0000
  band No.  band energies     occupation 
    518      -2.1116      2.00000
    519      -2.0880      2.00000
    520      -2.0397      2.00000
    521       0.1389      0.00000
    522       0.1532      0.00000
    523       0.1883      0.00000

 k-point     1 :       0.0000    0.0000    0.0000
  band No.  band energies     occupation 
    518      -2.1164      2.00000
    519      -2.0780      2.00000
    520      -2.0536      2.00000
    521       0.1094      0.00000
    522       0.1527      0.00000
    523       0.2181      0.00000
```

The potential at each atom's core, in eV, is compared with that at the same site of the crystal. The atoms marked as inner give the shift between the two zeros, and the others show how far the face's influence reaches.

| Atom | Height (Å) | In the slab | In the crystal | Shift | Inner |
| --- | --- | --- | --- | --- | --- |
| O 1 | −7.27 | −125.167 | −121.231 | −3.936 |  |
| O 2 | −7.05 | −125.418 | −121.352 | −4.066 |  |
| O 3 | −6.99 | −125.175 | −121.232 | −3.943 |  |
| K 73 | −6.83 | −87.348 | −82.083 | −5.265 |  |
| Ag 113 | −6.65 | −99.191 | −94.713 | −4.478 |  |
| O 4 | −6.57 | −125.335 | −121.238 | −4.097 |  |
| O 6 | −6.55 | −125.026 | −121.114 | −3.912 |  |
| Ag 114 | −6.49 | −99.114 | −94.713 | −4.401 |  |
| O 5 | −6.35 | −125.277 | −121.275 | −4.002 |  |
| V 81 | −5.96 | −108.984 | −104.994 | −3.990 |  |
| V 82 | −5.94 | −109.124 | −104.951 | −4.173 |  |
| O 7 | −5.91 | −125.167 | −121.232 | −3.934 |  |
| V 83 | −5.88 | −108.927 | −104.949 | −3.978 |  |
| O 8 | −5.86 | −125.268 | −121.352 | −3.915 |  |
| O 9 | −5.53 | −125.295 | −121.231 | −4.065 |  |
| K 74 | −5.15 | −86.871 | −82.305 | −4.566 |  |
| Rb 106 | −5.10 | −61.572 | −57.109 | −4.463 |  |
| Rb 105 | −5.08 | −61.669 | −57.109 | −4.560 |  |
| O 10 | −5.06 | −125.884 | −121.766 | −4.118 |  |
| O 12 | −4.95 | −125.831 | −121.808 | −4.023 |  |
| O 11 | −4.95 | −125.833 | −121.783 | −4.050 |  |
| O 13 | −4.89 | −125.829 | −121.808 | −4.021 |  |
| V 84 | −4.81 | −109.033 | −104.949 | −4.084 |  |
| O 14 | −4.74 | −125.865 | −121.783 | −4.082 |  |
| O 15 | −4.73 | −125.802 | −121.766 | −4.036 |  |
| V 85 | −4.69 | −109.057 | −104.951 | −4.106 |  |
| V 86 | −4.51 | −109.025 | −104.994 | −4.031 |  |
| O 16 | −4.41 | −125.447 | −121.275 | −4.171 |  |
| O 17 | −4.16 | −125.363 | −121.238 | −4.125 |  |
| O 18 | −4.11 | −125.325 | −121.114 | −4.211 |  |
| O 19 | −3.29 | −125.165 | −121.114 | −4.051 |  |
| O 20 | −3.21 | −125.280 | −121.238 | −4.042 |  |
| O 21 | −2.94 | −125.306 | −121.275 | −4.031 |  |
| V 87 | −2.87 | −109.158 | −104.994 | −4.164 |  |
| O 22 | −2.77 | −125.869 | −121.766 | −4.102 |  |
| V 88 | −2.75 | −109.079 | −104.951 | −4.128 |  |
| O 23 | −2.68 | −125.981 | −121.783 | −4.198 | yes |
| V 89 | −2.61 | −109.181 | −104.949 | −4.232 | yes |
| O 24 | −2.52 | −126.004 | −121.808 | −4.196 | yes |
| O 25 | −2.49 | −126.027 | −121.808 | −4.219 | yes |
| O 26 | −2.46 | −125.939 | −121.783 | −4.157 | yes |
| O 27 | −2.39 | −126.007 | −121.766 | −4.241 | yes |
| Rb 107 | −2.29 | −61.272 | −57.109 | −4.162 | yes |
| K 75 | −2.26 | −86.490 | −82.305 | −4.185 | yes |
| Rb 108 | −2.21 | −61.311 | −57.109 | −4.202 | yes |
| O 28 | −1.82 | −125.434 | −121.231 | −4.204 | yes |
| V 90 | −1.58 | −109.111 | −104.949 | −4.161 | yes |
| O 29 | −1.54 | −125.523 | −121.352 | −4.170 | yes |
| V 91 | −1.47 | −109.148 | −104.951 | −4.197 | yes |
| O 30 | −1.44 | −125.449 | −121.232 | −4.216 | yes |
| V 92 | −1.43 | −109.180 | −104.994 | −4.186 | yes |
| O 31 | −0.89 | −125.268 | −121.114 | −4.154 | yes |
| O 32 | −0.88 | −125.463 | −121.275 | −4.187 | yes |
| Ag 115 | −0.83 | −98.893 | −94.713 | −4.180 | yes |
| O 33 | −0.73 | −125.430 | −121.238 | −4.192 | yes |
| Ag 116 | −0.69 | −98.858 | −94.713 | −4.145 | yes |
| K 76 | −0.65 | −86.259 | −82.083 | −4.176 | yes |
| O 34 | −0.44 | −125.396 | −121.232 | −4.164 | yes |
| O 35 | −0.37 | −125.553 | −121.352 | −4.201 | yes |
| O 36 | −0.20 | −125.417 | −121.231 | −4.186 | yes |
| O 37 | 0.20 | −125.417 | −121.231 | −4.187 | yes |
| O 38 | 0.37 | −125.553 | −121.352 | −4.201 | yes |
| O 39 | 0.44 | −125.396 | −121.232 | −4.163 | yes |
| K 77 | 0.65 | −86.259 | −82.083 | −4.176 | yes |
| Ag 117 | 0.69 | −98.858 | −94.713 | −4.145 | yes |
| O 40 | 0.73 | −125.430 | −121.238 | −4.192 | yes |
| Ag 118 | 0.83 | −98.893 | −94.713 | −4.180 | yes |
| O 41 | 0.88 | −125.463 | −121.275 | −4.187 | yes |
| O 42 | 0.89 | −125.268 | −121.114 | −4.154 | yes |
| V 93 | 1.43 | −109.180 | −104.994 | −4.186 | yes |
| O 43 | 1.44 | −125.449 | −121.232 | −4.217 | yes |
| V 94 | 1.47 | −109.148 | −104.951 | −4.197 | yes |
| O 44 | 1.54 | −125.523 | −121.352 | −4.170 | yes |
| V 95 | 1.58 | −109.111 | −104.949 | −4.161 | yes |
| O 45 | 1.82 | −125.434 | −121.231 | −4.204 | yes |
| Rb 109 | 2.21 | −61.311 | −57.109 | −4.202 | yes |
| K 78 | 2.26 | −86.490 | −82.305 | −4.185 | yes |
| Rb 110 | 2.29 | −61.272 | −57.109 | −4.162 | yes |
| O 46 | 2.39 | −126.007 | −121.766 | −4.241 | yes |
| O 47 | 2.46 | −125.939 | −121.783 | −4.157 | yes |
| O 48 | 2.49 | −126.027 | −121.808 | −4.219 | yes |
| O 49 | 2.52 | −126.004 | −121.808 | −4.196 | yes |
| V 96 | 2.61 | −109.181 | −104.949 | −4.232 | yes |
| O 50 | 2.68 | −125.981 | −121.783 | −4.198 | yes |
| V 97 | 2.75 | −109.079 | −104.951 | −4.128 |  |
| O 51 | 2.77 | −125.869 | −121.766 | −4.102 |  |
| V 98 | 2.87 | −109.158 | −104.994 | −4.164 |  |
| O 52 | 2.94 | −125.306 | −121.275 | −4.031 |  |
| O 53 | 3.21 | −125.280 | −121.238 | −4.042 |  |
| O 54 | 3.29 | −125.165 | −121.114 | −4.051 |  |
| O 55 | 4.11 | −125.325 | −121.114 | −4.211 |  |
| O 56 | 4.16 | −125.363 | −121.238 | −4.125 |  |
| O 57 | 4.41 | −125.447 | −121.275 | −4.171 |  |
| V 99 | 4.51 | −109.025 | −104.994 | −4.031 |  |
| V 100 | 4.69 | −109.057 | −104.951 | −4.106 |  |
| O 58 | 4.73 | −125.802 | −121.766 | −4.036 |  |
| O 59 | 4.74 | −125.865 | −121.783 | −4.082 |  |
| V 101 | 4.81 | −109.033 | −104.949 | −4.084 |  |
| O 60 | 4.89 | −125.829 | −121.808 | −4.021 |  |
| O 62 | 4.95 | −125.833 | −121.783 | −4.050 |  |
| O 61 | 4.95 | −125.831 | −121.808 | −4.023 |  |
| O 63 | 5.06 | −125.884 | −121.766 | −4.118 |  |
| Rb 112 | 5.08 | −61.669 | −57.109 | −4.560 |  |
| Rb 111 | 5.10 | −61.572 | −57.109 | −4.463 |  |
| K 79 | 5.15 | −86.871 | −82.305 | −4.566 |  |
| O 64 | 5.53 | −125.295 | −121.231 | −4.065 |  |
| O 65 | 5.86 | −125.268 | −121.352 | −3.915 |  |
| V 102 | 5.88 | −108.927 | −104.949 | −3.978 |  |
| O 66 | 5.91 | −125.167 | −121.232 | −3.935 |  |
| V 103 | 5.94 | −109.124 | −104.951 | −4.173 |  |
| V 104 | 5.96 | −108.984 | −104.994 | −3.990 |  |
| O 68 | 6.35 | −125.277 | −121.275 | −4.002 |  |
| Ag 119 | 6.49 | −99.114 | −94.713 | −4.401 |  |
| O 67 | 6.55 | −125.026 | −121.114 | −3.911 |  |
| O 69 | 6.57 | −125.335 | −121.238 | −4.097 |  |
| Ag 120 | 6.65 | −99.191 | −94.713 | −4.478 |  |
| K 80 | 6.83 | −87.348 | −82.083 | −5.265 |  |
| O 70 | 6.99 | −125.175 | −121.232 | −3.943 |  |
| O 71 | 7.05 | −125.418 | −121.352 | −4.066 |  |
| O 72 | 7.27 | −125.167 | −121.231 | −3.936 |  |

The 48 inner atoms' mean shift is −4.188 eV, with a scatter of 0.024.

So the crystal's valence top lies at 2.116 + (−4.188) = −2.072 eV on the slab's zero. The ionisation energy is 4.025 − (−2.072) = 6.097 eV. The electron affinity is that less the gap, 6.097 − 2.154 = 3.943 eV.

To test the mesh, the slab's starting geometry is run on 2×2×1 and on 3×3×1. The cores' potentials and the planar averages, on each in turn:

```
 average (electrostatic) potential at core
       1-125.1584       2-125.4467       3-125.2095       4-125.3159       5-125.2526
       6-125.0253       7-125.1882       8-125.2867       9-125.3326      10-125.8926
      11-125.8458      12-125.8470      13-125.8570      14-125.8846      15-125.8277
      16-125.4877      17-125.4019      18-125.3949      19-125.1914      20-125.3174
      21-125.3326      22-125.9194      23-126.0349      24-126.0544      25-126.0879
      26-125.9944      27-126.0672      28-125.4793      29-125.5594      30-125.5111
      31-125.3101      32-125.5143      33-125.4840      34-125.4386      35-125.6092
      36-125.4693      37-125.4693      38-125.6092      39-125.4386      40-125.4840
      41-125.5143      42-125.3102      43-125.5111      44-125.5593      45-125.4794
      46-126.0672      47-125.9944      48-126.0879      49-126.0544      50-126.0349
      51-125.9194      52-125.3325      53-125.3174      54-125.1914      55-125.3950
      56-125.4019      57-125.4877      58-125.8277      59-125.8846      60-125.8570
      61-125.8470      62-125.8458      63-125.8926      64-125.3326      65-125.2867
      66-125.1882      67-125.0253      68-125.2526      69-125.3158      70-125.2095
      71-125.4467      72-125.1584      73 -87.3144      74 -86.8657      75 -86.5354
      76 -86.3097      77 -86.3097      78 -86.5354      79 -86.8657      80 -87.3144
      81-108.9754      82-109.1293      83-108.9543      84-109.0540      85-109.1009
      86-109.0520      87-109.2004      88-109.1177      89-109.2444      90-109.1530
      91-109.2023      92-109.2320      93-109.2320      94-109.2023      95-109.1530
      96-109.2444      97-109.1177      98-109.2004      99-109.0520     100-109.1009
     101-109.0540     102-108.9543     103-109.1293     104-108.9754     105 -61.6698
     106 -61.5840     107 -61.3106     108 -61.3462     109 -61.3462     110 -61.3106
     111 -61.5840     112 -61.6698     113 -99.1971     114 -99.1117     115 -98.9439
     116 -98.8993     117 -98.8993     118 -98.9439     119 -99.1117     120 -99.1971

−13.63 4.055; −12.13 4.052; −10.63 4.051; −9.13 4.049; −7.63 2.797; −6.13 −5.098; −4.63 −6.397; −3.13 −3.155; −1.63 −5.164; −0.13 −1.338; 1.37 −4.784; 2.87 −5.801; 4.37 −3.927; 5.87 −5.244; 7.37 1.146; 8.87 4.042; 10.37 4.051; 11.87 4.051; 13.37 4.054

 average (electrostatic) potential at core
       1-125.1572       2-125.4451       3-125.2088       4-125.3143       5-125.2519
       6-125.0241       7-125.1890       8-125.2870       9-125.3320      10-125.8924
      11-125.8458      12-125.8474      13-125.8572      14-125.8839      15-125.8275
      16-125.4852      17-125.3992      18-125.3924      19-125.1894      20-125.3144
      21-125.3298      22-125.9179      23-126.0332      24-126.0530      25-126.0863
      26-125.9926      27-126.0656      28-125.4760      29-125.5558      30-125.5075
      31-125.3069      32-125.5102      33-125.4801      34-125.4354      35-125.6056
      36-125.4657      37-125.4657      38-125.6056      39-125.4354      40-125.4801
      41-125.5102      42-125.3069      43-125.5075      44-125.5558      45-125.4760
      46-126.0656      47-125.9926      48-126.0863      49-126.0530      50-126.0332
      51-125.9179      52-125.3298      53-125.3143      54-125.1894      55-125.3925
      56-125.3992      57-125.4852      58-125.8275      59-125.8839      60-125.8572
      61-125.8474      62-125.8458      63-125.8924      64-125.3320      65-125.2870
      66-125.1890      67-125.0241      68-125.2519      69-125.3143      70-125.2089
      71-125.4451      72-125.1572      73 -87.3141      74 -86.8644      75 -86.5328
      76 -86.3068      77 -86.3068      78 -86.5328      79 -86.8644      80 -87.3141
      81-108.9748      82-109.1286      83-108.9537      84-109.0532      85-109.0997
      86-109.0508      87-109.1979      88-109.1148      89-109.2415      90-109.1499
      91-109.1985      92-109.2285      93-109.2285      94-109.1985      95-109.1499
      96-109.2415      97-109.1148      98-109.1979      99-109.0508     100-109.0997
     101-109.0532     102-108.9537     103-109.1286     104-108.9749     105 -61.6690
     106 -61.5835     107 -61.3093     108 -61.3447     109 -61.3447     110 -61.3093
     111 -61.5835     112 -61.6690     113 -99.1958     114 -99.1104     115 -98.9399
     116 -98.8955     117 -98.8955     118 -98.9399     119 -99.1104     120 -99.1958

−13.63 4.054; −12.13 4.051; −10.63 4.049; −9.13 4.047; −7.63 2.796; −6.13 −5.097; −4.63 −6.396; −3.13 −3.154; −1.63 −5.162; −0.13 −1.336; 1.37 −4.782; 2.87 −5.799; 4.37 −3.926; 5.87 −5.243; 7.37 1.145; 8.87 4.041; 10.37 4.049; 11.87 4.050; 13.37 4.053
```

The vacuum level less the inner cores' mean is 4.055 − (−112.075) = 116.130 eV on the first, and 4.054 − (−112.072) = 116.126 on the second.

At each point of the relaxation the driver returned the mean vacuum level and the held cores' mean potential, in eV.

| Point | Vacuum | Cores | Difference |
| --- | --- | --- | --- |
| 1 | 4.055 | −112.075 | 116.130 |
| 2 | 4.025 | −112.025 | 116.050 |

For both energies the error in eV is 0.024 for the inner cores' scatter, 0.080 for the last step of the relaxation and 0.004 for the mesh, which combine as √(0.024² + 0.080² + 0.004²) = 0.084. The slab's highest filled level lies 0.03 eV above the crystal's valence top. Within the atoms' spheres it is 65% Ag d, 23% O p and 9% V d, with 2% on the 38% of the atoms that lie within 2.5 Å of the outermost. The slab's lowest empty level lies 0.03 eV above the crystal's conduction bottom. Within the atoms' spheres it is 82% V d and 13% O p, with 26% on the 38% of the atoms that lie within 2.5 Å of the outermost.

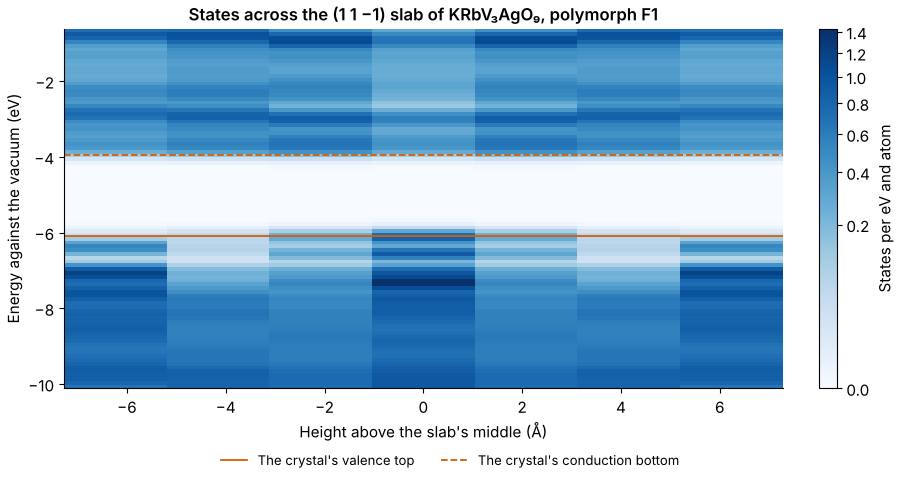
The density of states in slices across the (1 1 −1) slab in r²SCAN+rVV10, counting only what lies within the atoms' spheres, with each atom shared between its two nearest slices. It comes from a 2×2×1 mesh with each level broadened by a Gaussian of 0.1 eV, so edges are blurred and a wide band can show false dips. The colour scale is stretched at its low end, so that faint states show.

These are the states per eV and atom near the edges, by slices of height in Å, for the upper half of the slab. Energies are in eV from the crystal's valence top.

| Energy | −1.0 to 1.0 | 1.0 to 3.1 | 3.1 to 5.2 | 5.2 to 7.3 |
| --- | --- | --- | --- | --- |
| −2.37 | 0.702 | 0.574 | 0.570 | 0.848 |
| −2.17 | 0.808 | 0.561 | 0.642 | 0.815 |
| −1.97 | 0.889 | 0.560 | 0.667 | 0.810 |
| −1.77 | 0.901 | 0.506 | 0.602 | 0.731 |
| −1.57 | 0.851 | 0.482 | 0.578 | 0.989 |
| −1.37 | 1.070 | 0.459 | 0.388 | 0.842 |
| −1.17 | 1.398 | 0.478 | 0.243 | 0.784 |
| −0.97 | 0.957 | 0.334 | 0.241 | 1.206 |
| −0.77 | 0.326 | 0.113 | 0.084 | 0.432 |
| −0.57 | 0.564 | 0.190 | 0.028 | 0.067 |
| −0.37 | 0.658 | 0.221 | 0.074 | 0.465 |
| −0.17 | 0.424 | 0.148 | 0.059 | 0.327 |
| 0.03 | 0.756 | 0.248 | 0.053 | 0.032 |
| 0.23 | 0.047 | 0.015 | 0.003 | 0.001 |
| 0.43 | 0.000 | 0.000 | 0.000 | 0.000 |
| 0.63 | 0.000 | 0.000 | 0.000 | 0.000 |
| 0.83 | 0.000 | 0.000 | 0.000 | 0.000 |
| 1.03 | 0.000 | 0.000 | 0.000 | 0.000 |
| 1.23 | 0.000 | 0.000 | 0.000 | 0.000 |
| 1.43 | 0.000 | 0.000 | 0.000 | 0.000 |
| 1.63 | 0.000 | 0.000 | 0.000 | 0.000 |
| 1.83 | 0.000 | 0.000 | 0.000 | 0.000 |
| 2.03 | 0.020 | 0.033 | 0.024 | 0.017 |
| 2.23 | 0.276 | 0.440 | 0.343 | 0.247 |
| 2.43 | 0.436 | 0.675 | 0.572 | 0.432 |
| 2.63 | 0.366 | 0.564 | 0.440 | 0.334 |
| 2.83 | 0.282 | 0.427 | 0.511 | 0.434 |
| 3.03 | 0.554 | 0.847 | 0.664 | 0.484 |
| 3.23 | 0.453 | 0.704 | 0.823 | 0.751 |
| 3.43 | 0.131 | 0.233 | 0.462 | 0.517 |
| 3.63 | 0.227 | 0.438 | 0.501 | 0.412 |
| 3.83 | 0.274 | 0.527 | 0.600 | 0.512 |
| 4.03 | 0.308 | 0.516 | 0.446 | 0.367 |
| 4.23 | 0.258 | 0.381 | 0.369 | 0.272 |
| 4.43 | 0.260 | 0.314 | 0.370 | 0.292 |
| 4.63 | 0.296 | 0.402 | 0.365 | 0.300 |

### The hybrid's correction

A semilocal functional usually puts a crystal's filled levels too high and its gap too narrow. The effect of the hybrid HSE06 is found on a thin slab of 60 atoms cut on (1 1 −1) and relaxed in PET-MAD, and on the crystal. Each is run in both functionals at one geometry, cutoff (500 eV) and mesh, so that those errors cancel. The slab gives the move of the valence top against the vacuum, and the crystal the change of the gap.

The thin slab in r²SCAN+rVV10, with its cycles, its levels at the two edges and its planar average:

```
       N       E                     dE             d eps       ncg     rms          rms(c)
DAV:   1    -0.703579988541E+03   -0.70358E+03   -0.11951E+01  1155   0.241E+01    0.181E+01
DAV:   2    -0.702647044356E+03    0.93294E+00   -0.17515E+00  1185   0.151E+01    0.113E+01
DAV:   3    -0.702680539843E+03   -0.33495E-01   -0.30826E-01  1200   0.288E+00    0.590E+00
DAV:   4    -0.702687189900E+03   -0.66501E-02   -0.84112E-02  1245   0.164E+00    0.190E+00
DAV:   5    -0.702683745068E+03    0.34448E-02   -0.20868E-02  1260   0.121E+00    0.974E-01
DAV:   6    -0.702686940665E+03   -0.31956E-02   -0.24281E-02  1215   0.117E+00    0.870E-01
DAV:   7    -0.702684811412E+03    0.21293E-02   -0.81538E-03  1230   0.861E-01    0.630E-01
DAV:   8    -0.702685051673E+03   -0.24026E-03   -0.35978E-03  1260   0.259E-01    0.347E-01
DAV:   9    -0.702685406416E+03   -0.35474E-03   -0.13186E-03  1230   0.269E-01    0.260E-01
DAV:  10    -0.702685209857E+03    0.19656E-03   -0.78199E-04  1200   0.211E-01    0.176E-01
DAV:  11    -0.702685246225E+03   -0.36368E-04   -0.32375E-04   975   0.852E-02    0.739E-02
DAV:  12    -0.702685230996E+03    0.15228E-04   -0.43220E-05   585   0.552E-02
   1 F= -.70268523E+03 E0= -.70268523E+03  d E =-.136991E-23

 k-point     1 :       0.0000    0.0000    0.0000
  band No.  band energies     occupation 
    258      -3.7961      2.00000
    259      -3.7458      2.00000
    260      -3.7457      2.00000
    261      -1.3660      0.00000
    262      -1.2349      0.00000
    263      -1.2038      0.00000

−10.94 2.748; −10.44 2.748; −9.94 2.748; −9.44 2.748; −8.94 2.748; −8.44 2.748; −7.94 2.748; −7.44 2.748; −6.94 2.747; −6.44 2.747; −5.94 2.745; −5.44 2.740; −4.94 2.712; −4.44 2.547; −3.94 1.477; −3.44 −2.369; −2.94 −5.324; −2.44 −6.774; −1.94 −6.219; −1.44 −8.715; −0.94 −8.039; −0.44 −3.229; 0.06 −1.084; 0.56 −4.178; 1.06 −9.153; 1.56 −7.597; 2.06 −6.517; 2.56 −6.571; 3.06 −4.822; 3.56 −1.344; 4.06 1.938; 4.56 2.616; 5.06 2.723; 5.56 2.742; 6.06 2.746; 6.56 2.747; 7.06 2.748; 7.56 2.748; 8.06 2.748; 8.56 2.748; 9.06 2.748; 9.56 2.748; 10.06 2.748; 10.56 2.748; 11.06 2.748
```

The crystal in r²SCAN+rVV10:

```
       N       E                     dE             d eps       ncg     rms          rms(c)
DAV:   1    -0.709881987750E+03   -0.70988E+03   -0.12493E+01  3450   0.250E+01    0.188E+01
DAV:   2    -0.710233264056E+03   -0.35128E+00   -0.73132E+00  3465   0.319E+01    0.120E+01
DAV:   3    -0.709027177169E+03    0.12061E+01   -0.39918E+00  3510   0.264E+01    0.564E+00
DAV:   4    -0.708751076691E+03    0.27610E+00   -0.51860E-01  3585   0.728E+00    0.141E+00
DAV:   5    -0.708751595801E+03   -0.51911E-03   -0.57106E-02  3615   0.212E+00    0.131E+00
DAV:   6    -0.708750667075E+03    0.92873E-03   -0.17123E-02  3525   0.124E+00    0.879E-01
DAV:   7    -0.708752731244E+03   -0.20642E-02   -0.12401E-02  3675   0.520E-01    0.833E-01
DAV:   8    -0.708751422387E+03    0.13089E-02   -0.50854E-03  3765   0.465E-01    0.243E-01
DAV:   9    -0.708750992154E+03    0.43023E-03   -0.26308E-03  3750   0.243E-01    0.403E-01
DAV:  10    -0.708750882222E+03    0.10993E-03   -0.41263E-04  3450   0.146E-01    0.233E-01
DAV:  11    -0.708750911656E+03   -0.29434E-04   -0.62532E-05  2025   0.782E-02    0.698E-02
DAV:  12    -0.708750913326E+03   -0.16698E-05   -0.17313E-05  1485   0.479E-02
   1 F= -.70875091E+03 E0= -.70875091E+03  d E =-.332432E-47

 k-point     1 :       0.0000    0.0000    0.0000
  band No.  band energies     occupation 
    258       2.0459      2.00000
    259       2.0809      2.00000
    260       2.1164      2.00000
    261       4.2740      0.00000
    262       4.3643      0.00000
    263       4.4163      0.00000
```

The thin slab in HSE06, with its cycles, its levels at the two edges and its planar average:

```
       N       E                     dE             d eps       ncg     rms          rms(c)
DAV:   1    -0.560744414516E+03   -0.56074E+03   -0.16425E+01  1170   0.445E+01    0.117E+01
DAV:   2    -0.557783443608E+03    0.29610E+01   -0.39878E+00  1200   0.201E+01    0.408E+00
DAV:   3    -0.558429380887E+03   -0.64594E+00   -0.22943E+00  1320   0.125E+01    0.567E+00
DAV:   4    -0.558592854875E+03   -0.16347E+00   -0.26285E-01  1260   0.291E+00    0.658E+00
DAV:   5    -0.558827645468E+03   -0.23479E+00   -0.10014E-01  1320   0.256E+00    0.788E+00
DAV:   6    -0.559014907109E+03   -0.18726E+00   -0.78209E-02  1320   0.178E+00    0.918E+00
DAV:   7    -0.560173033708E+03   -0.11581E+01   -0.10398E+01  1230   0.350E+01    0.107E+01
DAV:   8    -0.562463470756E+03   -0.22904E+01   -0.42980E+00  1320   0.940E+00    0.158E+01
DAV:   9    -0.560999790848E+03    0.14637E+01   -0.34609E-01  1230   0.373E+00    0.146E+01
DAV:  10    -0.561559132373E+03   -0.55934E+00   -0.78015E-02  1260   0.191E+00    0.154E+01
DAV:  11    -0.559985945220E+03    0.15732E+01   -0.18080E-01  1290   0.421E+00    0.132E+01
DAV:  12    -0.557323030592E+03    0.26629E+01   -0.32353E+00  1290   0.143E+01    0.425E+00
DAV:  13    -0.558056600694E+03   -0.73357E+00   -0.16233E+00  1320   0.769E+00    0.167E+00
DAV:  14    -0.558293598847E+03   -0.23700E+00   -0.24486E-01  1260   0.291E+00    0.284E+00
DAV:  15    -0.558179804459E+03    0.11379E+00   -0.54334E-02  1230   0.210E+00    0.183E+00
DAV:  16    -0.558157117998E+03    0.22686E-01   -0.15529E-01  1320   0.241E+00    0.554E-01
DAV:  17    -0.558190741107E+03   -0.33623E-01   -0.45168E-02  1320   0.124E+00    0.106E+00
DAV:  18    -0.558186360891E+03    0.43802E-02   -0.41293E-03  1200   0.389E-01    0.108E+00
DAV:  19    -0.558169808454E+03    0.16552E-01   -0.49731E-02  1320   0.214E+00    0.532E-01
DAV:  20    -0.558180200997E+03   -0.10393E-01   -0.14820E-02  1320   0.729E-01    0.716E-01
DAV:  21    -0.558170234500E+03    0.99665E-02   -0.68055E-03  1290   0.740E-01    0.282E-01
DAV:  22    -0.558171873690E+03   -0.16392E-02   -0.45046E-03  1320   0.362E-01    0.163E-01
DAV:  23    -0.558172498778E+03   -0.62509E-03   -0.99896E-04  1230   0.292E-01    0.182E-01
DAV:  24    -0.558173494175E+03   -0.99540E-03   -0.99352E-04  1260   0.247E-01    0.289E-01
DAV:  25    -0.558173767855E+03   -0.27368E-03   -0.38092E-04  1290   0.163E-01    0.339E-01
DAV:  26    -0.558173561784E+03    0.20607E-03   -0.51228E-05   960   0.399E-02    0.340E-01
DAV:  27    -0.558173637510E+03   -0.75726E-04   -0.88576E-06   510   0.315E-02    0.345E-01
DAV:  28    -0.558172705103E+03    0.93241E-03   -0.15372E-04  1140   0.152E-01    0.267E-01
DAV:  29    -0.558171816146E+03    0.88896E-03   -0.29964E-03  1320   0.387E-01    0.315E-02
DAV:  30    -0.558172764658E+03   -0.94851E-03   -0.14698E-03  1320   0.221E-01    0.169E-01
DAV:  31    -0.558172755333E+03    0.93257E-05   -0.12529E-04  1020   0.696E-02    0.187E-01
DAV:  32    -0.558172419095E+03    0.33624E-03   -0.67071E-05  1020   0.801E-02    0.144E-01
DAV:  33    -0.558172315623E+03    0.10347E-03   -0.46522E-05   810   0.689E-02    0.106E-01
DAV:  34    -0.558172292855E+03    0.22767E-04   -0.18535E-04   840   0.489E-02    0.650E-02
DAV:  35    -0.558172280256E+03    0.12599E-04   -0.14182E-04  1050   0.748E-02    0.183E-02
DAV:  36    -0.558172315989E+03   -0.35732E-04   -0.32955E-05   660   0.534E-02    0.216E-02
DAV:  37    -0.558172330587E+03   -0.14599E-04   -0.55969E-05   930   0.247E-02    0.335E-02
DAV:  38    -0.558172333324E+03   -0.27366E-05   -0.20810E-06   510   0.141E-02
   1 F= -.55817233E+03 E0= -.55817233E+03  d E =-.322438E-57

 k-point     1 :       0.0000    0.0000    0.0000
  band No.  band energies     occupation 
    258      -4.5695      2.00000
    259      -4.5138      2.00000
    260      -4.5096      2.00000
    261      -0.9169      0.00000
    262      -0.7753      0.00000
    263      -0.7394      0.00000

−10.94 2.759; −10.44 2.759; −9.94 2.759; −9.44 2.759; −8.94 2.759; −8.44 2.759; −7.94 2.758; −7.44 2.758; −6.94 2.758; −6.44 2.757; −5.94 2.756; −5.44 2.751; −4.94 2.724; −4.44 2.560; −3.94 1.494; −3.44 −2.351; −2.94 −5.316; −2.44 −6.796; −1.94 −6.253; −1.44 −8.758; −0.94 −8.091; −0.44 −3.268; 0.06 −1.112; 0.56 −4.221; 1.06 −9.205; 1.56 −7.636; 2.06 −6.550; 2.56 −6.586; 3.06 −4.809; 3.56 −1.325; 4.06 1.954; 4.56 2.629; 5.06 2.735; 5.56 2.753; 6.06 2.757; 6.56 2.757; 7.06 2.758; 7.56 2.758; 8.06 2.758; 8.56 2.759; 9.06 2.759; 9.56 2.759; 10.06 2.759; 10.56 2.759; 11.06 2.759
```

The crystal in HSE06:

```
       N       E                     dE             d eps       ncg     rms          rms(c)
DAV:   1    -0.563240301545E+03   -0.56324E+03   -0.15204E+01  3600   0.456E+01    0.117E+01
DAV:   2    -0.560236049648E+03    0.30043E+01   -0.37605E+00  3520   0.209E+01    0.423E+00
DAV:   3    -0.560884235979E+03   -0.64819E+00   -0.22970E+00  3840   0.135E+01    0.574E+00
DAV:   4    -0.560947641789E+03   -0.63406E-01   -0.29796E-01  3500   0.313E+00    0.606E+00
DAV:   5    -0.560573527116E+03    0.37411E+00   -0.19876E-01  3600   0.615E+00    0.384E+00
DAV:   6    -0.561631855863E+03   -0.10583E+01   -0.29897E+00  3760   0.141E+01    0.730E+00
DAV:   7    -0.562409023735E+03   -0.77717E+00   -0.91408E-01  3780   0.641E+00    0.103E+01
DAV:   8    -0.562605735290E+03   -0.19671E+00   -0.19888E-01  3720   0.272E+00    0.115E+01
DAV:   9    -0.563938390620E+03   -0.13327E+01   -0.47957E-01  3740   0.450E+00    0.145E+01
DAV:  10    -0.562557532918E+03    0.13809E+01   -0.13310E-01  3640   0.342E+00    0.131E+01
DAV:  11    -0.561257154993E+03    0.13004E+01   -0.67865E-01  3720   0.532E+00    0.979E+00
DAV:  12    -0.560996502985E+03    0.26065E+00   -0.34840E-01  3720   0.384E+00    0.743E+00
DAV:  13    -0.561244072194E+03   -0.24757E+00   -0.12890E-01  3580   0.294E+00    0.715E+00
DAV:  14    -0.560972684763E+03    0.27139E+00   -0.67952E-02  3540   0.216E+00    0.612E+00
DAV:  15    -0.560919125551E+03    0.53559E-01   -0.36661E-02  3840   0.109E+00    0.547E+00
DAV:  16    -0.560782481893E+03    0.13664E+00   -0.53320E-02  3720   0.137E+00    0.457E+00
DAV:  17    -0.560694613381E+03    0.87869E-01   -0.60606E-02  3720   0.151E+00    0.358E+00
DAV:  18    -0.560554901586E+03    0.13971E+00   -0.17834E-01  3720   0.407E+00    0.168E+00
DAV:  19    -0.560644096348E+03   -0.89195E-01   -0.17434E-01  3780   0.314E+00    0.141E+00
DAV:  20    -0.560695935753E+03   -0.51839E-01   -0.52458E-02  3780   0.152E+00    0.215E+00
DAV:  21    -0.560654254685E+03    0.41681E-01   -0.10673E-02  3160   0.115E+00    0.182E+00
DAV:  22    -0.560622912004E+03    0.31343E-01   -0.16581E-02  3600   0.128E+00    0.128E+00
DAV:  23    -0.560642419758E+03   -0.19508E-01   -0.37780E-03  3480   0.439E-01    0.148E+00
DAV:  24    -0.560623350915E+03    0.19069E-01   -0.15728E-02  3780   0.126E+00    0.101E+00
DAV:  25    -0.560632561835E+03   -0.92109E-02   -0.31436E-02  3720   0.138E+00    0.110E+00
DAV:  26    -0.560637192579E+03   -0.46307E-02   -0.14007E-02  3480   0.751E-01    0.110E+00
DAV:  27    -0.560690651298E+03   -0.53459E-01   -0.40033E-02  3660   0.156E+00    0.205E+00
DAV:  28    -0.560670219837E+03    0.20431E-01   -0.88750E-03  3500   0.584E-01    0.202E+00
DAV:  29    -0.560660597182E+03    0.96227E-02   -0.94325E-04  3720   0.200E-01    0.191E+00
DAV:  30    -0.560625943076E+03    0.34654E-01   -0.11611E-02  3780   0.104E+00    0.128E+00
DAV:  31    -0.560623106947E+03    0.28361E-02   -0.10859E-02  3800   0.641E-01    0.841E-01
DAV:  32    -0.560619194977E+03    0.39120E-02   -0.90191E-03  3780   0.716E-01    0.419E-01
DAV:  33    -0.560621633623E+03   -0.24386E-02   -0.42199E-03  3620   0.305E-01    0.267E-01
DAV:  34    -0.560621530891E+03    0.10273E-03   -0.17420E-03  3500   0.246E-01    0.154E-01
DAV:  35    -0.560621914982E+03   -0.38409E-03   -0.41008E-04  3280   0.180E-01    0.134E-01
DAV:  36    -0.560621781767E+03    0.13322E-03   -0.86635E-04  3540   0.262E-01    0.686E-02
DAV:  37    -0.560622089759E+03   -0.30799E-03   -0.76548E-04  3300   0.128E-01    0.138E-01
DAV:  38    -0.560621903587E+03    0.18617E-03   -0.14776E-04  3120   0.101E-01    0.113E-01
DAV:  39    -0.560621760595E+03    0.14299E-03   -0.34496E-05  2100   0.842E-02    0.712E-02
DAV:  40    -0.560621770678E+03   -0.10083E-04   -0.73450E-05  2460   0.421E-02    0.480E-02
DAV:  41    -0.560621773674E+03   -0.29963E-05   -0.26953E-05  1680   0.262E-02
   1 F= -.56062177E+03 E0= -.56062177E+03  d E =-.147956E-18

 k-point     3 :       0.5000    0.5000    0.0000
  band No.  band energies     occupation 
    258       1.3606      2.00000
    259       1.3631      2.00000
    260       1.4105      2.00000
    261       4.8323      0.00000
    262       4.8802      0.00000
    263       4.9081      0.00000

 k-point     1 :       0.0000    0.0000    0.0000
  band No.  band energies     occupation 
    258       1.3389      2.00000
    259       1.3677      2.00000
    260       1.4079      2.00000
    261       4.7598      0.00000
    262       4.8546      0.00000
    263       4.9091      0.00000
```

| eV | r²SCAN+rVV10 | HSE06 |
| --- | --- | --- |
| Slab (1×1×1): vacuum level | 2.748 | 2.759 |
| Slab: highest filled level | −3.746 | −4.510 |
| Slab: their difference | 6.494 | 7.269 |
| Crystal (2×2×1): highest filled level | 2.116 | 1.411 |
| Crystal: lowest empty level | 4.274 | 4.760 |
| Crystal: gap on that mesh | 2.158 | 3.349 |

HSE06 changes the ionisation energy by 7.269 − 6.494 = +0.775 eV, and the gap by +1.191 eV, to 3.34. The electron affinity therefore changes by −0.416 eV. These changes are applied to every face, which assumes that the thin slab's levels respond as the crystal's do. As a test, the thin slab's own gap goes from 2.380 to 3.593 eV, a change that differs from the crystal's by 0.022 eV. That is taken as the error of the shift, though it tests the gap and not the valence top alone.

### The alignment

| Face | Ionisation energy, r²SCAN+rVV10 (eV) | Electron affinity (eV) | Ionisation energy, shifted by HSE06 (eV) | Electron affinity (eV) |
| --- | --- | --- | --- | --- |
| (1 1 −1) | 6.10 | 3.94 | 6.87 | 3.53 |

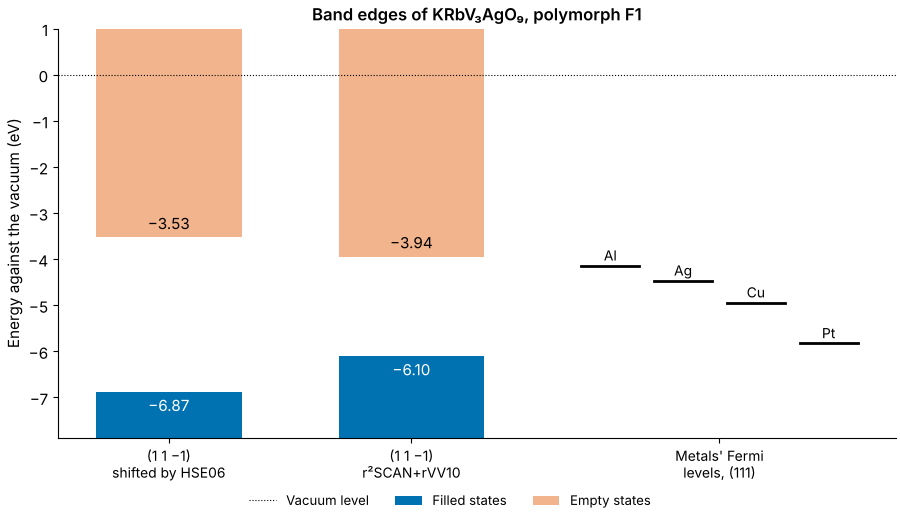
The band edges against the vacuum, face by face, beside the Fermi levels of metals as calculated in r²SCAN+rVV10.

In r²SCAN+rVV10 the (1 1 −1) slab has no state as much as 0.15 eV inside the crystal's gap, on its k-mesh.

By the Schottky–Mott rule a metal of work function Φ has a barrier of Φ less the affinity for electrons, and of the ionisation energy less Φ for holes. A negative barrier means that carriers spill in. Real interfaces have states of their own, which draw the barriers toward a common value. The metals' work functions come from (111) slabs, calculated in r²SCAN+rVV10 by the same method. For each, the Fermi level and the planar average were:

```
Al, 9 layers, 20×20×1 mesh

 E-fermi :   4.0038     XC(G=0):  -7.6679     alpha+bet : -9.9940

−14.64 8.146; −13.14 8.146; −11.64 8.032; −10.14 3.371; −8.64 −3.695; −7.14 −11.490; −5.64 3.044; −4.14 −6.661; −2.64 −9.401; −1.14 3.188; 0.36 −9.142; 1.86 −6.858; 3.36 3.047; 4.86 −11.383; 6.36 −4.547; 7.86 2.814; 9.36 −13.411; 10.86 7.278; 12.36 8.130; 13.86 8.147; 15.36 8.145
```

So Al has 8.146 − (4.004) = 4.14 eV.

```
Ag, 9 layers, 20×20×1 mesh

 E-fermi :   3.0705     XC(G=0):  -8.9833     alpha+bet : -6.3007

−15.12 7.538; −13.62 7.537; −12.12 7.489; −10.62 5.384; −9.12 −10.134; −7.62 −4.396; −6.12 2.654; −4.62 −13.264; −3.12 0.235; −1.62 −0.237; −0.12 −13.071; 1.38 2.918; 2.88 −5.026; 4.38 −9.917; 5.88 3.656; 7.38 −9.875; 8.88 −4.741; 10.38 3.585; 11.88 7.450; 13.38 7.536; 14.88 7.538
```

So Ag has 7.538 − (3.070) = 4.47 eV.

```
Cu, 10 layers, 22×22×1 mesh

 E-fermi :   1.7365     XC(G=0):  -9.4817     alpha+bet : -7.3724

−14.81 6.679; −13.31 6.674; −11.81 6.627; −10.31 4.255; −8.81 −5.879; −7.31 −8.695; −5.81 −1.137; −4.31 0.255; −2.81 −7.567; −1.31 −7.301; 0.19 0.661; 1.69 −1.623; 3.19 −9.003; 4.69 −5.147; 6.19 1.355; 7.69 −3.765; 9.19 −9.046; 10.69 5.743; 12.19 6.656; 13.69 6.675; 15.19 6.680
```

So Cu has 6.679 − (1.736) = 4.94 eV.

```
Pt, 9 layers, 20×20×1 mesh

 E-fermi :   4.3449     XC(G=0): -10.1580     alpha+bet : -9.2344

−14.69 10.172; −13.19 10.170; −11.69 10.127; −10.19 6.765; −8.69 −10.223; −7.19 −10.721; −5.69 3.965; −4.19 −12.144; −2.69 −10.215; −1.19 3.995; 0.31 −12.902; 1.81 −9.117; 3.31 3.831; 4.81 −13.684; 6.31 −8.427; 7.81 4.113; 9.31 −14.334; 10.81 9.616; 12.31 10.164; 13.81 10.171; 15.31 10.172
```

So Pt has 10.172 − (4.345) = 5.83 eV.

The barriers are those on (1 1 −1) in the HSE06-shifted levels, whose ionisation energy is 6.87 eV and affinity 3.53 eV.

| Metal | Φ on (111) (eV) | Barrier for electrons (eV) | Barrier for holes (eV) |
| --- | --- | --- | --- |
| Al | 4.14 | 0.62 | 2.73 |
| Ag | 4.47 | 0.94 | 2.40 |
| Cu | 4.94 | 1.42 | 1.93 |
| Pt | 5.83 | 2.30 | 1.04 |

### Other orderings of this polymorph

#### F1-3

It stands for 14% of the weight at 300 K. For its crystal VASP printed:

```
 average (electrostatic) potential at core
       1-121.2633       2-121.2272       3-121.1967       4-121.1425       5-121.7776
       6-121.7660       7-121.7866       8-121.7906       9-121.3437      10-121.2208
      11-121.2223      12-121.2272      13-121.1022      14-121.1341      15-121.2610
      16-121.2206      17-121.7672      18-121.7986      19-121.7762      20-121.7478
      21-121.2368      22-121.2518      23-121.3299      24-121.3335      25-121.2448
      26-121.2528      27-121.1393      28-121.2368      29-121.7905      30-121.7954
      31-121.7964      32-121.8017      33-121.2370      34-121.3449      35-121.2557
      36-121.2629      37 -82.5117      38 -82.2562      39 -81.9840      40 -82.0208
      41-104.9692      42-104.9576      43-104.9298      44-104.9647      45-104.9369
      46-104.9728      47-104.9866      48-104.9727      49-104.9885      50-104.9652
      51-104.9639      52-104.9446      53 -57.1527      54 -56.9164      55 -57.1076
      56 -57.0963      57 -94.6838      58 -94.7351      59 -94.6863      60 -94.6943

 k-point    10 :      -0.3333    0.3333    0.5000
  band No.  band energies     occupation 
    258       1.9730      2.00000
    259       2.0724      2.00000
    260       2.0925      2.00000
    261       4.3286      0.00000
    262       4.3639      0.00000
    263       4.4209      0.00000

 k-point     1 :       0.0000    0.0000    0.0000
  band No.  band energies     occupation 
    258       1.9929      2.00000
    259       2.0279      2.00000
    260       2.0813      2.00000
    261       4.2708      0.00000
    262       4.3566      0.00000
    263       4.4289      0.00000
```

With the k-points of its band structure as well, its valence top is 2.092 eV, and its gap is 2.177 eV.

##### The (101) face of F1-3

The slab has 120 atoms in 2 repeats of the crystal, and as cut is 16.1 Å thick. No thicker one was run in DFT.

This is VASP's electrostatic energy of an electron, averaged over planes, on the slab's own zero. Each pair is a height above the slab's middle in Å and the energy in eV.

```
−15.52 4.052; −15.02 4.052; −14.52 4.053; −14.02 4.053; −13.52 4.053; −13.02 4.054; −12.52 4.054; −12.02 4.054; −11.52 4.055; −11.02 4.055; −10.52 4.055; −10.02 4.054; −9.52 4.047; −9.02 4.007; −8.52 3.756; −8.02 2.115; −7.52 0.958; −7.02 −0.683; −6.52 −7.425; −6.02 −7.306; −5.52 −5.373; −5.02 −5.524; −4.52 −2.646; −4.02 −2.365; −3.52 −1.868; −3.02 −4.588; −2.52 −5.006; −2.02 −5.856; −1.52 −6.607; −1.02 −7.914; −0.52 −3.380; −0.02 0.185; 0.48 −3.077; 0.98 −8.014; 1.48 −6.633; 1.98 −5.684; 2.48 −4.929; 2.98 −4.618; 3.48 −2.217; 3.98 −1.992; 4.48 −2.633; 4.98 −5.615; 5.48 −5.570; 5.98 −7.050; 6.48 −7.383; 6.98 −0.876; 7.48 1.138; 7.98 1.933; 8.48 3.756; 8.98 4.067; 9.48 4.116; 9.98 4.124; 10.48 4.125; 10.98 4.125; 11.48 4.125; 11.98 4.124; 12.48 4.123; 12.98 4.123; 13.48 4.122; 13.98 4.122; 14.48 4.122; 14.98 4.121; 15.48 4.121
```

The vacuum level, read 1.5 Å from the cell's edge, is 4.053 eV below the slab and 4.122 above it. It changes by 0.000 eV over the next 0.7 Å inward.

VASP printed the potential at each atom's core, and the levels at the k-points of the slab's highest filled one and its lowest empty one:

```
 average (electrostatic) potential at core
       1-125.3843       2-125.4183       3-125.3786       4-126.0340       5-126.0245
       6-126.0881       7-126.0914       8-126.0560       9-126.0418      10-125.5855
      11-125.7567      12-125.5787      13-125.6430      14-125.5063      15-125.6475
      16-125.6217      17-125.6663      18-125.6544      19-126.0165      20-126.1803
      21-125.9400      22-126.0019      23-125.9719      24-125.8234      25-126.0547
      26-126.0457      27-126.0164      28-126.6007      29-126.5847      30-126.5463
      31-126.5566      32-126.5698      33-126.5011      34-125.9945      35-126.0100
      36-125.8512      37-125.9260      38-125.9369      39-126.0171      40-126.5166
      41-126.5558      42-126.5003      43-126.5362      44-126.5636      45-126.5211
      46-125.9938      47-126.0738      48-125.9947      49-125.8842      50-125.8473
      51-125.9841      52-125.9728      53-125.9248      54-126.1499      55-125.5898
      56-125.6591      57-125.6313      58-125.6688      59-125.6094      60-125.5044
      61-125.4932      62-125.7447      63-125.5369      64-126.0389      65-126.0368
      66-126.0707      67-126.0341      68-126.0285      69-126.0369      70-125.3384
      71-125.4007      72-125.3449      73 -87.4940      74 -87.0921      75 -86.6446
      76 -87.2715      77 -86.9976      78 -86.5837      79 -87.1033      80 -87.6281
      81-109.1945      82-109.2154      83-109.1806      84-109.4282      85-109.4589
      86-109.3858      87-109.7221      88-109.7232      89-109.6493      90-109.7555
      91-109.6613      92-109.7327      93-109.7302      94-109.7035      95-109.6854
      96-109.6653      97-109.6543      98-109.6876      99-109.4141     100-109.4033
     101-109.4252     102-109.1157     103-109.2021     104-109.1473     105 -62.3799
     106 -62.2637     107 -61.6886     108 -61.8691     109 -61.8859     110 -61.9180
     111 -62.1466     112 -62.2515     113 -99.5820     114 -99.5086     115 -99.3115
     116 -99.3379     117 -99.2944     118 -99.3127     119 -99.5333     120 -99.5027

 k-point     4 :       0.5000    0.5000    0.0000
  band No.  band energies     occupation 
    518      -2.5526      2.00000
    519      -2.5152      2.00000
    520      -2.4913      2.00000
    521      -0.4058      0.00000
    522      -0.3630      0.00000
    523      -0.3182      0.00000

 k-point     2 :       0.5000    0.0000    0.0000
  band No.  band energies     occupation 
    518      -2.5602      2.00000
    519      -2.5204      2.00000
    520      -2.5076      2.00000
    521      -0.4376      0.00000
    522      -0.3746      0.00000
    523      -0.3149      0.00000
```

The potential at each atom's core, in eV, is compared with that at the same site of the crystal. The atoms marked as inner give the shift between the two zeros, and the others show how far the face's influence reaches.

| Atom | Height (Å) | In the slab | In the crystal | Shift | Inner |
| --- | --- | --- | --- | --- | --- |
| O 1 | −7.85 | −125.384 | −121.245 | −4.139 |  |
| O 2 | −7.75 | −125.418 | −121.263 | −4.155 |  |
| O 3 | −7.63 | −125.379 | −121.102 | −4.276 |  |
| O 4 | −6.66 | −126.034 | −121.778 | −4.256 |  |
| V 82 | −6.52 | −109.215 | −104.969 | −4.246 |  |
| V 81 | −6.51 | −109.195 | −104.989 | −4.206 |  |
| O 5 | −6.49 | −126.025 | −121.790 | −4.234 |  |
| O 7 | −6.36 | −126.091 | −121.791 | −4.301 |  |
| V 83 | −6.34 | −109.181 | −104.937 | −4.244 |  |
| O 6 | −6.34 | −126.088 | −121.767 | −4.321 |  |
| O 8 | −6.27 | −126.056 | −121.802 | −4.254 |  |
| O 9 | −6.22 | −126.042 | −121.748 | −4.294 |  |
| Rb 105 | −6.19 | −62.380 | −57.108 | −5.272 |  |
| Rb 106 | −6.10 | −62.264 | −57.153 | −5.111 |  |
| K 73 | −6.06 | −87.494 | −82.256 | −5.238 |  |
| V 84 | −5.54 | −109.428 | −104.965 | −4.464 |  |
| V 85 | −5.40 | −109.459 | −104.973 | −4.486 |  |
| V 86 | −5.37 | −109.386 | −104.945 | −4.441 |  |
| O 10 | −5.25 | −125.585 | −121.237 | −4.349 |  |
| O 14 | −5.18 | −125.506 | −121.142 | −4.364 |  |
| O 11 | −5.14 | −125.757 | −121.344 | −4.413 |  |
| O 12 | −5.02 | −125.579 | −121.237 | −4.342 |  |
| O 13 | −5.00 | −125.643 | −121.221 | −4.422 |  |
| O 15 | −4.90 | −125.647 | −121.237 | −4.411 |  |
| Ag 114 | −4.37 | −99.509 | −94.694 | −4.814 |  |
| Ag 113 | −4.34 | −99.582 | −94.684 | −4.898 |  |
| K 74 | −4.33 | −87.092 | −81.984 | −5.108 |  |
| O 16 | −4.19 | −125.622 | −121.263 | −4.359 |  |
| O 18 | −4.08 | −125.654 | −121.334 | −4.321 |  |
| O 17 | −4.08 | −125.666 | −121.227 | −4.439 |  |
| O 19 | −3.56 | −126.016 | −121.221 | −4.796 |  |
| O 20 | −3.38 | −126.180 | −121.345 | −4.835 |  |
| O 21 | −3.25 | −125.940 | −121.252 | −4.688 |  |
| Ag 115 | −3.03 | −99.311 | −94.735 | −4.576 | yes |
| K 75 | −3.02 | −86.645 | −82.021 | −4.624 | yes |
| O 22 | −2.91 | −126.002 | −121.253 | −4.749 | yes |
| O 23 | −2.89 | −125.972 | −121.227 | −4.745 | yes |
| Ag 116 | −2.87 | −99.338 | −94.686 | −4.652 | yes |
| O 24 | −2.79 | −125.823 | −121.134 | −4.689 | yes |
| V 87 | −2.31 | −109.722 | −104.958 | −4.764 | yes |
| V 88 | −2.21 | −109.723 | −104.965 | −4.758 | yes |
| O 25 | −2.17 | −126.055 | −121.222 | −4.832 | yes |
| O 26 | −2.16 | −126.046 | −121.330 | −4.716 | yes |
| V 89 | −2.09 | −109.649 | −104.973 | −4.676 | yes |
| O 27 | −1.92 | −126.016 | −121.256 | −4.761 | yes |
| Rb 107 | −1.49 | −61.689 | −56.916 | −4.772 | yes |
| K 76 | −1.46 | −87.272 | −82.512 | −4.760 | yes |
| Rb 108 | −1.43 | −61.869 | −57.096 | −4.773 | yes |
| O 28 | −1.28 | −126.601 | −121.795 | −4.805 | yes |
| O 29 | −1.28 | −126.585 | −121.787 | −4.798 | yes |
| O 30 | −1.25 | −126.546 | −121.766 | −4.780 | yes |
| O 31 | −1.18 | −126.557 | −121.799 | −4.758 | yes |
| V 90 | −1.07 | −109.755 | −104.964 | −4.792 | yes |
| O 32 | −1.01 | −126.570 | −121.796 | −4.773 | yes |
| V 91 | −0.93 | −109.661 | −104.930 | −4.731 | yes |
| O 33 | −0.90 | −126.501 | −121.776 | −4.725 | yes |
| V 92 | −0.83 | −109.733 | −104.987 | −4.746 | yes |
| O 34 | −0.70 | −125.995 | −121.245 | −4.750 | yes |
| O 35 | −0.59 | −126.010 | −121.263 | −4.747 | yes |
| O 36 | −0.39 | −125.851 | −121.102 | −4.749 | yes |
| O 37 | 0.45 | −125.926 | −121.139 | −4.787 | yes |
| O 38 | 0.51 | −125.937 | −121.197 | −4.740 | yes |
| O 39 | 0.70 | −126.017 | −121.261 | −4.756 | yes |
| V 93 | 0.85 | −109.730 | −104.989 | −4.742 | yes |
| V 94 | 0.88 | −109.704 | −104.969 | −4.734 | yes |
| O 40 | 0.93 | −126.517 | −121.778 | −4.739 | yes |
| V 95 | 1.06 | −109.685 | −104.937 | −4.749 | yes |
| O 41 | 1.06 | −126.556 | −121.790 | −4.765 | yes |
| O 42 | 1.08 | −126.500 | −121.767 | −4.733 | yes |
| O 43 | 1.14 | −126.536 | −121.791 | −4.746 | yes |
| O 44 | 1.23 | −126.564 | −121.802 | −4.762 | yes |
| O 45 | 1.29 | −126.521 | −121.748 | −4.773 | yes |
| Rb 109 | 1.34 | −61.886 | −57.108 | −4.778 | yes |
| K 77 | 1.43 | −86.998 | −82.256 | −4.741 | yes |
| Rb 110 | 1.48 | −61.918 | −57.153 | −4.765 | yes |
| O 46 | 1.91 | −125.994 | −121.237 | −4.757 | yes |
| O 47 | 2.07 | −126.074 | −121.344 | −4.730 | yes |
| V 96 | 2.12 | −109.665 | −104.965 | −4.701 | yes |
| V 97 | 2.16 | −109.654 | −104.973 | −4.682 | yes |
| V 98 | 2.24 | −109.688 | −104.945 | −4.743 | yes |
| O 48 | 2.27 | −125.995 | −121.237 | −4.758 | yes |
| O 49 | 2.80 | −125.884 | −121.221 | −4.664 | yes |
| O 50 | 2.81 | −125.847 | −121.142 | −4.705 | yes |
| Ag 117 | 2.89 | −99.294 | −94.684 | −4.611 | yes |
| O 51 | 2.95 | −125.984 | −121.237 | −4.747 | yes |
| Ag 118 | 2.96 | −99.313 | −94.694 | −4.618 | yes |
| K 78 | 3.04 | −86.584 | −81.984 | −4.600 | yes |
| O 52 | 3.30 | −125.973 | −121.263 | −4.710 |  |
| O 53 | 3.37 | −125.925 | −121.227 | −4.698 |  |
| O 54 | 3.39 | −126.150 | −121.334 | −4.816 |  |
| O 55 | 3.91 | −125.590 | −121.221 | −4.369 |  |
| O 56 | 4.13 | −125.659 | −121.345 | −4.314 |  |
| O 57 | 4.20 | −125.631 | −121.252 | −4.379 |  |
| Ag 119 | 4.29 | −99.533 | −94.735 | −4.798 |  |
| K 79 | 4.31 | −87.103 | −82.021 | −5.083 |  |
| Ag 120 | 4.42 | −99.503 | −94.686 | −4.816 |  |
| O 59 | 4.97 | −125.609 | −121.227 | −4.382 |  |
| O 60 | 4.98 | −125.504 | −121.134 | −4.370 |  |
| O 58 | 4.99 | −125.669 | −121.253 | −4.416 |  |
| O 61 | 5.07 | −125.493 | −121.222 | −4.271 |  |
| O 62 | 5.09 | −125.745 | −121.330 | −4.415 |  |
| V 99 | 5.28 | −109.414 | −104.958 | −4.457 |  |
| O 63 | 5.30 | −125.537 | −121.256 | −4.281 |  |
| V 100 | 5.43 | −109.403 | −104.965 | −4.438 |  |
| V 101 | 5.47 | −109.425 | −104.973 | −4.452 |  |
| K 80 | 5.90 | −87.628 | −82.512 | −5.116 |  |
| Rb 112 | 6.12 | −62.252 | −57.096 | −5.155 |  |
| Rb 111 | 6.14 | −62.147 | −56.916 | −5.230 |  |
| O 65 | 6.20 | −126.037 | −121.787 | −4.250 |  |
| O 66 | 6.23 | −126.071 | −121.766 | −4.305 |  |
| O 67 | 6.25 | −126.034 | −121.799 | −4.236 |  |
| O 64 | 6.32 | −126.039 | −121.795 | −4.243 |  |
| V 102 | 6.35 | −109.116 | −104.964 | −4.152 |  |
| V 103 | 6.45 | −109.202 | −104.930 | −4.272 |  |
| O 68 | 6.52 | −126.028 | −121.796 | −4.232 |  |
| V 104 | 6.54 | −109.147 | −104.987 | −4.161 |  |
| O 69 | 6.59 | −126.037 | −121.776 | −4.261 |  |
| O 70 | 7.68 | −125.338 | −121.139 | −4.199 |  |
| O 71 | 7.69 | −125.401 | −121.197 | −4.204 |  |
| O 72 | 7.90 | −125.345 | −121.261 | −4.084 |  |

The 54 inner atoms' mean shift is −4.734 eV, with a scatter of 0.052 about a slope that, if it went on, would drop 0.03 eV from the middle to a side.

So the crystal's valence top lies at 2.092 + (−4.734) = −2.642 eV on the slab's zero. The ionisation energy is 4.088 − (−2.642) = 6.729 eV, as the mean of 6.70 below and 6.76 above. The electron affinity is that less the gap, 6.729 − 2.177 = 4.553 eV.

At each point of the relaxation the driver returned the mean vacuum level and the held cores' mean potential, in eV.

| Point | Vacuum | Cores | Difference |
| --- | --- | --- | --- |
| 1 | 4.109 | −112.924 | 117.033 |
| 2 | 4.087 | −112.860 | 116.947 |

For both energies the error in eV is 0.052 for the inner cores' scatter, 0.032 for the field inside and 0.086 for the last step of the relaxation, which combine as √(0.052² + 0.032² + 0.086²) = 0.105. The slab's highest filled level lies 0.15 eV above the crystal's valence top. Within the atoms' spheres it is 63% Ag d, 26% O p and 8% V d, with 6% on the 29% of the atoms that lie within 2.5 Å of the outermost. The slab's lowest empty level lies 0.03 eV above the crystal's conduction bottom. Within the atoms' spheres it is 80% V d and 15% O p, with 1% on the 29% of the atoms that lie within 2.5 Å of the outermost.

These are the states per eV and atom near the edges, by slices of height in Å. Energies are in eV from the crystal's valence top.

| Energy | −7.9 to −5.6 | −5.6 to −3.4 | −3.4 to −1.1 | −1.1 to 1.1 | 1.1 to 3.4 | 3.4 to 5.6 | 5.6 to 7.9 |
| --- | --- | --- | --- | --- | --- | --- | --- |
| −2.45 | 0.601 | 0.640 | 0.533 | 0.533 | 0.564 | 0.639 | 0.569 |
| −2.25 | 0.788 | 0.699 | 0.622 | 0.629 | 0.594 | 0.675 | 0.766 |
| −2.05 | 0.583 | 0.695 | 0.657 | 0.730 | 0.670 | 0.718 | 0.679 |
| −1.85 | 0.595 | 0.792 | 0.629 | 0.724 | 0.626 | 0.769 | 0.596 |
| −1.65 | 0.673 | 0.890 | 0.610 | 0.530 | 0.639 | 0.878 | 0.659 |
| −1.45 | 0.788 | 1.104 | 0.474 | 0.229 | 0.487 | 1.091 | 0.750 |
| −1.25 | 0.704 | 1.284 | 0.606 | 0.133 | 0.591 | 1.182 | 0.721 |
| −1.05 | 0.325 | 1.044 | 0.735 | 0.143 | 0.789 | 1.163 | 0.426 |
| −0.85 | 0.296 | 0.752 | 0.452 | 0.101 | 0.508 | 0.767 | 0.293 |
| −0.65 | 0.154 | 0.576 | 0.228 | 0.071 | 0.206 | 0.520 | 0.161 |
| −0.45 | 0.036 | 0.363 | 0.191 | 0.065 | 0.216 | 0.453 | 0.047 |
| −0.25 | 0.044 | 0.371 | 0.439 | 0.062 | 0.444 | 0.426 | 0.056 |
| −0.05 | 0.110 | 0.715 | 0.327 | 0.060 | 0.296 | 0.621 | 0.099 |
| 0.15 | 0.074 | 0.356 | 0.342 | 0.077 | 0.363 | 0.360 | 0.079 |
| 0.35 | 0.003 | 0.015 | 0.019 | 0.005 | 0.025 | 0.020 | 0.005 |
| 0.55 | 0.000 | 0.000 | 0.000 | 0.000 | 0.000 | 0.000 | 0.000 |
| 0.75 | 0.000 | 0.000 | 0.000 | 0.000 | 0.000 | 0.000 | 0.000 |
| 0.95 | 0.000 | 0.000 | 0.000 | 0.000 | 0.000 | 0.000 | 0.000 |
| 1.15 | 0.000 | 0.000 | 0.000 | 0.000 | 0.000 | 0.000 | 0.000 |
| 1.35 | 0.000 | 0.000 | 0.000 | 0.000 | 0.000 | 0.000 | 0.000 |
| 1.55 | 0.000 | 0.000 | 0.000 | 0.000 | 0.000 | 0.000 | 0.000 |
| 1.75 | 0.000 | 0.000 | 0.000 | 0.000 | 0.000 | 0.000 | 0.000 |
| 1.95 | 0.000 | 0.000 | 0.005 | 0.004 | 0.003 | 0.000 | 0.000 |
| 2.15 | 0.002 | 0.014 | 0.218 | 0.196 | 0.142 | 0.008 | 0.001 |
| 2.35 | 0.010 | 0.046 | 0.595 | 0.656 | 0.595 | 0.039 | 0.009 |
| 2.55 | 0.095 | 0.104 | 0.610 | 0.620 | 0.632 | 0.092 | 0.077 |
| 2.75 | 0.762 | 0.509 | 0.429 | 0.416 | 0.430 | 0.479 | 0.689 |
| 2.95 | 0.751 | 0.530 | 0.688 | 0.666 | 0.629 | 0.519 | 0.731 |
| 3.15 | 0.424 | 0.341 | 0.788 | 0.801 | 0.843 | 0.376 | 0.458 |
| 3.35 | 0.696 | 0.501 | 0.322 | 0.319 | 0.347 | 0.499 | 0.666 |
| 3.55 | 0.871 | 0.521 | 0.327 | 0.321 | 0.293 | 0.531 | 0.891 |
| 3.75 | 0.263 | 0.169 | 0.461 | 0.525 | 0.461 | 0.204 | 0.333 |
| 3.95 | 0.233 | 0.157 | 0.537 | 0.600 | 0.538 | 0.133 | 0.180 |
| 4.15 | 0.525 | 0.333 | 0.465 | 0.457 | 0.470 | 0.334 | 0.520 |
| 4.35 | 0.697 | 0.443 | 0.323 | 0.319 | 0.338 | 0.455 | 0.698 |
| 4.55 | 0.659 | 0.359 | 0.335 | 0.340 | 0.329 | 0.363 | 0.647 |

Over the lowest such faces of the orderings F1-1 and F1-3, which stand for 95% of the weight at 300 K, the ionisation energy averages 6.97 eV with a spread of 0.23, and the affinity 3.62 eV with a spread of 0.22, with the same correction from HSE06 for each. The weighted means are (0.806 × 6.872 + 0.142 × 7.504)/0.948 = 6.967 and (0.806 × 3.527 + 0.142 × 4.137)/0.948 = 3.618 eV.

### Wall times

VASP, r²SCAN+rVV10: the crystal of 60 atoms on a 3×3×2 mesh took 125 minutes on a machine with 16 CPU cores. VASP, HSE06 and r²SCAN+rVV10 together: the crystal of 60 atoms on a 2×2×1 mesh took 151 minutes on a machine with 60 CPU cores. VASP, HSE06 and r²SCAN+rVV10 together: the thin slab of 60 atoms on a 1×1×1 mesh took 31 minutes on half of a machine with 60 CPU cores.

### Result

On (1 1 −1), the lowest of the faces that give band edges in DFT, the ionisation energy is 6.87 ± 0.09 eV and the electron affinity 3.53 ± 0.09 eV in the HSE06-shifted levels, with a gap of 3.34 eV. The error in eV is 0.024 for the inner cores' scatter, 0.080 for the last step of the relaxation, 0.004 for the mesh and 0.022 for the hybrid's shift, which combine as √(0.024² + 0.080² + 0.004² + 0.022²) = 0.086, and leaves out the functional's own. In r²SCAN+rVV10 they are 6.10 and 3.94 eV, which shows how much the functional matters.

By the Schottky–Mott rule, which ignores the interface's own states, the barrier for electrons from Al is 0.62 eV, and that for holes from Pt is 1.04 eV. Water's redox levels weren't simulated, so nothing is claimed about splitting it.

### Limits

The faces are clean and in vacuum. Water, adsorbates or another termination add dipoles, which would move these levels. Spin–orbit coupling is left out, and would move an edge that lies on a heavy element.
